# Simulated properties of KRbNb3TlO9, polymorph F1

The nominal charges in KRbNb3TlO9 are K +1, Rb +1, Nb +5, Tl +1 and O -2. A structure search gave the polymorphs and their orderings their names. “The learned potential” is the interatomic potential of that search. Our DFT code, like VASP, is a plane-wave DFT code. These logs supplement a report on the compound, whose other calculations supply the inputs that aren't derived here.

F1-7, an ordering of polymorph F1, as relaxed in r²SCAN+rVV10 with no U, in fractional coordinates:
P1; a 8.091, b 8.853, c 14.378, α 73.1, β 84.2, γ 62.8
K 0.633 0.757 0.985
K 0.381 0.258 0.985
K 0.132 0.757 0.985
K 0.882 0.258 0.985
Rb 0.779 0.756 0.484
Rb 0.522 0.264 0.485
Rb 0.402 0.098 0.301
Rb 0.020 0.259 0.484
Nb 0.761 0.931 0.138
Nb 0.923 0.925 0.651
Nb 0.985 0.580 0.841
Nb 0.511 0.430 0.139
Nb 0.673 0.425 0.653
Nb 0.735 0.080 0.840
Nb 0.262 0.932 0.138
Nb 0.423 0.926 0.651
Nb 0.485 0.581 0.841
Nb 0.012 0.430 0.140
Nb 0.173 0.425 0.652
Nb 0.235 0.080 0.840
Tl 0.901 0.100 0.293
Tl 0.641 0.602 0.293
Tl 0.280 0.754 0.489
Tl 0.142 0.610 0.294
O 0.028 0.936 0.127
O 0.654 0.188 0.123
O 0.784 0.866 0.272
O 0.647 0.924 0.655
O 0.887 0.994 0.520
O 0.017 0.660 0.682
O 0.761 0.581 0.838
O 0.889 0.844 0.814
O 0.017 0.513 0.975
O 0.778 0.436 0.128
O 0.405 0.687 0.123
O 0.536 0.361 0.272
O 0.397 0.424 0.656
O 0.636 0.497 0.521
O 0.769 0.160 0.683
O 0.511 0.082 0.838
O 0.639 0.344 0.814
O 0.768 0.013 0.974
O 0.528 0.936 0.126
O 0.154 0.188 0.124
O 0.289 0.861 0.270
O 0.148 0.923 0.654
O 0.393 0.989 0.518
O 0.519 0.660 0.683
O 0.261 0.582 0.838
O 0.390 0.844 0.814
O 0.517 0.513 0.975
O 0.277 0.436 0.127
O 0.905 0.689 0.123
O 0.036 0.365 0.272
O 0.898 0.423 0.655
O 0.142 0.488 0.520
O 0.269 0.159 0.682
O 0.011 0.081 0.838
O 0.139 0.343 0.814
O 0.267 0.012 0.974
K has 12 O at 2.70–3.22 Å; Rb has 8 or 9 O at 2.79–3.32 Å; Nb has 6 O at 1.81–2.27 Å; Tl has 8 or 9 O at 2.69–3.24 Å.
By those neighbours, the K polyhedra share corners and faces with one another and form sheets; the Rb polyhedra share corners, edges and faces with one another and form sheets; the Nb polyhedra share corners and edges with one another and form sheets; the Tl polyhedra share corners, edges and faces with one another and form sheets. All the bonds between cations and anions together form a three-dimensional network.

F1-2, an ordering of polymorph F1, as relaxed in r²SCAN+rVV10 with no U, in fractional coordinates:
P1; a 8.095, b 8.853, c 14.386, α 73.0, β 84.3, γ 62.8
K 0.632 0.756 0.985
K 0.383 0.257 0.985
K 0.133 0.756 0.985
K 0.882 0.257 0.985
Rb 0.908 0.094 0.302
Rb 0.773 0.758 0.484
Rb 0.517 0.263 0.484
Rb 0.023 0.260 0.485
Nb 0.763 0.930 0.139
Nb 0.921 0.926 0.650
Nb 0.984 0.580 0.840
Nb 0.514 0.428 0.139
Nb 0.673 0.424 0.653
Nb 0.735 0.079 0.840
Nb 0.262 0.931 0.136
Nb 0.423 0.925 0.652
Nb 0.484 0.580 0.841
Nb 0.011 0.430 0.138
Nb 0.171 0.426 0.652
Nb 0.235 0.080 0.840
Tl 0.638 0.608 0.293
Tl 0.395 0.101 0.293
Tl 0.286 0.751 0.490
Tl 0.146 0.602 0.293
O 0.029 0.934 0.127
O 0.655 0.186 0.123
O 0.789 0.859 0.272
O 0.647 0.925 0.655
O 0.887 0.997 0.518
O 0.015 0.660 0.682
O 0.761 0.581 0.839
O 0.889 0.843 0.814
O 0.018 0.513 0.974
O 0.779 0.435 0.127
O 0.406 0.687 0.123
O 0.538 0.363 0.272
O 0.396 0.425 0.656
O 0.635 0.496 0.521
O 0.768 0.160 0.682
O 0.511 0.081 0.838
O 0.639 0.343 0.814
O 0.769 0.011 0.974
O 0.530 0.935 0.127
O 0.155 0.187 0.122
O 0.288 0.865 0.270
O 0.147 0.922 0.655
O 0.390 0.987 0.521
O 0.519 0.659 0.684
O 0.261 0.581 0.838
O 0.389 0.843 0.814
O 0.517 0.512 0.975
O 0.279 0.434 0.128
O 0.907 0.686 0.124
O 0.039 0.358 0.272
O 0.897 0.422 0.656
O 0.140 0.490 0.521
O 0.268 0.159 0.683
O 0.011 0.081 0.838
O 0.139 0.343 0.814
O 0.268 0.012 0.974
K has 12 O at 2.69–3.22 Å; Rb has 8 or 9 O at 2.79–3.32 Å; Nb has 6 O at 1.81–2.28 Å; Tl has 7 to 9 O at 2.67–3.21 Å (uncounted ones from 3.21).
By those neighbours, the K polyhedra share corners and faces with one another and form sheets; the Rb polyhedra share corners, edges and faces with one another and form sheets; the Nb polyhedra share corners and edges with one another and form sheets; the Tl polyhedra share corners, edges and faces with one another and form sheets. All the bonds between cations and anions together form a three-dimensional network.

F1-1, one ordering of polymorph F1, as relaxed in r²SCAN+rVV10 with no U, in fractional coordinates:
Pm; a 4.052, b 3.939, c 13.809, α 90.0, β 95.8, γ 90.0
K 1a 0.977 0.000 0.985
Rb 1b 0.698 0.500 0.484
Nb 1b 0.544 0.500 0.137
Nb 1a 0.231 0.000 0.652
Nb 1b 0.451 0.500 0.841
Tl 1a 0.110 0.000 0.293
O 1b 0.004 0.500 0.127
O 1a 0.497 0.000 0.123
O 1b 0.554 0.500 0.271
O 1a 0.784 0.000 0.657
O 1a 0.230 0.000 0.521
O 1b 0.306 0.500 0.684
O 1b 0.896 0.500 0.839
O 1a 0.379 0.000 0.816
O 1b 0.450 0.500 0.975
K has 12 O at 2.70–3.19 Å; Rb has 8 O at 2.82–3.33 Å; Nb has 6 O at 1.81–2.27 Å; Tl has 9 O at 2.70–3.23 Å.
By those neighbours, the K polyhedra share corners and faces with one another and form sheets; the Rb polyhedra share corners, edges and faces with one another and form sheets; the Nb polyhedra share corners and edges with one another and form sheets; the Tl polyhedra share corners and faces with one another and form sheets. All the bonds between cations and anions together form a three-dimensional network.

F1-20, an ordering of polymorph F1, as relaxed in r²SCAN+rVV10 with no U, in fractional coordinates:
Pm; a 4.037, b 3.931, c 13.860, α 90.0, β 95.9, γ 90.0
K 1b 0.022 0.500 0.012
Rb 1b 0.910 0.500 0.698
Nb 1a 0.457 0.000 0.859
Nb 1b 0.768 0.500 0.349
Nb 1a 0.551 0.000 0.160
Tl 1a 0.321 0.000 0.509
O 1a 0.991 0.000 0.873
O 1b 0.496 0.500 0.877
O 1a 0.430 0.000 0.727
O 1b 0.218 0.500 0.348
O 1b 0.761 0.500 0.482
O 1a 0.694 0.000 0.321
O 1a 0.103 0.000 0.165
O 1b 0.623 0.500 0.190
O 1a 0.547 0.000 0.028
K has 11 O at 2.69–3.08 Å; Rb has 9 O at 2.82–3.25 Å; Nb has 5 or 6 O at 1.82–2.25 Å (uncounted ones from 2.34); Tl has 8 O at 2.70–3.14 Å.
By those neighbours, the K polyhedra share corners and faces with one another and form sheets; the Rb polyhedra share corners and faces with one another and form sheets; the Nb polyhedra share corners and edges with one another and form sheets; the Tl polyhedra share corners, edges and faces with one another and form sheets. All the bonds between cations and anions together form a three-dimensional network.

A calculation below may use another cell or other axes, or relax the structure again.

## Charges and bonding of KRbNb3TlO9 in polymorph F1

Values are weighted means over 2 orderings of this polymorph, ordering F1-7 (P1) (51%) and ordering F1-2 (P1) (36%), which together stand for 87% of its weight at 300 K. Each one's share includes the orderings that it stands for, which have no DFT of their own.

Bader's analysis divides space at the surfaces across which the electron density has no gradient, so that each nucleus has a basin. The basins were found in the density of all electrons, rebuilt from the projector-augmented waves, with the weights of Yu and Trinkle in critic2. The smooth valence density was then added up in them, since a grid can't resolve the cusps at the nuclei.

### Ordering F1-7 (P1)

The cell has 60 atoms, and these vectors in Å, which fix the axes x, y and z and all fractional coordinates: a₁ = (8.0910, -0.0001, 0.0177); a₂ = (4.0442, 7.8750, 0.0128); a₃ = (1.4254, 3.9556, 13.7498). The density is that of r²SCAN+rVV10 in VASP at 600 eV, on a 3×3×2 mesh of k-points, and is tabulated on a grid of 120×128×216 points.

```
       N       E                     dE             d eps       ncg     rms          rms(c)
DAV:   1    -0.989011629265E+03   -0.98901E+03   -0.32586E+01 10140   0.213E+01    0.512E+01
DAV:   2    -0.983162072346E+03    0.58496E+01   -0.18841E+01 10710   0.225E+01    0.166E+01
DAV:   3    -0.983233588087E+03   -0.71516E-01   -0.25876E+00 10965   0.681E+00    0.116E+01
DAV:   4    -0.983225240519E+03    0.83476E-02   -0.60574E-01 11565   0.366E+00    0.588E+00
DAV:   5    -0.983202571002E+03    0.22670E-01   -0.19225E-01 11670   0.192E+00    0.265E+00
DAV:   6    -0.983204013998E+03   -0.14430E-02   -0.23358E-02 12300   0.514E-01    0.241E+00
DAV:   7    -0.983203062199E+03    0.95180E-03   -0.42029E-03 12540   0.356E-01    0.176E+00
DAV:   8    -0.983201986310E+03    0.10759E-02   -0.61167E-03 10995   0.532E-01    0.114E+00
DAV:   9    -0.983201986066E+03    0.24374E-06   -0.19710E-03 10410   0.267E-01    0.686E-01
DAV:  10    -0.983201885800E+03    0.10027E-03   -0.33912E-04 11535   0.774E-02    0.508E-01
DAV:  11    -0.983201739891E+03    0.14591E-03   -0.16368E-04  9630   0.751E-02    0.449E-01
DAV:  12    -0.983201649404E+03    0.90487E-04   -0.37323E-04 10755   0.795E-02    0.139E-01
DAV:  13    -0.983201652126E+03   -0.27211E-05   -0.38272E-05  5580   0.367E-02
   1 F= -.98320165E+03 E0= -.98320165E+03  d E =-.342888-123
```

This is critic2's table, with the atoms in order of atomic number. Volumes are in bohr³, each of 0.14818 Å³. The last column has the valence electrons in each basin, and the columns cp, ncp and mult, which label the sites, aren't used. Nor are Pop and Lap, the sums of the whole density and its Laplacian, which the cusps spoil.

```
* Integrated atomic properties
# Integrable properties 1 to 4
# Id   cp   ncp   Name  Z   mult     Volume            Pop             Lap          electrons
  1    1    1      O    8   --   8.80257237E+01  9.19999628E+00 -4.57856810E+00  7.22625389E+00
  2    2    2      O    8   --   8.82661698E+01  9.20639091E+00 -4.03067160E-01  7.23970310E+00
  3    3    3      O    8   --   9.82795355E+01  9.19379764E+00 -9.94647186E+00  7.16854796E+00
  4    4    4      O    8   --   9.64711335E+01  9.11350993E+00 -1.12452917E-01  7.14374669E+00
  5    5    5      O    8   --   1.03514716E+02  9.11865459E+00 -1.53048958E+00  7.15543502E+00
  6    6    6      O    8   --   8.78940992E+01  9.23846837E+00  5.22736314E-01  7.26658347E+00
  7    7    7      O    8   --   9.32713541E+01  9.12347387E+00  6.31130372E-01  7.13750125E+00
  8    8    8      O    8   --   8.76853503E+01  9.28251415E+00  1.06143929E+00  7.26578077E+00
  9    9    9      O    8   --   9.09960099E+01  9.18002648E+00  3.17807622E+00  7.19869093E+00
  10   10   10     O    8   --   8.84551424E+01  9.21053682E+00 -7.62653066E+00  7.22512634E+00
  11   11   11     O    8   --   8.68538072E+01  9.21440425E+00  4.17325567E-01  7.24002967E+00
  12   12   12     O    8   --   9.90462479E+01  9.16341937E+00  1.73665871E+01  7.16716417E+00
  13   13   13     O    8   --   9.45989355E+01  9.14263345E+00  1.86495802E+00  7.14892949E+00
  14   14   14     O    8   --   1.02164927E+02  9.13443216E+00 -9.06572005E-01  7.16585210E+00
  15   15   15     O    8   --   8.89337201E+01  9.23934939E+00  7.37396558E-01  7.26848384E+00
  16   16   16     O    8   --   9.34798081E+01  9.12464078E+00  5.77145001E-01  7.13650992E+00
  17   17   17     O    8   --   8.74723700E+01  9.29626540E+00  1.12009617E+00  7.26678298E+00
  18   18   18     O    8   --   9.09289922E+01  9.18370899E+00  1.47918018E+00  7.20129445E+00
  19   19   19     O    8   --   8.96886626E+01  9.22080775E+00  1.14640197E-02  7.22342666E+00
  20   20   20     O    8   --   8.88140038E+01  9.21439598E+00 -9.07038407E-02  7.23876249E+00
  21   21   21     O    8   --   9.56509877E+01  9.12368515E+00 -7.44884056E+00  7.14928773E+00
  22   22   22     O    8   --   9.53349599E+01  9.15659548E+00  1.94383755E+00  7.15234186E+00
  23   23   23     O    8   --   1.06424075E+02  9.18396280E+00 -3.34363300E+00  7.18033906E+00
  24   24   24     O    8   --   8.70274237E+01  9.23049075E+00  1.05414936E-01  7.26467688E+00
  25   25   25     O    8   --   9.34546248E+01  9.12842588E+00  2.39563787E-01  7.13769785E+00
  26   26   26     O    8   --   8.76276532E+01  9.27911932E+00  6.36880202E-01  7.26407426E+00
  27   27   27     O    8   --   9.09188188E+01  9.17739138E+00  2.47509205E+00  7.20080930E+00
  28   28   28     O    8   --   9.01389288E+01  9.20515026E+00  7.08312193E-01  7.22324327E+00
  29   29   29     O    8   --   8.71914229E+01  9.21500634E+00 -6.41150982E-03  7.23827663E+00
  30   30   30     O    8   --   9.96667862E+01  9.17070177E+00  2.68065038E-01  7.15635906E+00
  31   31   31     O    8   --   9.61517224E+01  9.13793754E+00  2.98996692E-01  7.14858543E+00
  32   32   32     O    8   --   1.02636050E+02  9.13007856E+00 -2.40969323E+00  7.15923005E+00
  33   33   33     O    8   --   8.89794308E+01  9.23426325E+00  8.18754762E-01  7.26710272E+00
  34   34   34     O    8   --   9.35214550E+01  9.12378752E+00  4.06671107E-01  7.13700443E+00
  35   35   35     O    8   --   8.76236554E+01  9.28925054E+00  1.19169145E+00  7.26673470E+00
  36   36   36     O    8   --   9.09909803E+01  9.17858209E+00  2.38528414E+00  7.20298693E+00
  37   37   37     K    19  --   1.07097121E+02  1.91340190E+01 -2.43428176E+00  8.16420302E+00
  38   38   38     K    19  --   1.07217424E+02  1.87803424E+01 -1.91426244E+00  8.16400476E+00
  39   39   39     K    19  --   1.07092924E+02  1.90300662E+01 -2.45255221E+00  8.16425018E+00
  40   40   40     K    19  --   1.07203127E+02  1.95023522E+01 -1.58542833E+00  8.16385174E+00
  41   41   41     Rb   37  --   1.61204715E+02  3.46469227E+01  3.20067770E-01  8.14932657E+00
  42   42   42     Rb   37  --   1.61655631E+02  3.46187207E+01 -1.00494194E-01  8.15015556E+00
  43   43   43     Rb   37  --   1.59835606E+02  3.51165841E+01  2.73473690E+00  8.14996012E+00
  44   44   44     Rb   37  --   1.62362008E+02  3.45688767E+01  2.76722146E-01  8.14982021E+00
  45   45   45     Nb   41  --   6.25904976E+01  3.70845800E+01  2.92045318E+00  1.01962428E+01
  46   46   46     Nb   41  --   6.44375808E+01  3.70537847E+01 -1.54793363E+00  1.02286916E+01
  47   47   47     Nb   41  --   6.35682077E+01  3.67272359E+01 -1.87731190E+00  1.02066811E+01
  48   48   48     Nb   41  --   6.27052073E+01  3.81317843E+01  5.59904340E+00  1.01978188E+01
  49   49   49     Nb   41  --   6.42308475E+01  3.71692392E+01 -1.50759259E+00  1.02259806E+01
  50   50   50     Nb   41  --   6.35493139E+01  3.66466113E+01 -1.49087903E+00  1.02046908E+01
  51   51   51     Nb   41  --   6.24561954E+01  3.66311411E+01  1.03114091E+00  1.01988124E+01
  52   52   52     Nb   41  --   6.45372969E+01  3.66697380E+01 -9.14582472E-01  1.02246276E+01
  53   53   53     Nb   41  --   6.34919403E+01  3.66653830E+01 -1.30261054E+00  1.02044433E+01
  54   54   54     Nb   41  --   6.27825870E+01  3.67828853E+01  6.31203554E-01  1.01995462E+01
  55   55   55     Nb   41  --   6.42521800E+01  3.73963910E+01 -1.20929037E+00  1.02283737E+01
  56   56   56     Nb   41  --   6.35179516E+01  3.66162936E+01 -1.24908051E+00  1.02035384E+01
  57   57   57     Tl   81  --   1.83750026E+02  8.07211018E+01  8.96854276E+00  1.42501702E+01
  58   58   58     Tl   81  --   1.83437079E+02  8.58715933E+01 -3.51261347E+00  1.42495229E+01
  59   59   59     Tl   81  --   1.85680530E+02  7.47940055E+01  5.70796209E+00  1.42441239E+01
  60   60   60     Tl   81  --   1.83202001E+02  7.81017882E+01 -7.13362358E+00  1.42478087E+01
------------------------------------------------------------------------------------------------
  Sum                            5.91003768E+03  1.30922730E+03 -1.61772817E-11  5.04000001E+02
```

critic2 took 7.4 s, reading the grids included, with 16 threads (AMD EPYC).

The basins hold 504.000 of the cell's 504 valence electrons, and fill 875.78 of its 875.78 Å³. An atom's charge is the valence count that the calculation gives it, less the electrons N in its basin. Its radius is that of a sphere of the basin's volume.

| Site | Atoms | Fractional position | Valence | N | Charge (e) | Volume (Å³) | Radius (Å) |
| --- | --- | --- | --- | --- | --- | --- | --- |
| K1 | 1 | 0.633 0.757 0.985 | 9 | 8.164 | +0.836 | 15.87 | 1.56 |
| K2 | 1 | 0.381 0.258 0.985 | 9 | 8.164 | +0.836 | 15.89 | 1.56 |
| K3 | 1 | 0.132 0.757 0.985 | 9 | 8.164 | +0.836 | 15.87 | 1.56 |
| K4 | 1 | 0.882 0.258 0.985 | 9 | 8.164 | +0.836 | 15.89 | 1.56 |
| Rb1 | 1 | 0.779 0.756 0.484 | 9 | 8.149 | +0.851 | 23.89 | 1.79 |
| Rb2 | 1 | 0.522 0.264 0.485 | 9 | 8.150 | +0.850 | 23.95 | 1.79 |
| Rb3 | 1 | 0.402 0.098 0.301 | 9 | 8.150 | +0.850 | 23.69 | 1.78 |
| Rb4 | 1 | 0.020 0.259 0.484 | 9 | 8.150 | +0.850 | 24.06 | 1.79 |
| Nb1 | 1 | 0.761 0.931 0.138 | 13 | 10.196 | +2.804 | 9.27 | 1.30 |
| Nb2 | 1 | 0.923 0.925 0.651 | 13 | 10.229 | +2.771 | 9.55 | 1.32 |
| Nb3 | 1 | 0.985 0.580 0.841 | 13 | 10.207 | +2.793 | 9.42 | 1.31 |
| Nb4 | 1 | 0.511 0.430 0.139 | 13 | 10.198 | +2.802 | 9.29 | 1.30 |
| Nb5 | 1 | 0.673 0.425 0.653 | 13 | 10.226 | +2.774 | 9.52 | 1.31 |
| Nb6 | 1 | 0.735 0.080 0.840 | 13 | 10.205 | +2.795 | 9.42 | 1.31 |
| Nb7 | 1 | 0.262 0.932 0.138 | 13 | 10.199 | +2.801 | 9.26 | 1.30 |
| Nb8 | 1 | 0.423 0.926 0.651 | 13 | 10.225 | +2.775 | 9.56 | 1.32 |
| Nb9 | 1 | 0.485 0.581 0.841 | 13 | 10.204 | +2.796 | 9.41 | 1.31 |
| Nb10 | 1 | 0.012 0.430 0.140 | 13 | 10.200 | +2.800 | 9.30 | 1.30 |
| Nb11 | 1 | 0.173 0.425 0.652 | 13 | 10.228 | +2.772 | 9.52 | 1.31 |
| Nb12 | 1 | 0.235 0.080 0.840 | 13 | 10.204 | +2.796 | 9.41 | 1.31 |
| Tl1 | 1 | 0.901 0.100 0.293 | 15 | 14.250 | +0.750 | 27.23 | 1.87 |
| Tl2 | 1 | 0.641 0.602 0.293 | 15 | 14.249 | +0.751 | 27.18 | 1.87 |
| Tl3 | 1 | 0.280 0.754 0.489 | 15 | 14.244 | +0.756 | 27.52 | 1.87 |
| Tl4 | 1 | 0.142 0.610 0.294 | 15 | 14.248 | +0.752 | 27.15 | 1.86 |
| O1 | 1 | 0.028 0.936 0.127 | 6 | 7.226 | -1.226 | 13.04 | 1.46 |
| O2 | 1 | 0.654 0.188 0.123 | 6 | 7.240 | -1.240 | 13.08 | 1.46 |
| O3 | 1 | 0.784 0.866 0.272 | 6 | 7.168 | -1.168 | 14.56 | 1.51 |
| O4 | 1 | 0.647 0.924 0.655 | 6 | 7.144 | -1.144 | 14.30 | 1.51 |
| O5 | 1 | 0.887 0.994 0.520 | 6 | 7.155 | -1.155 | 15.34 | 1.54 |
| O6 | 1 | 0.017 0.660 0.682 | 6 | 7.267 | -1.267 | 13.02 | 1.46 |
| O7 | 1 | 0.761 0.581 0.838 | 6 | 7.138 | -1.138 | 13.82 | 1.49 |
| O8 | 1 | 0.889 0.844 0.814 | 6 | 7.266 | -1.266 | 12.99 | 1.46 |
| O9 | 1 | 0.017 0.513 0.975 | 6 | 7.199 | -1.199 | 13.48 | 1.48 |
| O10 | 1 | 0.778 0.436 0.128 | 6 | 7.225 | -1.225 | 13.11 | 1.46 |
| O11 | 1 | 0.405 0.687 0.123 | 6 | 7.240 | -1.240 | 12.87 | 1.45 |
| O12 | 1 | 0.536 0.361 0.272 | 6 | 7.167 | -1.167 | 14.68 | 1.52 |
| O13 | 1 | 0.397 0.424 0.656 | 6 | 7.149 | -1.149 | 14.02 | 1.50 |
| O14 | 1 | 0.636 0.497 0.521 | 6 | 7.166 | -1.166 | 15.14 | 1.53 |
| O15 | 1 | 0.769 0.160 0.683 | 6 | 7.269 | -1.269 | 13.18 | 1.47 |
| O16 | 1 | 0.511 0.082 0.838 | 6 | 7.136 | -1.136 | 13.85 | 1.49 |
| O17 | 1 | 0.639 0.344 0.814 | 6 | 7.267 | -1.267 | 12.96 | 1.46 |
| O18 | 1 | 0.768 0.013 0.974 | 6 | 7.201 | -1.201 | 13.47 | 1.48 |
| O19 | 1 | 0.528 0.936 0.126 | 6 | 7.223 | -1.223 | 13.29 | 1.47 |
| O20 | 1 | 0.154 0.188 0.124 | 6 | 7.239 | -1.239 | 13.16 | 1.46 |
| O21 | 1 | 0.289 0.861 0.270 | 6 | 7.149 | -1.149 | 14.17 | 1.50 |
| O22 | 1 | 0.148 0.923 0.654 | 6 | 7.152 | -1.152 | 14.13 | 1.50 |
| O23 | 1 | 0.393 0.989 0.518 | 6 | 7.180 | -1.180 | 15.77 | 1.56 |
| O24 | 1 | 0.519 0.660 0.683 | 6 | 7.265 | -1.265 | 12.90 | 1.45 |
| O25 | 1 | 0.261 0.582 0.838 | 6 | 7.138 | -1.138 | 13.85 | 1.49 |
| O26 | 1 | 0.390 0.844 0.814 | 6 | 7.264 | -1.264 | 12.99 | 1.46 |
| O27 | 1 | 0.517 0.513 0.975 | 6 | 7.201 | -1.201 | 13.47 | 1.48 |
| O28 | 1 | 0.277 0.436 0.127 | 6 | 7.223 | -1.223 | 13.36 | 1.47 |
| O29 | 1 | 0.905 0.689 0.123 | 6 | 7.238 | -1.238 | 12.92 | 1.46 |
| O30 | 1 | 0.036 0.365 0.272 | 6 | 7.156 | -1.156 | 14.77 | 1.52 |
| O31 | 1 | 0.898 0.423 0.655 | 6 | 7.149 | -1.149 | 14.25 | 1.50 |
| O32 | 1 | 0.142 0.488 0.520 | 6 | 7.159 | -1.159 | 15.21 | 1.54 |
| O33 | 1 | 0.269 0.159 0.682 | 6 | 7.267 | -1.267 | 13.19 | 1.47 |
| O34 | 1 | 0.011 0.081 0.838 | 6 | 7.137 | -1.137 | 13.86 | 1.49 |
| O35 | 1 | 0.139 0.343 0.814 | 6 | 7.267 | -1.267 | 12.98 | 1.46 |
| O36 | 1 | 0.267 0.012 0.974 | 6 | 7.203 | -1.203 | 13.48 | 1.48 |

For an error bar the charges were found again in r²SCAN with lighter settings: 500 eV, a 2×2×1 mesh, a grid of 96×108×180 points and no rVV10.

```
* Integrated atomic properties
# Integrable properties 1 to 4
# Id   cp   ncp   Name  Z   mult     Volume            Pop             Lap          electrons
  1    1    1      O    8   --   8.78062217E+01  9.26378783E+00  2.15391880E+00  7.22376402E+00
  2    2    2      O    8   --   8.82522036E+01  9.26537727E+00 -4.35117470E-01  7.23889235E+00
  3    3    3      O    8   --   9.82006944E+01  9.16188784E+00 -6.13794042E+00  7.16704907E+00
  4    4    4      O    8   --   9.62011105E+01  9.32600580E+00 -3.35437231E+00  7.14130129E+00
  5    5    5      O    8   --   1.03477493E+02  9.11295503E+00  2.01115181E+01  7.15365244E+00
  6    6    6      O    8   --   8.80371036E+01  9.29325925E+00  5.66332539E-01  7.26826960E+00
  7    7    7      O    8   --   9.29796257E+01  9.26663675E+00 -2.32895294E+00  7.13471465E+00
  8    8    8      O    8   --   8.78040203E+01  9.19746833E+00 -1.10169386E+00  7.26686496E+00
  9    9    9      O    8   --   9.09906155E+01  9.12966467E+00 -5.14676792E-02  7.19745405E+00
  10   10   10     O    8   --   8.82340704E+01  9.27198322E+00  1.87913227E+00  7.22257884E+00
  11   11   11     O    8   --   8.68198443E+01  9.30336734E+00 -4.84462262E-01  7.23911901E+00
  12   12   12     O    8   --   9.89826709E+01  9.15538597E+00  1.00006551E+00  7.16557110E+00
  13   13   13     O    8   --   9.43347353E+01  9.36750427E+00 -1.31997247E+00  7.14652322E+00
  14   14   14     O    8   --   1.02126736E+02  9.15852874E+00 -6.59712259E+00  7.16440846E+00
  15   15   15     O    8   --   8.91117432E+01  9.34581586E+00  6.23554413E-01  7.27021748E+00
  16   16   16     O    8   --   9.31932467E+01  9.30447876E+00 -2.44401630E+00  7.13381845E+00
  17   17   17     O    8   --   8.75909942E+01  9.19553738E+00 -1.21298406E+00  7.26799117E+00
  18   18   18     O    8   --   9.09295720E+01  9.13779148E+00  1.01074357E-01  7.20017541E+00
  19   19   19     O    8   --   8.94530099E+01  9.21771551E+00  5.40612592E-01  7.22079649E+00
  20   20   20     O    8   --   8.87860287E+01  9.22755259E+00  3.77926580E-02  7.23780793E+00
  21   21   21     O    8   --   9.55980558E+01  9.11626425E+00 -3.75877958E+00  7.14754339E+00
  22   22   22     O    8   --   9.50586487E+01  9.14667488E+00 -6.77801808E-01  7.14988274E+00
  23   23   23     O    8   --   1.06352056E+02  9.18744380E+00  3.16159706E+00  7.17919334E+00
  24   24   24     O    8   --   8.71904203E+01  9.36125545E+00  1.12319471E+00  7.26629305E+00
  25   25   25     O    8   --   9.31686736E+01  9.30575218E+00 -2.52712962E+00  7.13497720E+00
  26   26   26     O    8   --   8.77436478E+01  9.18986523E+00 -1.17425443E+00  7.26514032E+00
  27   27   27     O    8   --   9.09142554E+01  9.13693513E+00 -1.09793109E-01  7.19956756E+00
  28   28   28     O    8   --   8.99138804E+01  9.23998304E+00  1.92299574E-01  7.22060030E+00
  29   29   29     O    8   --   8.71558469E+01  9.22369911E+00 -4.37082523E-01  7.23731766E+00
  30   30   30     O    8   --   9.95976188E+01  9.12634068E+00 -4.10561160E+00  7.15432741E+00
  31   31   31     O    8   --   9.58711997E+01  9.22809088E+00 -2.01457780E+00  7.14616748E+00
  32   32   32     O    8   --   1.02597831E+02  9.09445457E+00 -6.38631832E+00  7.15752979E+00
  33   33   33     O    8   --   8.91603104E+01  9.38056539E+00  5.85609580E-01  7.26881968E+00
  34   34   34     O    8   --   9.32330795E+01  9.23431744E+00 -2.33691164E+00  7.13434327E+00
  35   35   35     O    8   --   8.77411984E+01  9.19972571E+00 -1.27460633E+00  7.26786692E+00
  36   36   36     O    8   --   9.09916089E+01  9.14889144E+00  2.12364045E-01  7.20185909E+00
  37   37   37     K    19  --   1.07147200E+02  1.74461646E+01 -8.56133201E-01  8.16385858E+00
  38   38   38     K    19  --   1.07283383E+02  1.74373334E+01 -9.03938913E-01  8.16367713E+00
  39   39   39     K    19  --   1.07145691E+02  1.73732448E+01 -1.26943236E+00  8.16391709E+00
  40   40   40     K    19  --   1.07251038E+02  1.74397302E+01 -1.19078492E+00  8.16347879E+00
  41   41   41     Rb   37  --   1.61217919E+02  3.46891128E+01 -1.08153752E+01  8.14799609E+00
  42   42   42     Rb   37  --   1.61704600E+02  3.47561586E+01  2.53883483E+01  8.14886407E+00
  43   43   43     Rb   37  --   1.59840641E+02  3.45512800E+01 -1.37701986E+00  8.14821389E+00
  44   44   44     Rb   37  --   1.62409750E+02  6.62743683E+01 -4.50097889E+01  8.14841615E+00
  45   45   45     Nb   41  --   6.27851094E+01  3.66961971E+01 -1.11625584E+00  1.02012341E+01
  46   46   46     Nb   41  --   6.46159349E+01  3.65795301E+01  4.58061810E-01  1.02329506E+01
  47   47   47     Nb   41  --   6.37449331E+01  3.64887214E+01  3.28043655E+00  1.02107168E+01
  48   48   48     Nb   41  --   6.29020691E+01  3.67551771E+01 -1.25282002E+00  1.02030698E+01
  49   49   49     Nb   41  --   6.44059811E+01  3.64768298E+01  1.54328361E+00  1.02301824E+01
  50   50   50     Nb   41  --   6.37244545E+01  3.65101131E+01  3.54561867E+00  1.02086670E+01
  51   51   51     Nb   41  --   6.26426912E+01  3.67424317E+01 -6.00850140E-01  1.02037235E+01
  52   52   52     Nb   41  --   6.47191905E+01  3.67167630E+01  1.93797930E+00  1.02288762E+01
  53   53   53     Nb   41  --   6.36677310E+01  3.64937884E+01  3.65859182E+00  1.02085252E+01
  54   54   54     Nb   41  --   6.29870059E+01  3.67714041E+01 -8.48023316E-01  1.02049429E+01
  55   55   55     Nb   41  --   6.44272939E+01  3.65234383E+01  2.04161348E+00  1.02324681E+01
  56   56   56     Nb   41  --   6.36954254E+01  3.65337657E+01  2.95903687E+00  1.02075336E+01
  57   57   57     Tl   81  --   1.83778568E+02  7.58682564E+01  1.48680662E+01  1.42487852E+01
  58   58   58     Tl   81  --   1.83424034E+02  7.36295223E+01  5.33125042E+00  1.42480079E+01
  59   59   59     Tl   81  --   1.85718933E+02  8.16669389E+01  1.70305674E+01  1.42430797E+01
  60   60   60     Tl   81  --   1.83198034E+02  7.53715354E+01  1.17947098E+00  1.42464038E+01
------------------------------------------------------------------------------------------------
  Sum                            5.91003768E+03  1.31781477E+03 -5.68833869E-12  5.03999988E+02
```

critic2 took 5.2 s, reading the grids included, with 16 threads (AMD EPYC).

Then they were found with those settings in the hybrid HSE06.

```
       N       E                     dE             d eps       ncg     rms          rms(c)
DAV:   1    -0.591562130009E+03   -0.59156E+03   -0.14434E+01  3270   0.119E+01    0.454E+01
DAV:   2    -0.591686598720E+03   -0.12447E+00   -0.77500E-01  4290   0.342E+00    0.342E+01
DAV:   3    -0.591662350066E+03    0.24249E-01   -0.91851E-02  4590   0.117E+00    0.241E+01
DAV:   4    -0.591659488440E+03    0.28616E-02   -0.29079E-02  4365   0.602E-01    0.166E+01
DAV:   5    -0.591660642140E+03   -0.11537E-02   -0.89270E-03  2955   0.385E-01    0.118E+01
DAV:   6    -0.591662195519E+03   -0.15534E-02   -0.62173E-03  2670   0.265E-01    0.823E+00
DAV:   7    -0.591663760985E+03   -0.15655E-02   -0.32987E-03  2100   0.225E-01    0.585E+00
DAV:   8    -0.591664852110E+03   -0.10911E-02   -0.15103E-03  1650   0.192E-01    0.428E+00
DAV:   9    -0.591665564568E+03   -0.71246E-03   -0.13049E-03  1470   0.201E-01    0.315E+00
DAV:  10    -0.591666109387E+03   -0.54482E-03   -0.18928E-03  1545   0.181E-01    0.204E+00
DAV:  11    -0.591666514863E+03   -0.40548E-03   -0.11383E-03  1440   0.159E-01    0.141E+00
DAV:  12    -0.591666775437E+03   -0.26057E-03   -0.64157E-04  1410   0.131E-01    0.102E+00
DAV:  13    -0.591666942045E+03   -0.16661E-03   -0.46892E-04  1380   0.122E-01    0.738E-01
DAV:  14    -0.591667052729E+03   -0.11068E-03   -0.37031E-04  1380   0.105E-01
   1 F= -.59166705E+03 E0= -.59166705E+03  d E =-.750006E-35
```

```
* Integrated atomic properties
# Integrable properties 1 to 4
# Id   cp   ncp   Name  Z   mult     Volume            Pop             Lap          electrons
  1    1    1      O    8   --   8.82068606E+01  9.29035194E+00  1.80653028E+00  7.25006460E+00
  2    2    2      O    8   --   8.85685936E+01  9.29188879E+00 -4.90383345E-01  7.26514085E+00
  3    3    3      O    8   --   9.87639396E+01  9.18951127E+00 -5.47268872E+00  7.19423678E+00
  4    4    4      O    8   --   9.64496502E+01  9.34766600E+00 -3.49943193E+00  7.16314123E+00
  5    5    5      O    8   --   1.03883016E+02  9.13597550E+00  1.88519387E+01  7.17665851E+00
  6    6    6      O    8   --   8.82343590E+01  9.31788038E+00  4.68163420E-01  7.29244767E+00
  7    7    7      O    8   --   9.32035103E+01  9.28747259E+00 -2.47486715E+00  7.15568174E+00
  8    8    8      O    8   --   8.79864901E+01  9.22109700E+00 -1.16544224E+00  7.29018773E+00
  9    9    9      O    8   --   9.12194604E+01  9.14987032E+00  3.22742647E-02  7.21729025E+00
  10   10   10     O    8   --   8.86334726E+01  9.29852294E+00  1.55878222E+00  7.24885814E+00
  11   11   11     O    8   --   8.71953905E+01  9.33103483E+00 -4.88186222E-01  7.26657188E+00
  12   12   12     O    8   --   9.95432962E+01  9.18288478E+00  1.22996521E+00  7.19265290E+00
  13   13   13     O    8   --   9.46642236E+01  9.39096640E+00 -1.43367196E+00  7.17019350E+00
  14   14   14     O    8   --   1.02557983E+02  9.18223065E+00 -6.39067464E+00  7.18793161E+00
  15   15   15     O    8   --   8.92722101E+01  9.36964449E+00  3.56380579E-01  7.29366681E+00
  16   16   16     O    8   --   9.34165185E+01  9.32524113E+00 -2.58937837E+00  7.15468032E+00
  17   17   17     O    8   --   8.77709187E+01  9.21911999E+00 -1.27218511E+00  7.29125641E+00
  18   18   18     O    8   --   9.11588934E+01  9.15821133E+00  1.25966740E-01  7.22021754E+00
  19   19   19     O    8   --   8.97771788E+01  9.24259000E+00  1.16431604E-01  7.24542058E+00
  20   20   20     O    8   --   8.91011808E+01  9.25408184E+00 -2.24055464E-02  7.26402783E+00
  21   21   21     O    8   --   9.62491880E+01  9.14615585E+00 -3.35151241E+00  7.17685447E+00
  22   22   22     O    8   --   9.53949386E+01  9.17044022E+00 -5.67548209E-01  7.17373149E+00
  23   23   23     O    8   --   1.06655636E+02  9.20865345E+00  2.41936948E+00  7.20011443E+00
  24   24   24     O    8   --   8.73968317E+01  9.38599528E+00  1.02253060E+00  7.29059285E+00
  25   25   25     O    8   --   9.33958918E+01  9.32659385E+00 -2.65047246E+00  7.15593187E+00
  26   26   26     O    8   --   8.79239069E+01  9.21350858E+00 -1.29580193E+00  7.28848962E+00
  27   27   27     O    8   --   9.11433069E+01  9.15722618E+00 -7.26609221E-02  7.21952307E+00
  28   28   28     O    8   --   9.02389013E+01  9.26493143E+00 -2.28371635E-01  7.24529716E+00
  29   29   29     O    8   --   8.75289680E+01  9.25138341E+00 -4.78940526E-01  7.26477116E+00
  30   30   30     O    8   --   1.00144398E+02  9.15358672E+00 -3.87966771E+00  7.18111740E+00
  31   31   31     O    8   --   9.61245362E+01  9.24995889E+00 -2.11411987E+00  7.16817005E+00
  32   32   32     O    8   --   1.03009984E+02  9.11776350E+00 -4.80113656E+00  7.18074278E+00
  33   33   33     O    8   --   8.93185558E+01  9.40443912E+00  5.30126687E-01  7.29229068E+00
  34   34   34     O    8   --   9.34576665E+01  9.25514300E+00 -2.76121717E+00  7.15525235E+00
  35   35   35     O    8   --   8.79222555E+01  9.22330105E+00 -1.32156298E+00  7.29113715E+00
  36   36   36     O    8   --   9.12237089E+01  9.16941272E+00  2.54190600E-01  7.22196633E+00
  37   37   37     K    19  --   1.06968324E+02  1.74428252E+01 -8.18242088E-01  8.16039418E+00
  38   38   38     K    19  --   1.07104058E+02  1.74340196E+01 -8.88408299E-01  8.16023143E+00
  39   39   39     K    19  --   1.06966239E+02  1.73699020E+01 -1.29455693E+00  8.16045420E+00
  40   40   40     K    19  --   1.07072899E+02  1.74363825E+01 -1.12038001E+00  8.16000590E+00
  41   41   41     Rb   37  --   1.61217608E+02  3.46869255E+01 -1.12655788E+01  8.14605948E+00
  42   42   42     Rb   37  --   1.61710222E+02  3.47539297E+01  2.51349212E+01  8.14686644E+00
  43   43   43     Rb   37  --   1.59836175E+02  3.45488156E+01 -1.29251134E+00  8.14631749E+00
  44   44   44     Rb   37  --   1.62426692E+02  6.62729686E+01 -4.39070028E+01  8.14665159E+00
  45   45   45     Nb   41  --   6.22678576E+01  3.66344497E+01 -6.57924322E-01  1.01401035E+01
  46   46   46     Nb   41  --   6.40716209E+01  3.65215238E+01  8.62471446E-01  1.01747271E+01
  47   47   47     Nb   41  --   6.32019620E+01  3.64281445E+01  3.40463509E+00  1.01501172E+01
  48   48   48     Nb   41  --   6.23841948E+01  3.66935792E+01 -7.75103627E-01  1.01420156E+01
  49   49   49     Nb   41  --   6.38607958E+01  3.64184671E+01  1.83815407E+00  1.01718257E+01
  50   50   50     Nb   41  --   6.31793791E+01  3.64494236E+01  3.69100231E+00  1.01479757E+01
  51   51   51     Nb   41  --   6.21299535E+01  3.66810294E+01 -1.90185291E-01  1.01430399E+01
  52   52   52     Nb   41  --   6.41684404E+01  3.66581501E+01  2.18669417E+00  1.01701365E+01
  53   53   53     Nb   41  --   6.31242751E+01  3.64331371E+01  3.75609298E+00  1.01478603E+01
  54   54   54     Nb   41  --   6.24712301E+01  3.67100021E+01 -4.95603166E-01  1.01441586E+01
  55   55   55     Nb   41  --   6.38882656E+01  3.64654106E+01  2.40575652E+00  1.01743572E+01
  56   56   56     Nb   41  --   6.31499553E+01  3.64730400E+01  3.05885609E+00  1.01468086E+01
  57   57   57     Tl   81  --   1.82777806E+02  7.58383451E+01  1.38918699E+01  1.42204706E+01
  58   58   58     Tl   81  --   1.82433060E+02  7.35998659E+01  5.19090592E+00  1.42199043E+01
  59   59   59     Tl   81  --   1.84691351E+02  8.16375641E+01  1.66193000E+01  1.42148716E+01
  60   60   60     Tl   81  --   1.82199496E+02  7.53418381E+01  7.14514247E-01  1.42183253E+01
------------------------------------------------------------------------------------------------
  Sum                            5.91003768E+03  1.31781447E+03 -1.09044995E-11  5.03999988E+02
```

The error bar is the root of the sum of the squares of the two changes in each element's mean. It covers the settings and the choice between these two functionals, and not the choice of how to divide space.

| Element | First run (e) | Lighter settings (e) | HSE06 (e) | ± |
| --- | --- | --- | --- | --- |
| Rb | +0.850 | +0.852 | +0.853 | 0.002 |
| K | +0.836 | +0.836 | +0.840 | 0.003 |
| Nb | +2.790 | +2.786 | +2.846 | 0.060 |
| Tl | +0.752 | +0.753 | +0.782 | 0.028 |
| O | -1.201 | -1.200 | -1.224 | 0.024 |

Hirshfeld's rule divides space otherwise. It shares the density at each point among the atoms in proportion to their free, neutral densities, and usually gives smaller charges. Here it was applied to the smooth valence density of the first run.

```
* Integrated atomic properties
# Integrable properties 1 to 4
# Id   cp   ncp   Name  Z   mult     Volume            Pop             Lap          electrons
  1    1    1      O    8   --   5.69800785E+01  8.36357972E+00 -2.37638480E+00  6.38887874E+00
  2    2    2      O    8   --   5.67481411E+01  8.36102450E+00 -2.41451437E+00  6.39358320E+00
  3    3    3      O    8   --   6.39492842E+01  8.43622076E+00 -2.14169240E+00  6.40865872E+00
  4    4    4      O    8   --   6.13783478E+01  8.33427297E+00 -2.24210930E+00  6.36310410E+00
  5    5    5      O    8   --   6.71062889E+01  8.38914724E+00 -2.05646400E+00  6.42395895E+00
  6    6    6      O    8   --   5.49987546E+01  8.34877157E+00 -2.54305251E+00  6.37646760E+00
  7    7    7      O    8   --   6.00355808E+01  8.34294702E+00 -2.25529060E+00  6.35565569E+00
  8    8    8      O    8   --   5.47385947E+01  8.38779032E+00 -2.56701861E+00  6.37073550E+00
  9    9    9      O    8   --   5.87581838E+01  8.36274874E+00 -2.33642696E+00  6.38059190E+00
  10   10   10     O    8   --   5.71840563E+01  8.37502646E+00 -2.37542289E+00  6.38868796E+00
  11   11   11     O    8   --   5.62322200E+01  8.37054867E+00 -2.40568580E+00  6.39531749E+00
  12   12   12     O    8   --   6.42506745E+01  8.40653642E+00 -2.13824366E+00  6.40802403E+00
  13   13   13     O    8   --   6.04578235E+01  8.36046864E+00 -2.24811244E+00  6.36524386E+00
  14   14   14     O    8   --   6.60977911E+01  8.39242461E+00 -2.09138163E+00  6.42172484E+00
  15   15   15     O    8   --   5.52426759E+01  8.34522826E+00 -2.55646218E+00  6.37401753E+00
  16   16   16     O    8   --   6.01237993E+01  8.34423774E+00 -2.25523085E+00  6.35478294E+00
  17   17   17     O    8   --   5.46473183E+01  8.40062456E+00 -2.57079964E+00  6.37083710E+00
  18   18   18     O    8   --   5.86348793E+01  8.36371710E+00 -2.34421342E+00  6.38050047E+00
  19   19   19     O    8   --   5.77509727E+01  8.38647734E+00 -2.37914336E+00  6.38827369E+00
  20   20   20     O    8   --   5.71483776E+01  8.37132823E+00 -2.40731287E+00  6.39498131E+00
  21   21   21     O    8   --   6.30605805E+01  8.37705363E+00 -2.11430605E+00  6.40010829E+00
  22   22   22     O    8   --   6.06839247E+01  8.37206384E+00 -2.25313010E+00  6.36631986E+00
  23   23   23     O    8   --   6.75234496E+01  8.43411967E+00 -2.11276762E+00  6.42868820E+00
  24   24   24     O    8   --   5.44821199E+01  8.34063327E+00 -2.54656731E+00  6.37434322E+00
  25   25   25     O    8   --   6.01780741E+01  8.34865930E+00 -2.25249988E+00  6.35660873E+00
  26   26   26     O    8   --   5.47288947E+01  8.38567153E+00 -2.56442925E+00  6.37029182E+00
  27   27   27     O    8   --   5.86530291E+01  8.35801103E+00 -2.34146583E+00  6.38062256E+00
  28   28   28     O    8   --   5.79246366E+01  8.37087440E+00 -2.37743061E+00  6.38816644E+00
  29   29   29     O    8   --   5.63614013E+01  8.37179052E+00 -2.40543173E+00  6.39421127E+00
  30   30   30     O    8   --   6.48967218E+01  8.42520529E+00 -2.11061399E+00  6.40868633E+00
  31   31   31     O    8   --   6.11835901E+01  8.35642764E+00 -2.24907248E+00  6.36566782E+00
  32   32   32     O    8   --   6.67117026E+01  8.39850330E+00 -2.06285459E+00  6.42566174E+00
  33   33   33     O    8   --   5.52314695E+01  8.34057234E+00 -2.55656256E+00  6.37305450E+00
  34   34   34     O    8   --   6.01261347E+01  8.34309858E+00 -2.25606631E+00  6.35499595E+00
  35   35   35     O    8   --   5.47158890E+01  8.39383531E+00 -2.56915221E+00  6.37100828E+00
  36   36   36     O    8   --   5.86200395E+01  8.35731003E+00 -2.34668181E+00  6.38091194E+00
  37   37   37     K    19  --   1.32537425E+02  1.97264951E+01  1.85853751E+00  8.75159181E+00
  38   38   38     K    19  --   1.32952529E+02  1.93686361E+01  1.84383717E+00  8.74769269E+00
  39   39   39     K    19  --   1.32566734E+02  1.96226512E+01  1.85931208E+00  8.75175578E+00
  40   40   40     K    19  --   1.32655933E+02  2.00945461E+01  1.85481387E+00  8.75098670E+00
  41   41   41     Rb   37  --   1.95908196E+02  3.52027557E+01  1.83104115E+00  8.69907758E+00
  42   42   42     Rb   37  --   1.96327404E+02  3.51674897E+01  1.80862417E+00  8.69343078E+00
  43   43   43     Rb   37  --   1.92366884E+02  3.56648745E+01  1.81450016E+00  8.69271389E+00
  44   44   44     Rb   37  --   1.97468335E+02  3.51171544E+01  1.80070261E+00  8.69255699E+00
  45   45   45     Nb   41  --   1.34427097E+02  3.90692008E+01  5.47706204E+00  1.21811316E+01
  46   46   46     Nb   41  --   1.41956638E+02  3.90035646E+01  5.36843894E+00  1.21805967E+01
  47   47   47     Nb   41  --   1.38167358E+02  3.86684777E+01  5.44174875E+00  1.21527683E+01
  48   48   48     Nb   41  --   1.34691636E+02  4.01150966E+01  5.47310754E+00  1.21814500E+01
  49   49   49     Nb   41  --   1.41403700E+02  3.91217882E+01  5.38427609E+00  1.21807194E+01
  50   50   50     Nb   41  --   1.38210567E+02  3.85874065E+01  5.43869734E+00  1.21503396E+01
  51   51   51     Nb   41  --   1.33969384E+02  3.86173494E+01  5.47979788E+00  1.21850923E+01
  52   52   52     Nb   41  --   1.42365199E+02  3.86179569E+01  5.36702271E+00  1.21751412E+01
  53   53   53     Nb   41  --   1.38084331E+02  3.86088176E+01  5.44997303E+00  1.21526794E+01
  54   54   54     Nb   41  --   1.34989060E+02  3.87642453E+01  5.46257012E+00  1.21813157E+01
  55   55   55     Nb   41  --   1.41346771E+02  3.93482182E+01  5.37625822E+00  1.21822388E+01
  56   56   56     Nb   41  --   1.38244941E+02  3.85578634E+01  5.44062654E+00  1.21499650E+01
  57   57   57     Tl   81  --   1.99599527E+02  8.10349004E+01  9.78751833E-01  1.45781989E+01
  58   58   58     Tl   81  --   1.99037622E+02  8.61943777E+01  1.01501595E+00  1.45862979E+01
  59   59   59     Tl   81  --   2.03986138E+02  7.51126179E+01  9.95903327E-01  1.45754297E+01
  60   60   60     Tl   81  --   1.99228774E+02  7.84238609E+01  1.00337561E+00  1.45834572E+01
------------------------------------------------------------------------------------------------
  Sum                            5.91003768E+03  1.30922730E+03  1.53817181E-10  5.04000001E+02
```

critic2 took 21.8 s, reading the grids included, with 16 threads (AMD EPYC).

| Element | Valence | Mean N | Hirshfeld charge (e) | Bader charge (e) |
| --- | --- | --- | --- | --- |
| Rb | 9 | 8.694 | +0.306 | +0.850 |
| K | 9 | 8.751 | +0.249 | +0.836 |
| Nb | 13 | 12.171 | +0.829 | +2.790 |
| Tl | 15 | 14.581 | +0.419 | +0.752 |
| O | 6 | 6.385 | -0.385 | -1.201 |

The nominal charges are oxidation states that were assumed with the composition, and not calculated, so they need not be this structure's. Against them the mean Bader charges are Rb +0.85 for +1 (85%), K +0.84 for +1 (84%), Nb +2.79 for +5 (56%), Tl +0.75 for +1 (75%) and O -1.20 for -2 (60%).

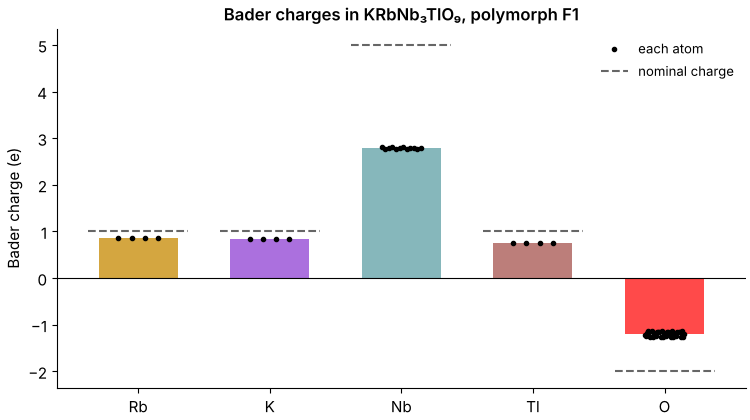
Ordering F1-7 (P1). The Bader charge of each atom (dots) and each element's mean (bars), with the assumed nominal charges (dashed).

Neighbours are pairs with no third atom in the sphere that they span, and within 1.2 times either atom's nearest distance, with each distance scaled by the two covalent radii. A contact with under a fifth of the density of the densest one between the same elements is left out, as is one whose line dips twice. Along each pair's straight line the density of all electrons was interpolated, and its least value found. That lies close to the bond critical point of an unbent bond. It is low where closed shells touch, and higher where electrons are shared. Its place divides the distance into two radii.

| Pair | Distance (Å) | In the cell | Least density (e/Å³) | First radius (Å) | Second radius (Å) |
| --- | --- | --- | --- | --- | --- |
| Nb6–O16 | 1.809 | 1 | 1.328 | 0.96 | 0.85 |
| Nb3–O7 | 1.810 | 1 | 1.326 | 0.96 | 0.85 |
| Nb9–O25 | 1.810 | 1 | 1.326 | 0.96 | 0.85 |
| Nb12–O34 | 1.810 | 1 | 1.328 | 0.96 | 0.85 |
| Nb2–O5 | 1.813 | 1 | 1.355 | 0.96 | 0.85 |
| Nb8–O4 | 1.814 | 1 | 1.311 | 0.96 | 0.85 |
| Nb11–O32 | 1.815 | 1 | 1.345 | 0.96 | 0.85 |
| Nb5–O31 | 1.816 | 1 | 1.304 | 0.96 | 0.85 |
| Nb11–O13 | 1.821 | 1 | 1.288 | 0.97 | 0.86 |
| Nb2–O22 | 1.824 | 1 | 1.279 | 0.97 | 0.86 |
| Nb5–O14 | 1.825 | 1 | 1.312 | 0.97 | 0.86 |
| Nb10–O30 | 1.829 | 1 | 1.300 | 0.97 | 0.86 |
| Nb7–O21 | 1.831 | 1 | 1.293 | 0.97 | 0.86 |
| Nb8–O23 | 1.831 | 1 | 1.291 | 0.97 | 0.86 |
| Nb4–O12 | 1.842 | 1 | 1.257 | 0.98 | 0.87 |
| Nb1–O3 | 1.844 | 1 | 1.252 | 0.98 | 0.87 |
| Nb3–O9 | 1.849 | 1 | 1.206 | 0.98 | 0.87 |
| Nb9–O27 | 1.852 | 1 | 1.197 | 0.98 | 0.87 |
| Nb6–O18 | 1.853 | 1 | 1.194 | 0.98 | 0.87 |
| Nb12–O36 | 1.853 | 1 | 1.192 | 0.98 | 0.87 |
| Nb1–O19 | 1.888 | 1 | 1.085 | 1.00 | 0.89 |
| Nb4–O28 | 1.888 | 1 | 1.085 | 1.00 | 0.89 |
| Nb10–O10 | 1.896 | 1 | 1.064 | 1.00 | 0.89 |
| Nb7–O1 | 1.897 | 1 | 1.061 | 1.01 | 0.89 |
| Nb7–O20 | 1.977 | 1 | 0.864 | 1.03 | 0.95 |
| Nb4–O11 | 1.980 | 1 | 0.859 | 1.03 | 0.95 |
| Nb1–O2 | 1.982 | 1 | 0.854 | 1.03 | 0.95 |
| Nb1–O29 | 1.984 | 1 | 0.850 | 1.03 | 0.95 |
| Nb4–O2 | 1.987 | 1 | 0.845 | 1.03 | 0.95 |
| Nb10–O20 | 1.988 | 1 | 0.841 | 1.03 | 0.95 |
| Nb10–O29 | 1.988 | 1 | 0.841 | 1.03 | 0.95 |
| Nb7–O11 | 1.999 | 1 | 0.820 | 1.04 | 0.96 |
| Nb6–O8 | 2.015 | 1 | 0.789 | 1.05 | 0.97 |
| Nb9–O26 | 2.015 | 1 | 0.789 | 1.05 | 0.97 |
| Nb12–O26 | 2.015 | 1 | 0.789 | 1.05 | 0.97 |
| Nb12–O35 | 2.018 | 1 | 0.784 | 1.05 | 0.97 |
| Nb3–O8 | 2.019 | 1 | 0.781 | 1.05 | 0.97 |
| Nb3–O35 | 2.020 | 1 | 0.779 | 1.05 | 0.97 |
| Nb6–O17 | 2.021 | 1 | 0.777 | 1.05 | 0.97 |
| Nb9–O17 | 2.021 | 1 | 0.777 | 1.05 | 0.97 |
| Nb8–O24 | 2.027 | 1 | 0.766 | 1.05 | 0.97 |
| Nb2–O6 | 2.028 | 1 | 0.764 | 1.05 | 0.97 |
| Nb5–O15 | 2.029 | 1 | 0.762 | 1.06 | 0.97 |
| Nb5–O24 | 2.029 | 1 | 0.763 | 1.06 | 0.97 |
| Nb8–O33 | 2.029 | 1 | 0.763 | 1.06 | 0.97 |
| Nb11–O6 | 2.031 | 1 | 0.758 | 1.06 | 0.97 |
| Nb11–O33 | 2.033 | 1 | 0.755 | 1.06 | 0.98 |
| Nb2–O15 | 2.036 | 1 | 0.750 | 1.06 | 0.98 |
| Nb10–O28 | 2.160 | 1 | 0.551 | 1.12 | 1.04 |
| Nb7–O19 | 2.161 | 1 | 0.550 | 1.12 | 1.04 |
| Nb1–O1 | 2.167 | 1 | 0.542 | 1.13 | 1.04 |
| Nb4–O10 | 2.171 | 1 | 0.537 | 1.13 | 1.04 |
| Nb9–O24 | 2.195 | 1 | 0.518 | 1.14 | 1.05 |
| Nb6–O15 | 2.200 | 1 | 0.513 | 1.14 | 1.06 |
| Nb12–O33 | 2.200 | 1 | 0.512 | 1.14 | 1.06 |
| Nb3–O6 | 2.203 | 1 | 0.509 | 1.15 | 1.06 |
| Nb5–O17 | 2.247 | 1 | 0.458 | 1.17 | 1.08 |
| Nb11–O35 | 2.260 | 1 | 0.443 | 1.18 | 1.08 |
| Nb2–O8 | 2.265 | 1 | 0.438 | 1.18 | 1.09 |
| Nb8–O26 | 2.270 | 1 | 0.433 | 1.18 | 1.09 |
| Rb1–O32 | 2.786 | 1 | 0.133 | 1.48 | 1.31 |
| Rb3–O21 | 2.795 | 1 | 0.132 | 1.48 | 1.31 |
| Rb2–O5 | 2.796 | 1 | 0.130 | 1.48 | 1.31 |
| Rb3–O30 | 2.799 | 1 | 0.131 | 1.48 | 1.32 |
| Rb2–O14 | 2.801 | 1 | 0.130 | 1.48 | 1.32 |
| Rb1–O5 | 2.807 | 1 | 0.128 | 1.49 | 1.32 |
| Rb4–O32 | 2.812 | 1 | 0.126 | 1.49 | 1.32 |
| Rb4–O23 | 2.846 | 1 | 0.119 | 1.51 | 1.34 |
| Rb2–O32 | 2.890 | 1 | 0.111 | 1.53 | 1.36 |
| Rb3–O3 | 2.893 | 1 | 0.110 | 1.53 | 1.36 |
| Rb3–O12 | 2.901 | 1 | 0.109 | 1.54 | 1.36 |
| Rb4–O5 | 2.904 | 1 | 0.108 | 1.54 | 1.36 |
| Rb1–O14 | 2.909 | 1 | 0.107 | 1.54 | 1.37 |
| Rb4–O30 | 2.917 | 1 | 0.101 | 1.55 | 1.37 |
| Rb2–O12 | 2.927 | 1 | 0.099 | 1.55 | 1.38 |
| Rb4–O14 | 2.950 | 1 | 0.099 | 1.53 | 1.42 |
| K3–O29 | 2.696 | 1 | 0.124 | 1.37 | 1.32 |
| K1–O11 | 2.697 | 1 | 0.124 | 1.38 | 1.32 |
| K4–O2 | 2.697 | 1 | 0.124 | 1.38 | 1.32 |
| K2–O20 | 2.706 | 1 | 0.122 | 1.38 | 1.33 |
| K4–O27 | 2.760 | 1 | 0.109 | 1.41 | 1.35 |
| K1–O27 | 2.761 | 1 | 0.109 | 1.41 | 1.35 |
| K2–O9 | 2.761 | 1 | 0.109 | 1.41 | 1.35 |
| K3–O9 | 2.761 | 1 | 0.109 | 1.41 | 1.35 |
| K3–O18 | 2.761 | 1 | 0.109 | 1.41 | 1.35 |
| K4–O18 | 2.763 | 1 | 0.108 | 1.41 | 1.35 |
| K1–O19 | 2.764 | 1 | 0.109 | 1.41 | 1.35 |
| K1–O36 | 2.766 | 1 | 0.108 | 1.41 | 1.36 |
| K2–O36 | 2.769 | 1 | 0.107 | 1.41 | 1.36 |
| K2–O28 | 2.769 | 1 | 0.107 | 1.41 | 1.36 |
| K3–O28 | 2.769 | 1 | 0.108 | 1.41 | 1.36 |
| K2–O19 | 2.770 | 1 | 0.107 | 1.41 | 1.36 |
| K3–O1 | 2.771 | 1 | 0.107 | 1.41 | 1.36 |
| K1–O10 | 2.775 | 1 | 0.106 | 1.42 | 1.36 |
| K4–O10 | 2.778 | 1 | 0.105 | 1.42 | 1.36 |
| K4–O1 | 2.779 | 1 | 0.105 | 1.42 | 1.36 |
| K4–O7 | 2.821 | 1 | 0.099 | 1.44 | 1.38 |
| K1–O7 | 2.822 | 1 | 0.099 | 1.44 | 1.38 |
| K2–O25 | 2.822 | 1 | 0.099 | 1.44 | 1.38 |
| K3–O25 | 2.823 | 1 | 0.099 | 1.44 | 1.38 |
| K2–O16 | 2.824 | 1 | 0.098 | 1.44 | 1.38 |
| K3–O34 | 2.827 | 1 | 0.098 | 1.44 | 1.39 |
| K1–O16 | 2.829 | 1 | 0.097 | 1.44 | 1.39 |
| K4–O34 | 2.832 | 1 | 0.097 | 1.44 | 1.39 |
| K4–O20 | 2.843 | 1 | 0.094 | 1.42 | 1.42 |
| K2–O2 | 2.848 | 1 | 0.093 | 1.42 | 1.42 |
| K1–O29 | 2.850 | 1 | 0.092 | 1.43 | 1.43 |
| K3–O11 | 2.851 | 1 | 0.092 | 1.43 | 1.43 |
| K1–O9 | 2.884 | 1 | 0.088 | 1.44 | 1.44 |
| K3–O36 | 2.888 | 1 | 0.087 | 1.44 | 1.44 |
| K4–O9 | 2.888 | 1 | 0.087 | 1.44 | 1.44 |
| K2–O27 | 2.891 | 1 | 0.087 | 1.45 | 1.45 |
| K3–O27 | 2.893 | 1 | 0.087 | 1.45 | 1.45 |
| K1–O18 | 2.897 | 1 | 0.086 | 1.45 | 1.45 |
| K4–O36 | 2.897 | 1 | 0.086 | 1.45 | 1.45 |
| K2–O18 | 2.898 | 1 | 0.086 | 1.45 | 1.45 |
| K2–O35 | 2.999 | 1 | 0.068 | 1.50 | 1.50 |
| K4–O17 | 3.003 | 1 | 0.067 | 1.50 | 1.50 |
| K3–O8 | 3.004 | 1 | 0.067 | 1.50 | 1.50 |
| K1–O26 | 3.008 | 1 | 0.066 | 1.50 | 1.50 |
| K1–O8 | 3.208 | 1 | 0.050 | 1.57 | 1.64 |
| K4–O35 | 3.209 | 1 | 0.050 | 1.57 | 1.64 |
| K2–O17 | 3.211 | 1 | 0.050 | 1.57 | 1.64 |
| K3–O26 | 3.217 | 1 | 0.050 | 1.58 | 1.64 |
| Rb4–Tl1 | 3.803 | 1 | 0.036 | 1.83 | 1.98 |
| Rb4–Tl2 | 3.811 | 1 | 0.036 | 1.83 | 1.98 |
| Rb2–Tl4 | 3.818 | 1 | 0.035 | 1.83 | 1.99 |
| Rb2–Tl2 | 3.845 | 1 | 0.033 | 1.85 | 2.00 |
| Rb1–Tl4 | 3.847 | 1 | 0.032 | 1.85 | 2.00 |
| Rb1–Tl2 | 3.862 | 1 | 0.033 | 1.85 | 2.01 |
| Rb3–Tl3 | 3.871 | 1 | 0.031 | 1.86 | 2.01 |
| Rb2–Tl3 | 3.874 | 1 | 0.031 | 1.86 | 2.01 |
| Rb1–Tl1 | 3.886 | 1 | 0.031 | 1.87 | 2.02 |
| Rb4–Tl4 | 3.921 | 1 | 0.029 | 1.88 | 2.04 |
| Rb2–Tl1 | 3.950 | 1 | 0.029 | 1.90 | 2.05 |
| Rb4–Tl3 | 3.965 | 1 | 0.028 | 1.90 | 2.06 |
| Rb1–Tl3 | 4.048 | 1 | 0.026 | 1.90 | 2.15 |
| Rb1–Rb3 | 3.736 | 1 | 0.026 | 1.87 | 1.87 |
| Rb2–Rb3 | 3.765 | 1 | 0.025 | 1.88 | 1.88 |
| Rb3–Rb4 | 3.876 | 1 | 0.022 | 1.94 | 1.94 |
| Rb1–Rb4 | 3.914 | 1 | 0.022 | 1.96 | 1.96 |
| Rb2–Rb4 | 4.009 | 1 | 0.020 | 2.00 | 2.00 |

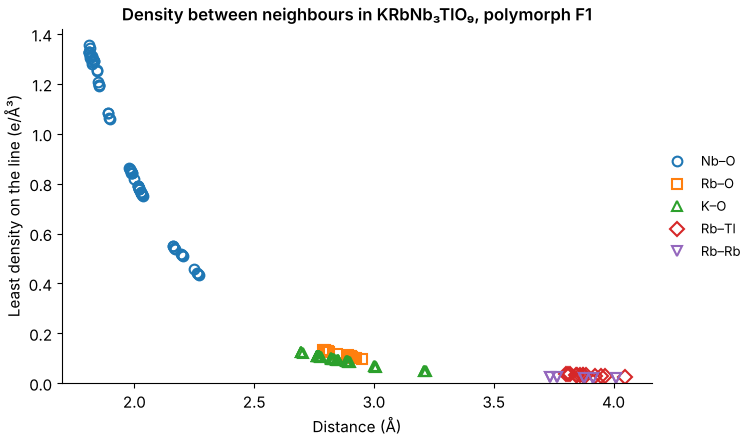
Ordering F1-7 (P1). The least electron density on the straight line between each pair of neighbours, against their distance.

This is the density in e/Å³ along the densest contact of each pair of elements, against the share of the way from the first atom to the second.

| Share | Nb–O, 1.81 Å | Rb–O, 2.79 Å | K–O, 2.70 Å | Rb–Tl, 3.80 Å | Rb–Rb, 3.74 Å |
| --- | --- | --- | --- | --- | --- |
| 0.15 | 63.3 | 10.6 | 4.87 | 3.27 | 3.42 |
| 0.20 | 16.3 | 3.46 | 3.44 | 1.65 | 1.73 |
| 0.25 | 7.5 | 2.04 | 2.11 | 0.774 | 0.836 |
| 0.30 | 5.1 | 1.21 | 1.13 | 0.332 | 0.367 |
| 0.35 | 3.52 | 0.678 | 0.572 | 0.14 | 0.157 |
| 0.40 | 2.39 | 0.367 | 0.291 | 0.0635 | 0.0684 |
| 0.45 | 1.71 | 0.208 | 0.165 | 0.0384 | 0.0349 |
| 0.50 | 1.4 | 0.142 | 0.125 | 0.0376 | 0.0265 |
| 0.55 | 1.38 | 0.139 | 0.143 | 0.0551 | 0.0349 |
| 0.60 | 1.61 | 0.194 | 0.217 | 0.0988 | 0.0685 |
| 0.65 | 2.09 | 0.327 | 0.374 | 0.194 | 0.157 |
| 0.70 | 2.87 | 0.6 | 0.687 | 0.411 | 0.367 |
| 0.75 | 3.99 | 1.17 | 1.31 | 0.977 | 0.836 |
| 0.80 | 5.46 | 2.25 | 2.48 | 2.76 | 1.73 |
| 0.85 | 7.34 | 4.19 | 4.48 | 8.87 | 3.42 |

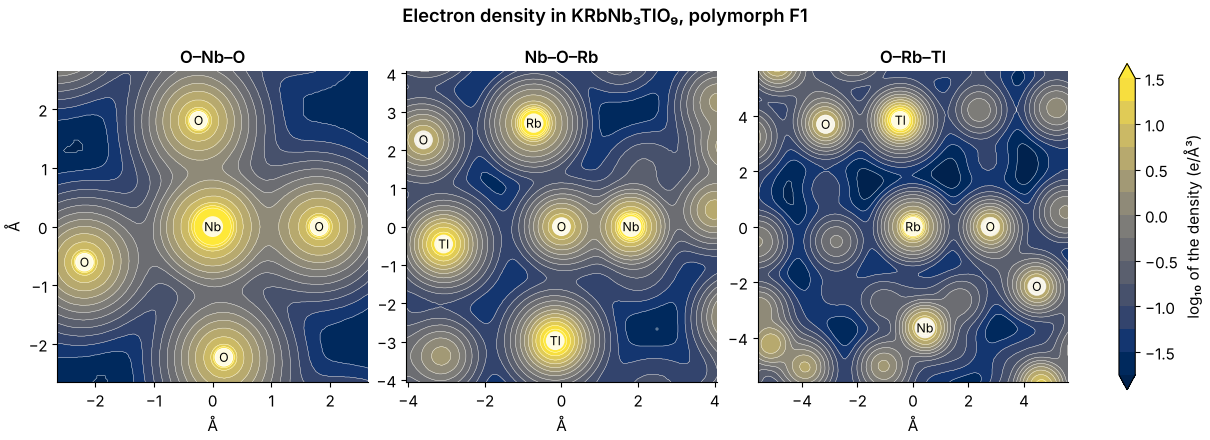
Ordering F1-7 (P1). The density of all electrons in planes through O–Nb–O, Nb–O–Rb and O–Rb–Tl, with contours a quarter of a decade apart. Atoms within 0.35 Å of a plane are labelled.

The electron localisation function, ELF, is near 1 where electrons pair, 0.5 in a uniform gas, and near 0 between closed shells. It was found from the smooth valence orbitals on a grid of 48×54×90 points, so it is only qualitative near a nucleus, and means nothing inside the cores. These are its values along the same lines.

| Share | Nb–O | Rb–O | K–O | Rb–Tl | Rb–Rb |
| --- | --- | --- | --- | --- | --- |
| 0.25 | 0.81 | 0.89 | 0.87 | 0.87 | 0.87 |
| 0.30 | 0.80 | 0.88 | 0.84 | 0.75 | 0.78 |
| 0.35 | 0.73 | 0.81 | 0.72 | 0.43 | 0.57 |
| 0.40 | 0.59 | 0.58 | 0.37 | 0.09 | 0.18 |
| 0.45 | 0.41 | 0.21 | 0.09 | 0.02 | 0.02 |
| 0.50 | 0.33 | 0.06 | 0.04 | 0.03 | 0.01 |
| 0.55 | 0.40 | 0.06 | 0.08 | 0.12 | 0.02 |
| 0.60 | 0.58 | 0.22 | 0.32 | 0.34 | 0.18 |
| 0.65 | 0.74 | 0.55 | 0.63 | 0.42 | 0.56 |
| 0.70 | 0.80 | 0.75 | 0.78 | 0.44 | 0.79 |
| 0.75 | 0.78 | 0.83 | 0.84 | 0.42 | 0.87 |

| Pair | Mean ELF where the density is least |
| --- | --- |
| Nb–O | 0.26 |
| Rb–O | 0.04 |
| K–O | 0.03 |
| Rb–Tl | 0.02 |
| Rb–Rb | 0.01 |

Its maxima above 0.6 that lie over 0.45 Å from every nucleus mark bonding pairs, lone pairs, or the closed outer shell of an anion or a cation. One this close to a heavy atom can lie inside its core. In a void with almost no density the function is unreliable. Those over 0.5 Å beyond the nearest atom's covalent radius aren't listed. This is the highest beside each site.

| Nearest site | ELF | Fractional position | Distance (Å) | Next nearest | Its distance (Å) |
| --- | --- | --- | --- | --- | --- |
| Rb3 | 0.90 | 0.396 0.130 0.244 | 0.78 | O20 | 2.52 |
| Rb1 | 0.90 | 0.812 0.685 0.456 | 0.78 | O32 | 2.52 |
| Rb4 | 0.90 | 0.062 0.222 0.533 | 0.74 | O22 | 2.53 |
| Rb2 | 0.90 | 0.562 0.241 0.533 | 0.73 | O14 | 2.55 |
| Nb8 | 0.88 | 0.438 0.907 0.689 | 0.54 | O4 | 1.77 |
| Nb10 | 0.88 | 0.000 0.444 0.100 | 0.55 | O9 | 1.74 |
| Nb2 | 0.88 | 0.938 0.907 0.689 | 0.53 | O8 | 1.78 |
| Nb3 | 0.88 | 0.979 0.593 0.800 | 0.56 | O6 | 1.67 |
| Nb9 | 0.88 | 0.458 0.611 0.800 | 0.58 | O24 | 1.69 |
| Nb6 | 0.88 | 0.729 0.093 0.800 | 0.56 | O15 | 1.67 |
| Nb12 | 0.88 | 0.208 0.111 0.800 | 0.58 | O33 | 1.70 |
| Nb4 | 0.88 | 0.500 0.444 0.100 | 0.54 | O27 | 1.74 |
| Nb5 | 0.88 | 0.604 0.426 0.656 | 0.55 | O13 | 1.68 |
| Nb11 | 0.88 | 0.188 0.407 0.689 | 0.52 | O13 | 1.78 |
| Nb1 | 0.88 | 0.750 0.944 0.100 | 0.53 | O18 | 1.74 |
| K1 | 0.88 | 0.646 0.722 0.033 | 0.66 | O10 | 2.29 |
| K4 | 0.88 | 0.896 0.222 0.033 | 0.67 | O1 | 2.29 |
| K2 | 0.88 | 0.396 0.222 0.033 | 0.67 | O19 | 2.28 |
| K3 | 0.88 | 0.146 0.722 0.033 | 0.67 | O28 | 2.28 |
| Nb7 | 0.88 | 0.250 0.944 0.100 | 0.53 | O36 | 1.74 |
| O5 | 0.87 | 0.854 0.019 0.478 | 0.63 | Nb2 | 2.42 |
| O30 | 0.87 | 0.062 0.333 0.311 | 0.56 | Nb10 | 2.37 |
| O32 | 0.87 | 0.125 0.500 0.478 | 0.61 | Nb11 | 2.42 |
| O21 | 0.87 | 0.312 0.852 0.311 | 0.61 | Nb7 | 2.41 |
| O23 | 0.87 | 0.354 0.019 0.478 | 0.61 | Nb8 | 2.41 |
| O3 | 0.87 | 0.771 0.870 0.311 | 0.57 | Nb1 | 2.39 |
| O12 | 0.87 | 0.542 0.315 0.311 | 0.58 | Nb4 | 2.38 |
| O14 | 0.87 | 0.625 0.519 0.478 | 0.60 | Nb5 | 2.42 |
| O16 | 0.87 | 0.438 0.093 0.833 | 0.57 | Nb12 | 1.68 |
| O34 | 0.87 | 0.938 0.093 0.833 | 0.57 | Nb6 | 1.68 |
| O25 | 0.87 | 0.188 0.593 0.833 | 0.57 | Nb3 | 1.68 |
| O7 | 0.87 | 0.688 0.593 0.833 | 0.57 | Nb9 | 1.68 |
| O13 | 0.86 | 0.458 0.444 0.656 | 0.59 | Nb5 | 1.66 |
| O4 | 0.86 | 0.708 0.944 0.656 | 0.60 | Nb2 | 1.66 |
| O31 | 0.86 | 0.979 0.407 0.656 | 0.61 | Nb11 | 1.64 |
| O22 | 0.86 | 0.229 0.907 0.656 | 0.60 | Nb8 | 1.64 |
| O9 | 0.86 | 0.062 0.481 0.011 | 0.59 | Nb10 | 1.82 |
| O27 | 0.86 | 0.562 0.481 0.011 | 0.59 | Nb4 | 1.81 |
| O36 | 0.86 | 0.312 0.981 0.011 | 0.59 | Nb7 | 1.79 |
| O18 | 0.86 | 0.812 0.981 0.011 | 0.59 | Nb1 | 1.80 |
| O10 | 0.85 | 0.708 0.444 0.111 | 0.60 | Nb4 | 1.66 |
| O1 | 0.85 | 0.958 0.944 0.111 | 0.59 | Nb1 | 1.65 |
| O19 | 0.85 | 0.458 0.944 0.111 | 0.59 | Nb7 | 1.64 |
| O28 | 0.85 | 0.208 0.444 0.111 | 0.59 | Nb10 | 1.65 |
| O17 | 0.85 | 0.708 0.333 0.833 | 0.60 | Nb6 | 2.12 |
| O35 | 0.85 | 0.208 0.333 0.833 | 0.60 | Nb12 | 2.12 |
| O26 | 0.85 | 0.458 0.833 0.833 | 0.61 | Nb9 | 2.12 |
| O8 | 0.85 | 0.958 0.833 0.833 | 0.61 | Nb3 | 2.12 |
| O6 | 0.85 | 0.958 0.648 0.667 | 0.61 | Nb11 | 2.00 |
| O33 | 0.85 | 0.208 0.148 0.667 | 0.62 | Nb8 | 2.00 |
| O15 | 0.85 | 0.708 0.148 0.667 | 0.62 | Nb2 | 2.00 |
| O24 | 0.85 | 0.458 0.648 0.667 | 0.63 | Nb5 | 1.99 |
| O2 | 0.84 | 0.688 0.222 0.089 | 0.60 | Nb4 | 2.03 |
| O11 | 0.84 | 0.438 0.722 0.089 | 0.61 | Nb7 | 2.02 |
| O29 | 0.84 | 0.938 0.722 0.089 | 0.60 | Nb1 | 2.03 |
| O20 | 0.84 | 0.188 0.222 0.089 | 0.61 | Nb10 | 2.03 |

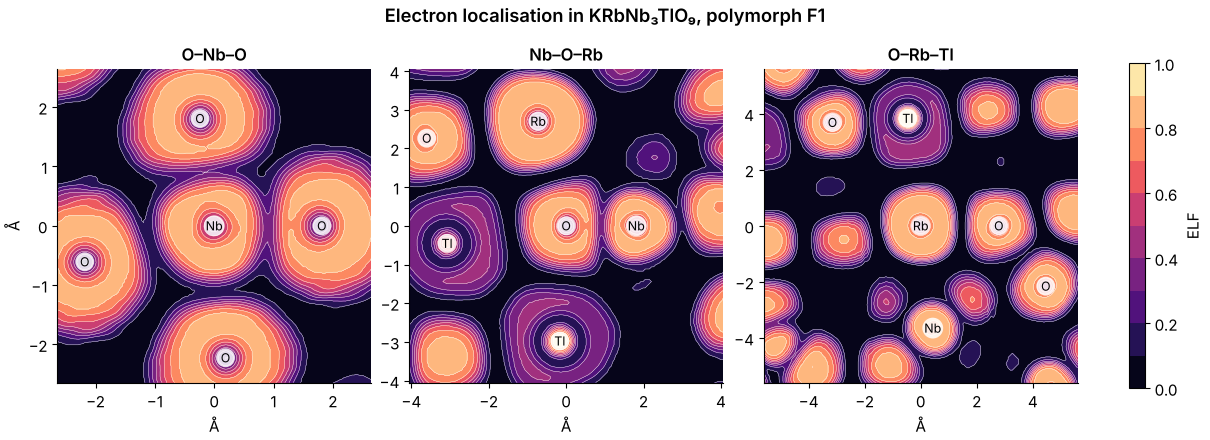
Ordering F1-7 (P1). The electron localisation function of the valence electrons in planes through O–Nb–O, Nb–O–Rb and O–Rb–Tl. Atoms within 0.35 Å of a plane are labelled, and values inside their cores mean nothing. Any specks or ragged edges where the density is low are numerical noise.

VASP averages an electron's electrostatic energy in the smooth density over a small sphere round each nucleus. Between atoms of one element, a lower energy tends to bind the core electrons more tightly. It isn't a core level, which also feels exchange and correlation, and the true shape of the atom's own shells inside its sphere. So calculated core levels can split by more or less. These are VASP's values in eV, with the atoms in order of atomic number.

```
 average (electrostatic) potential at core
       1-118.8740       2-118.8621       3-118.8631       4-118.8069       5-118.7856
       6-119.3423       7-118.9263       8-119.3447       9-118.9482      10-118.8451
      11-118.8660      12-118.8516      13-118.8058      14-118.8189      15-119.3406
      16-118.9407      17-119.3532      18-118.9721      19-118.8705      20-118.8643
      21-118.8618      22-118.8084      23-118.8213      24-119.3669      25-118.9332
      26-119.3486      27-118.9655      28-118.8504      29-118.8782      30-118.8363
      31-118.8097      32-118.7899      33-119.3503      34-118.9390      35-119.3430
      36-118.9741      37 -80.1013      38 -80.1113      39 -80.1025      40 -80.1032
      41 -55.6294      42 -55.6594      43 -55.6539      44 -55.6617      45-111.1604
      46-111.0433      47-111.2337      48-111.1443      49-111.0596      50-111.2529
      51-111.1368      52-111.0889      53-111.2433      54-111.1249      55-111.0398
      56-111.2535      57 -53.6553      58 -53.6290      59 -53.6802      60 -53.6331
```

| Site | Energy at the core (eV) | Below the element's mean (eV) | Madelung potential of the Bader charges (V) | Of the nominal charges (V) |
| --- | --- | --- | --- | --- |
| K1 | -80.101 | 0.00 | -9.28 | -10.57 |
| K2 | -80.111 | +0.01 | -9.23 | -10.52 |
| K3 | -80.103 | 0.00 | -9.27 | -10.55 |
| K4 | -80.103 | 0.00 | -9.27 | -10.55 |
| Rb1 | -55.629 | -0.02 | -7.62 | -13.28 |
| Rb2 | -55.659 | +0.01 | -7.59 | -13.28 |
| Rb3 | -55.654 | 0.00 | -7.97 | -15.06 |
| Rb4 | -55.662 | +0.01 | -7.52 | -13.16 |
| Nb1 | -111.160 | +0.01 | -30.35 | -53.64 |
| Nb2 | -111.043 | -0.11 | -28.88 | -48.18 |
| Nb3 | -111.234 | +0.09 | -29.26 | -46.66 |
| Nb4 | -111.144 | 0.00 | -30.34 | -53.65 |
| Nb5 | -111.060 | -0.09 | -28.97 | -48.23 |
| Nb6 | -111.253 | +0.10 | -29.28 | -46.66 |
| Nb7 | -111.137 | -0.01 | -30.29 | -53.61 |
| Nb8 | -111.089 | -0.06 | -28.99 | -48.29 |
| Nb9 | -111.243 | +0.09 | -29.31 | -46.71 |
| Nb10 | -111.125 | -0.02 | -30.26 | -53.61 |
| Nb11 | -111.040 | -0.11 | -28.89 | -48.18 |
| Nb12 | -111.254 | +0.11 | -29.29 | -46.67 |
| Tl1 | -53.655 | +0.01 | -7.45 | -14.90 |
| Tl2 | -53.629 | -0.02 | -7.52 | -14.97 |
| Tl3 | -53.680 | +0.03 | -7.11 | -13.09 |
| Tl4 | -53.633 | -0.02 | -7.50 | -14.92 |
| O1 | -118.874 | -0.10 | +14.11 | +23.21 |
| O2 | -118.862 | -0.11 | +14.55 | +23.84 |
| O3 | -118.863 | -0.11 | +13.04 | +18.45 |
| O4 | -118.807 | -0.17 | +13.91 | +27.59 |
| O5 | -118.786 | -0.19 | +13.71 | +21.42 |
| O6 | -119.342 | +0.37 | +16.56 | +31.63 |
| O7 | -118.926 | -0.05 | +13.90 | +29.28 |
| O8 | -119.345 | +0.37 | +16.46 | +32.47 |
| O9 | -118.948 | -0.03 | +14.30 | +26.53 |
| O10 | -118.845 | -0.13 | +14.07 | +23.14 |
| O11 | -118.866 | -0.11 | +14.47 | +23.79 |
| O12 | -118.852 | -0.13 | +13.02 | +18.43 |
| O13 | -118.806 | -0.17 | +13.90 | +27.65 |
| O14 | -118.819 | -0.16 | +13.67 | +21.24 |
| O15 | -119.341 | +0.36 | +16.57 | +31.52 |
| O16 | -118.941 | -0.04 | +13.91 | +29.29 |
| O17 | -119.353 | +0.38 | +16.47 | +32.48 |
| O18 | -118.972 | 0.00 | +14.36 | +26.61 |
| O19 | -118.871 | -0.11 | +14.23 | +23.34 |
| O20 | -118.864 | -0.11 | +14.67 | +24.00 |
| O21 | -118.862 | -0.11 | +12.91 | +18.64 |
| O22 | -118.808 | -0.17 | +13.97 | +27.70 |
| O23 | -118.821 | -0.16 | +13.79 | +21.06 |
| O24 | -119.367 | +0.39 | +16.48 | +31.56 |
| O25 | -118.933 | -0.04 | +13.91 | +29.33 |
| O26 | -119.349 | +0.37 | +16.41 | +32.41 |
| O27 | -118.966 | -0.01 | +14.34 | +26.57 |
| O28 | -118.850 | -0.13 | +14.22 | +23.32 |
| O29 | -118.878 | -0.10 | +14.51 | +23.88 |
| O30 | -118.836 | -0.14 | +13.08 | +18.67 |
| O31 | -118.810 | -0.17 | +14.03 | +27.73 |
| O32 | -118.790 | -0.19 | +13.75 | +21.44 |
| O33 | -119.350 | +0.37 | +16.56 | +31.53 |
| O34 | -118.939 | -0.04 | +13.92 | +29.34 |
| O35 | -119.343 | +0.37 | +16.48 | +32.49 |
| O36 | -118.974 | 0.00 | +14.42 | +26.69 |

The Madelung potentials are Ewald sums over point charges at the other nuclei. A higher one binds electrons more tightly, but it leaves out the atom's own charge and the shapes of its neighbours, so it need not follow small shifts. Their energy, E = ½ Σ qV, is -14.14 eV per atom with the Bader charges and -41.68 with the nominal ones.

### Ordering F1-2 (P1)

The cell has 60 atoms, and these vectors in Å, which fix the axes x, y and z and all fractional coordinates: a₁ = (8.0955, 0.0001, 0.0180); a₂ = (4.0467, 7.8738, 0.0083); a₃ = (1.3961, 3.9852, 13.7524). The density is that of r²SCAN+rVV10 in VASP at 600 eV, on a 3×3×2 mesh of k-points, and is tabulated on a grid of 120×128×216 points.

```
       N       E                     dE             d eps       ncg     rms          rms(c)
DAV:   1    -0.990925213176E+03   -0.99093E+03   -0.45279E+01 10245   0.232E+01    0.530E+01
DAV:   2    -0.983126152081E+03    0.77991E+01   -0.27419E+01 10545   0.254E+01    0.206E+01
DAV:   3    -0.983262505262E+03   -0.13635E+00   -0.36793E+00 10935   0.794E+00    0.159E+01
DAV:   4    -0.983280965464E+03   -0.18460E-01   -0.88901E-01 11415   0.445E+00    0.812E+00
DAV:   5    -0.983220169278E+03    0.60796E-01   -0.30550E-01 11550   0.247E+00    0.369E+00
DAV:   6    -0.983220641161E+03   -0.47188E-03   -0.49152E-02 12150   0.873E-01    0.191E+00
DAV:   7    -0.983220911163E+03   -0.27000E-03   -0.12348E-02 11445   0.576E-01    0.645E-01
DAV:   8    -0.983220163175E+03    0.74799E-03   -0.26531E-03 12270   0.315E-01    0.517E-01
DAV:   9    -0.983220183285E+03   -0.20109E-04   -0.14011E-03 12045   0.130E-01    0.248E-01
DAV:  10    -0.983220139429E+03    0.43855E-04   -0.25558E-04 10800   0.971E-02    0.190E-01
DAV:  11    -0.983220130867E+03    0.85623E-05   -0.13547E-04  8820   0.476E-02
   1 F= -.98322013E+03 E0= -.98322013E+03  d E =-.426924E-80
```

This is critic2's table, with the atoms in order of atomic number. Volumes are in bohr³, each of 0.14818 Å³. The last column has the valence electrons in each basin, and the columns cp, ncp and mult, which label the sites, aren't used. Nor are Pop and Lap, the sums of the whole density and its Laplacian, which the cusps spoil.

```
* Integrated atomic properties
# Integrable properties 1 to 4
# Id   cp   ncp   Name  Z   mult     Volume            Pop             Lap          electrons
  1    1    1      O    8   --   8.97292501E+01  9.19330340E+00  1.50224647E+00  7.22354157E+00
  2    2    2      O    8   --   8.91161594E+01  9.20875429E+00  3.47434159E-01  7.23725432E+00
  3    3    3      O    8   --   9.89597434E+01  9.13834977E+00 -8.73524139E+00  7.15912104E+00
  4    4    4      O    8   --   9.65783410E+01  9.11710104E+00  7.32072282E+00  7.14886343E+00
  5    5    5      O    8   --   1.06899407E+02  9.16153414E+00 -8.04366112E-02  7.17215386E+00
  6    6    6      O    8   --   8.81202966E+01  9.23749471E+00  2.72153599E-01  7.26553447E+00
  7    7    7      O    8   --   9.33630097E+01  9.11834015E+00  3.47324921E-01  7.13750342E+00
  8    8    8      O    8   --   8.77117821E+01  9.25538731E+00  8.33116358E-01  7.26369976E+00
  9    9    9      O    8   --   9.09735888E+01  9.17657525E+00  2.12695512E+00  7.20032360E+00
  10   10   10     O    8   --   9.02495952E+01  9.19587514E+00  6.70110223E-01  7.22221330E+00
  11   11   11     O    8   --   8.69047489E+01  9.21618322E+00  1.23539768E-01  7.24035756E+00
  12   12   12     O    8   --   9.98986876E+01  9.13893685E+00  3.03234591E+00  7.15762435E+00
  13   13   13     O    8   --   9.46683131E+01  9.11883466E+00 -4.83581306E+00  7.14914713E+00
  14   14   14     O    8   --   1.02123061E+02  9.13308755E+00  3.14036622E-01  7.16715047E+00
  15   15   15     O    8   --   8.91006652E+01  9.23880736E+00  1.77182184E+00  7.26721860E+00
  16   16   16     O    8   --   9.35386601E+01  9.12193861E+00  9.58102534E-01  7.13759701E+00
  17   17   17     O    8   --   8.74888531E+01  9.27376209E+00  1.75512981E+00  7.26756691E+00
  18   18   18     O    8   --   9.11145405E+01  9.16683636E+00  2.00867586E+00  7.19920277E+00
  19   19   19     O    8   --   8.80988110E+01  9.19311789E+00 -2.61016771E+00  7.22427417E+00
  20   20   20     O    8   --   8.80539352E+01  9.21351923E+00 -3.74654795E-01  7.24136656E+00
  21   21   21     O    8   --   9.50975804E+01  9.13075908E+00  1.23251785E+01  7.15825819E+00
  22   22   22     O    8   --   9.53724471E+01  9.11430115E+00 -3.24640071E+00  7.14562945E+00
  23   23   23     O    8   --   1.03163942E+02  9.13918325E+00 -1.52067764E+00  7.16266911E+00
  24   24   24     O    8   --   8.68670661E+01  9.23564700E+00  9.01133744E-01  7.26627668E+00
  25   25   25     O    8   --   9.33436789E+01  9.12236673E+00  2.46488376E+00  7.13642293E+00
  26   26   26     O    8   --   8.76111546E+01  9.26936325E+00  1.49840231E+00  7.26627809E+00
  27   27   27     O    8   --   9.09965297E+01  9.16957139E+00  3.67881311E+00  7.19907585E+00
  28   28   28     O    8   --   8.84829175E+01  9.19412880E+00 -5.27469756E+00  7.22447216E+00
  29   29   29     O    8   --   8.72037700E+01  9.22331862E+00  2.66700240E-01  7.23839711E+00
  30   30   30     O    8   --   9.90587376E+01  9.14327702E+00  5.77583915E+00  7.16609373E+00
  31   31   31     O    8   --   9.61585481E+01  9.12981674E+00  1.02780954E+01  7.14670803E+00
  32   32   32     O    8   --   1.02946884E+02  9.12402795E+00 -4.04513782E+00  7.15761523E+00
  33   33   33     O    8   --   8.89350795E+01  9.23509461E+00  7.58513409E-01  7.26857301E+00
  34   34   34     O    8   --   9.34360990E+01  9.11996809E+00  4.55095345E-01  7.13454554E+00
  35   35   35     O    8   --   8.76679741E+01  9.26830200E+00  1.01470815E+00  7.26629381E+00
  36   36   36     O    8   --   9.08309682E+01  9.17758559E+00  1.52843862E+00  7.20488463E+00
  37   37   37     K    19  --   1.07077621E+02  1.85278222E+01 -2.60771524E+00  8.16421277E+00
  38   38   38     K    19  --   1.07208561E+02  1.90438659E+01 -3.01137447E+00  8.16383051E+00
  39   39   39     K    19  --   1.07144949E+02  1.82897362E+01 -1.75807424E+00  8.16414223E+00
  40   40   40     K    19  --   1.07227717E+02  1.83069481E+01 -1.42034432E+00  8.16394342E+00
  41   41   41     Rb   37  --   1.60063236E+02  4.31309280E+01  1.10970230E-01  8.15031921E+00
  42   42   42     Rb   37  --   1.61741136E+02  3.49277655E+01 -1.99876210E-01  8.14926949E+00
  43   43   43     Rb   37  --   1.62210132E+02  3.47903344E+01  9.64428542E-01  8.15031879E+00
  44   44   44     Rb   37  --   1.62354338E+02  3.52770370E+01  5.43028719E-02  8.14890902E+00
  45   45   45     Nb   41  --   6.26530934E+01  3.69254033E+01  7.48562559E-01  1.01984045E+01
  46   46   46     Nb   41  --   6.45677186E+01  3.66238102E+01 -4.67142067E-02  1.02269778E+01
  47   47   47     Nb   41  --   6.35786089E+01  3.67156841E+01 -1.72203218E+00  1.02053755E+01
  48   48   48     Nb   41  --   6.27948886E+01  3.68080457E+01  1.02923613E+00  1.01996660E+01
  49   49   49     Nb   41  --   6.42297647E+01  3.90593082E+01 -6.13861016E+00  1.02254895E+01
  50   50   50     Nb   41  --   6.36105603E+01  3.67630406E+01 -2.84509933E+00  1.02064159E+01
  51   51   51     Nb   41  --   6.24558474E+01  3.65861030E+01  1.94508541E+00  1.01983244E+01
  52   52   52     Nb   41  --   6.44930215E+01  3.83502620E+01 -5.61936622E+00  1.02280425E+01
  53   53   53     Nb   41  --   6.35336505E+01  3.70573827E+01 -3.97947978E+00  1.02067048E+01
  54   54   54     Nb   41  --   6.27695970E+01  3.74570001E+01  3.17584070E+00  1.01988130E+01
  55   55   55     Nb   41  --   6.43278121E+01  3.67510029E+01 -1.65987254E-01  1.02295253E+01
  56   56   56     Nb   41  --   6.35019707E+01  3.66247331E+01 -1.37202969E+00  1.02027943E+01
  57   57   57     Tl   81  --   1.83653645E+02  7.53033877E+01 -1.06556662E+00  1.42494517E+01
  58   58   58     Tl   81  --   1.84012893E+02  8.02242524E+01 -1.23375532E+01  1.42516312E+01
  59   59   59     Tl   81  --   1.85732307E+02  7.77217811E+01  1.89730937E+00  1.42453533E+01
  60   60   60     Tl   81  --   1.83657375E+02  7.54063500E+01  7.57796795E-01  1.42481763E+01
------------------------------------------------------------------------------------------------
  Sum                            5.91446527E+03  1.30708643E+03 -1.14174226E-11  5.03999999E+02
```

critic2 took 9.4 s, reading the grids included, with 16 threads (AMD EPYC).

The basins hold 504.000 of the cell's 504 valence electrons, and fill 876.43 of its 876.43 Å³. An atom's charge is the valence count that the calculation gives it, less the electrons N in its basin. Its radius is that of a sphere of the basin's volume.

| Site | Atoms | Fractional position | Valence | N | Charge (e) | Volume (Å³) | Radius (Å) |
| --- | --- | --- | --- | --- | --- | --- | --- |
| K1 | 1 | 0.632 0.756 0.985 | 9 | 8.164 | +0.836 | 15.87 | 1.56 |
| K2 | 1 | 0.383 0.257 0.985 | 9 | 8.164 | +0.836 | 15.89 | 1.56 |
| K3 | 1 | 0.133 0.756 0.985 | 9 | 8.164 | +0.836 | 15.88 | 1.56 |
| K4 | 1 | 0.882 0.257 0.985 | 9 | 8.164 | +0.836 | 15.89 | 1.56 |
| Rb1 | 1 | 0.908 0.095 0.302 | 9 | 8.150 | +0.850 | 23.72 | 1.78 |
| Rb2 | 1 | 0.773 0.758 0.484 | 9 | 8.149 | +0.851 | 23.97 | 1.79 |
| Rb3 | 1 | 0.517 0.263 0.484 | 9 | 8.150 | +0.850 | 24.04 | 1.79 |
| Rb4 | 1 | 0.023 0.260 0.485 | 9 | 8.149 | +0.851 | 24.06 | 1.79 |
| Nb1 | 1 | 0.763 0.930 0.139 | 13 | 10.198 | +2.802 | 9.28 | 1.30 |
| Nb2 | 1 | 0.921 0.926 0.650 | 13 | 10.227 | +2.773 | 9.57 | 1.32 |
| Nb3 | 1 | 0.984 0.580 0.840 | 13 | 10.205 | +2.795 | 9.42 | 1.31 |
| Nb4 | 1 | 0.514 0.428 0.139 | 13 | 10.200 | +2.800 | 9.31 | 1.30 |
| Nb5 | 1 | 0.673 0.424 0.653 | 13 | 10.226 | +2.774 | 9.52 | 1.31 |
| Nb6 | 1 | 0.735 0.079 0.840 | 13 | 10.206 | +2.794 | 9.43 | 1.31 |
| Nb7 | 1 | 0.262 0.931 0.136 | 13 | 10.198 | +2.802 | 9.26 | 1.30 |
| Nb8 | 1 | 0.423 0.925 0.652 | 13 | 10.228 | +2.772 | 9.56 | 1.32 |
| Nb9 | 1 | 0.484 0.580 0.841 | 13 | 10.207 | +2.793 | 9.41 | 1.31 |
| Nb10 | 1 | 0.011 0.430 0.138 | 13 | 10.199 | +2.801 | 9.30 | 1.30 |
| Nb11 | 1 | 0.171 0.426 0.652 | 13 | 10.229 | +2.771 | 9.53 | 1.32 |
| Nb12 | 1 | 0.235 0.080 0.840 | 13 | 10.203 | +2.797 | 9.41 | 1.31 |
| Tl1 | 1 | 0.638 0.608 0.293 | 15 | 14.249 | +0.751 | 27.21 | 1.87 |
| Tl2 | 1 | 0.395 0.101 0.293 | 15 | 14.252 | +0.748 | 27.27 | 1.87 |
| Tl3 | 1 | 0.286 0.751 0.490 | 15 | 14.245 | +0.755 | 27.52 | 1.87 |
| Tl4 | 1 | 0.146 0.602 0.293 | 15 | 14.248 | +0.752 | 27.22 | 1.87 |
| O1 | 1 | 0.029 0.934 0.127 | 6 | 7.223 | -1.223 | 13.30 | 1.47 |
| O2 | 1 | 0.655 0.186 0.123 | 6 | 7.237 | -1.237 | 13.21 | 1.47 |
| O3 | 1 | 0.789 0.859 0.272 | 6 | 7.159 | -1.159 | 14.66 | 1.52 |
| O4 | 1 | 0.647 0.925 0.655 | 6 | 7.149 | -1.149 | 14.31 | 1.51 |
| O5 | 1 | 0.887 0.997 0.518 | 6 | 7.172 | -1.172 | 15.84 | 1.56 |
| O6 | 1 | 0.015 0.660 0.682 | 6 | 7.266 | -1.266 | 13.06 | 1.46 |
| O7 | 1 | 0.761 0.581 0.839 | 6 | 7.138 | -1.138 | 13.83 | 1.49 |
| O8 | 1 | 0.889 0.843 0.814 | 6 | 7.264 | -1.264 | 13.00 | 1.46 |
| O9 | 1 | 0.018 0.513 0.974 | 6 | 7.200 | -1.200 | 13.48 | 1.48 |
| O10 | 1 | 0.779 0.435 0.127 | 6 | 7.222 | -1.222 | 13.37 | 1.47 |
| O11 | 1 | 0.406 0.687 0.123 | 6 | 7.240 | -1.240 | 12.88 | 1.45 |
| O12 | 1 | 0.538 0.363 0.272 | 6 | 7.158 | -1.158 | 14.80 | 1.52 |
| O13 | 1 | 0.396 0.425 0.656 | 6 | 7.149 | -1.149 | 14.03 | 1.50 |
| O14 | 1 | 0.635 0.496 0.521 | 6 | 7.167 | -1.167 | 15.13 | 1.53 |
| O15 | 1 | 0.768 0.160 0.682 | 6 | 7.267 | -1.267 | 13.20 | 1.47 |
| O16 | 1 | 0.511 0.081 0.838 | 6 | 7.138 | -1.138 | 13.86 | 1.49 |
| O17 | 1 | 0.639 0.343 0.814 | 6 | 7.268 | -1.268 | 12.96 | 1.46 |
| O18 | 1 | 0.769 0.011 0.974 | 6 | 7.199 | -1.199 | 13.50 | 1.48 |
| O19 | 1 | 0.530 0.935 0.127 | 6 | 7.224 | -1.224 | 13.05 | 1.46 |
| O20 | 1 | 0.155 0.187 0.122 | 6 | 7.241 | -1.241 | 13.05 | 1.46 |
| O21 | 1 | 0.288 0.865 0.270 | 6 | 7.158 | -1.158 | 14.09 | 1.50 |
| O22 | 1 | 0.147 0.922 0.655 | 6 | 7.146 | -1.146 | 14.13 | 1.50 |
| O23 | 1 | 0.390 0.987 0.521 | 6 | 7.163 | -1.163 | 15.29 | 1.54 |
| O24 | 1 | 0.519 0.659 0.684 | 6 | 7.266 | -1.266 | 12.87 | 1.45 |
| O25 | 1 | 0.261 0.581 0.838 | 6 | 7.136 | -1.136 | 13.83 | 1.49 |
| O26 | 1 | 0.389 0.843 0.814 | 6 | 7.266 | -1.266 | 12.98 | 1.46 |
| O27 | 1 | 0.517 0.512 0.975 | 6 | 7.199 | -1.199 | 13.48 | 1.48 |
| O28 | 1 | 0.279 0.434 0.128 | 6 | 7.224 | -1.224 | 13.11 | 1.46 |
| O29 | 1 | 0.907 0.686 0.124 | 6 | 7.238 | -1.238 | 12.92 | 1.46 |
| O30 | 1 | 0.039 0.358 0.272 | 6 | 7.166 | -1.166 | 14.68 | 1.52 |
| O31 | 1 | 0.897 0.422 0.656 | 6 | 7.147 | -1.147 | 14.25 | 1.50 |
| O32 | 1 | 0.140 0.490 0.521 | 6 | 7.158 | -1.158 | 15.26 | 1.54 |
| O33 | 1 | 0.268 0.160 0.683 | 6 | 7.269 | -1.269 | 13.18 | 1.47 |
| O34 | 1 | 0.011 0.081 0.838 | 6 | 7.135 | -1.135 | 13.85 | 1.49 |
| O35 | 1 | 0.139 0.343 0.814 | 6 | 7.266 | -1.266 | 12.99 | 1.46 |
| O36 | 1 | 0.268 0.012 0.974 | 6 | 7.205 | -1.205 | 13.46 | 1.48 |

For an error bar the charges were found again in r²SCAN with lighter settings: 500 eV, a 2×2×1 mesh, a grid of 96×108×180 points and no rVV10.

```
* Integrated atomic properties
# Integrable properties 1 to 4
# Id   cp   ncp   Name  Z   mult     Volume            Pop             Lap          electrons
  1    1    1      O    8   --   8.95037896E+01  9.23951402E+00  1.20200279E+00  7.22091075E+00
  2    2    2      O    8   --   8.90827722E+01  9.32577002E+00 -9.91227383E-02  7.23624329E+00
  3    3    3      O    8   --   9.88758764E+01  9.14336890E+00 -6.55854058E+00  7.15729274E+00
  4    4    4      O    8   --   9.63339745E+01  9.26750798E+00 -5.19404777E+00  7.14678403E+00
  5    5    5      O    8   --   1.06816443E+02  9.18042055E+00 -2.88923416E-01  7.17094248E+00
  6    6    6      O    8   --   8.82267628E+01  9.22611422E+00  5.48134173E-01  7.26711474E+00
  7    7    7      O    8   --   9.31123827E+01  9.24720051E+00 -1.46971746E+00  7.13495096E+00
  8    8    8      O    8   --   8.78019777E+01  9.19662707E+00 -1.62329862E+00  7.26458066E+00
  9    9    9      O    8   --   9.09659771E+01  9.14720067E+00 -3.01722012E-01  7.19935536E+00
  10   10   10     O    8   --   9.00329153E+01  9.26553789E+00  1.70530397E+00  7.21957662E+00
  11   11   11     O    8   --   8.68700822E+01  9.33228200E+00 -1.29798116E-01  7.23935702E+00
  12   12   12     O    8   --   9.98287623E+01  9.20450172E+00 -1.66626147E+01  7.15565149E+00
  13   13   13     O    8   --   9.44445277E+01  9.54604813E+00 -1.12408833E+00  7.14710471E+00
  14   14   14     O    8   --   1.02089461E+02  9.13915413E+00  1.02901887E+01  7.16607004E+00
  15   15   15     O    8   --   8.92393959E+01  9.31358357E+00  7.70898231E-01  7.26867397E+00
  16   16   16     O    8   --   9.32942736E+01  9.21748427E+00 -1.38215286E+00  7.13512632E+00
  17   17   17     O    8   --   8.75790472E+01  9.20143057E+00 -1.07081285E+00  7.26870642E+00
  18   18   18     O    8   --   9.11108442E+01  9.17610867E+00 -1.18041698E-01  7.19818556E+00
  19   19   19     O    8   --   8.78869731E+01  9.26791106E+00  8.00750094E-01  7.22171230E+00
  20   20   20     O    8   --   8.80375683E+01  9.38894469E+00 -2.89098876E-01  7.24050535E+00
  21   21   21     O    8   --   9.50417054E+01  9.10202361E+00 -1.91915948E+01  7.15670221E+00
  22   22   22     O    8   --   9.51216403E+01  9.17803920E+00  8.77967106E-01  7.14332727E+00
  23   23   23     O    8   --   1.03147253E+02  9.10590505E+00 -2.07076086E+00  7.16171485E+00
  24   24   24     O    8   --   8.70022786E+01  9.42947246E+00  1.51012407E+00  7.26775317E+00
  25   25   25     O    8   --   9.30940817E+01  9.18585746E+00 -1.65355214E+00  7.13392102E+00
  26   26   26     O    8   --   8.77074775E+01  9.20294074E+00 -1.08154290E+00  7.26737181E+00
  27   27   27     O    8   --   9.09891070E+01  9.14064140E+00  1.92720082E-01  7.19796255E+00
  28   28   28     O    8   --   8.82698911E+01  9.31966834E+00 -1.40023571E+00  7.22187735E+00
  29   29   29     O    8   --   8.71678905E+01  9.31181026E+00 -2.07326430E-01  7.23735714E+00
  30   30   30     O    8   --   9.89892371E+01  9.13696351E+00 -2.35387631E+01  7.16444368E+00
  31   31   31     O    8   --   9.59222930E+01  9.18741347E+00 -3.76767899E+00  7.14458898E+00
  32   32   32     O    8   --   1.02911243E+02  9.11690575E+00 -2.69265417E+00  7.15619628E+00
  33   33   33     O    8   --   8.90817704E+01  9.37163617E+00  7.63522850E-01  7.27029764E+00
  34   34   34     O    8   --   9.31963900E+01  9.20377187E+00 -2.96905903E+00  7.13213055E+00
  35   35   35     O    8   --   8.77542129E+01  9.20569570E+00 -1.30212771E+00  7.26725868E+00
  36   36   36     O    8   --   9.08333813E+01  9.15865714E+00  5.84169498E-01  7.20407773E+00
  37   37   37     K    19  --   1.07125290E+02  1.73787687E+01 -1.29277057E+00  8.16388326E+00
  38   38   38     K    19  --   1.07257771E+02  1.75066835E+01 -1.04421899E+00  8.16348208E+00
  39   39   39     K    19  --   1.07192318E+02  1.73827607E+01 -1.07033487E+00  8.16382082E+00
  40   40   40     K    19  --   1.07292584E+02  1.73950225E+01 -7.81271442E-01  8.16363090E+00
  41   41   41     Rb   37  --   1.60080408E+02  3.47227365E+01  2.88471706E+00  8.14831098E+00
  42   42   42     Rb   37  --   1.61755935E+02  4.19870361E+01 -7.53137491E+00  8.14787300E+00
  43   43   43     Rb   37  --   1.62259113E+02  3.50186665E+01 -8.65935012E-01  8.14890295E+00
  44   44   44     Rb   37  --   1.62402051E+02  3.57094830E+01 -1.93661681E+00  8.14762245E+00
  45   45   45     Nb   41  --   6.28414050E+01  3.66695035E+01 -6.25173996E-01  1.02032565E+01
  46   46   46     Nb   41  --   6.47455009E+01  3.67798849E+01  8.14141774E-01  1.02310833E+01
  47   47   47     Nb   41  --   6.37535267E+01  3.65300494E+01  3.89558869E+00  1.02093973E+01
  48   48   48     Nb   41  --   6.29955084E+01  3.66642572E+01 -8.12251036E-01  1.02048782E+01
  49   49   49     Nb   41  --   6.44013736E+01  3.64604414E+01  1.14231501E+00  1.02295768E+01
  50   50   50     Nb   41  --   6.37811655E+01  3.65104029E+01  2.76769250E+00  1.02103630E+01
  51   51   51     Nb   41  --   6.26379136E+01  3.65139628E+01 -5.45836139E-01  1.02030694E+01
  52   52   52     Nb   41  --   6.46639277E+01  3.64708527E+01  1.52633573E+00  1.02320771E+01
  53   53   53     Nb   41  --   6.37043652E+01  3.64837069E+01  2.87577874E+00  1.02107161E+01
  54   54   54     Nb   41  --   6.29608535E+01  3.67514309E+01 -1.37363206E+00  1.02037881E+01
  55   55   55     Nb   41  --   6.45002967E+01  3.65157202E+01  1.75508984E+00  1.02334693E+01
  56   56   56     Nb   41  --   6.36755140E+01  3.65910130E+01  3.60642354E+00  1.02067190E+01
  57   57   57     Tl   81  --   1.83639983E+02  7.53434878E+01  4.75923369E+01  1.42477601E+01
  58   58   58     Tl   81  --   1.84025638E+02  7.71410913E+01  1.05947350E+01  1.42498453E+01
  59   59   59     Tl   81  --   1.85761006E+02  7.44706902E+01  6.54105712E+00  1.42442130E+01
  60   60   60     Tl   81  --   1.83648164E+02  9.23067555E+01  8.82469833E+00  1.42464219E+01
------------------------------------------------------------------------------------------------
  Sum                            5.91446527E+03  1.30768852E+03 -1.35891298E-11  5.03999987E+02
```

critic2 took 4.8 s, reading the grids included, with 16 threads (Intel(R) Xeon(R) Processor).

Then they were found with those settings in the hybrid HSE06.

```
       N       E                     dE             d eps       ncg     rms          rms(c)
DAV:   1    -0.591590971268E+03   -0.59159E+03   -0.14444E+01  3270   0.119E+01    0.454E+01
DAV:   2    -0.591715804802E+03   -0.12483E+00   -0.77011E-01  4275   0.338E+00    0.342E+01
DAV:   3    -0.591692053944E+03    0.23751E-01   -0.90063E-02  4605   0.117E+00    0.241E+01
DAV:   4    -0.591689217480E+03    0.28365E-02   -0.28595E-02  4320   0.593E-01    0.166E+01
DAV:   5    -0.591690383126E+03   -0.11656E-02   -0.88004E-03  2925   0.384E-01    0.118E+01
DAV:   6    -0.591691917638E+03   -0.15345E-02   -0.59089E-03  2580   0.262E-01    0.829E+00
DAV:   7    -0.591693531942E+03   -0.16143E-02   -0.41833E-03  2280   0.238E-01    0.583E+00
DAV:   8    -0.591694652576E+03   -0.11206E-02   -0.14096E-03  1665   0.186E-01    0.426E+00
DAV:   9    -0.591695367809E+03   -0.71523E-03   -0.12096E-03  1470   0.193E-01    0.314E+00
DAV:  10    -0.591695921385E+03   -0.55358E-03   -0.19304E-03  1500   0.173E-01    0.200E+00
DAV:  11    -0.591696313053E+03   -0.39167E-03   -0.82774E-04  1470   0.149E-01    0.144E+00
DAV:  12    -0.591696564251E+03   -0.25120E-03   -0.59937E-04  1410   0.127E-01    0.104E+00
DAV:  13    -0.591696725424E+03   -0.16117E-03   -0.44418E-04  1380   0.118E-01    0.747E-01
DAV:  14    -0.591696832950E+03   -0.10753E-03   -0.35319E-04  1380   0.103E-01
   1 F= -.59169683E+03 E0= -.59169683E+03  d E =-.104582E-26
```

```
* Integrated atomic properties
# Integrable properties 1 to 4
# Id   cp   ncp   Name  Z   mult     Volume            Pop             Lap          electrons
  1    1    1      O    8   --   8.98334693E+01  9.26430661E+00  7.76401647E-01  7.24565095E+00
  2    2    2      O    8   --   8.93940857E+01  9.35203240E+00 -1.52138823E-01  7.26246375E+00
  3    3    3      O    8   --   9.94257630E+01  9.17040097E+00 -6.41705892E+00  7.18417953E+00
  4    4    4      O    8   --   9.65890467E+01  9.28956994E+00 -5.40569814E+00  7.16876255E+00
  5    5    5      O    8   --   1.07096331E+02  9.20102221E+00 -1.44523432E-01  7.19116103E+00
  6    6    6      O    8   --   8.84197092E+01  9.25060425E+00  3.91666328E-01  7.29125888E+00
  7    7    7      O    8   --   9.33369307E+01  9.26816066E+00 -1.83918942E+00  7.15579293E+00
  8    8    8      O    8   --   8.79828366E+01  9.22026950E+00 -1.68856867E+00  7.28791270E+00
  9    9    9      O    8   --   9.11913799E+01  9.16742858E+00 -3.02152609E-01  7.21912742E+00
  10   10   10     O    8   --   9.03588926E+01  9.29026192E+00  1.32614141E+00  7.24428182E+00
  11   11   11     O    8   --   8.72461495E+01  9.35978693E+00 -1.90424908E-01  7.26686670E+00
  12   12   12     O    8   --   1.00374039E+02  9.23135145E+00 -1.57860379E+01  7.18239586E+00
  13   13   13     O    8   --   9.47745912E+01  9.56960878E+00 -1.18407150E+00  7.17065963E+00
  14   14   14     O    8   --   1.02513712E+02  9.16281983E+00  9.76179736E+00  7.18925839E+00
  15   15   15     O    8   --   8.93984717E+01  9.33735521E+00  6.96229416E-01  7.29215827E+00
  16   16   16     O    8   --   9.35195634E+01  9.23848538E+00 -1.73819361E+00  7.15599235E+00
  17   17   17     O    8   --   8.77575118E+01  9.22491723E+00 -1.09044367E+00  7.29188621E+00
  18   18   18     O    8   --   9.13368086E+01  9.19627264E+00 -7.74576105E-02  7.21793678E+00
  19   19   19     O    8   --   8.82820480E+01  9.29402015E+00  4.25620899E-01  7.24781529E+00
  20   20   20     O    8   --   8.83556743E+01  9.41524167E+00 -3.22962879E-01  7.26678772E+00
  21   21   21     O    8   --   9.57122162E+01  9.13193520E+00 -1.79553703E+01  7.18630550E+00
  22   22   22     O    8   --   9.54465349E+01  9.20152698E+00  5.87319817E-01  7.16665913E+00
  23   23   23     O    8   --   1.03570582E+02  9.12943905E+00 -1.42834472E+00  7.18480730E+00
  24   24   24     O    8   --   8.72102092E+01  9.45394750E+00  1.40504738E+00  7.29193683E+00
  25   25   25     O    8   --   9.33211821E+01  9.20691665E+00 -2.03757190E+00  7.15484382E+00
  26   26   26     O    8   --   8.78874609E+01  9.22650278E+00 -1.13421644E+00  7.29062600E+00
  27   27   27     O    8   --   9.12145955E+01  9.16074752E+00  2.32882273E-01  7.21764399E+00
  28   28   28     O    8   --   8.86702619E+01  9.34597006E+00 -1.70119217E+00  7.24816789E+00
  29   29   29     O    8   --   8.75407382E+01  9.33931513E+00 -3.05464153E-01  7.26483511E+00
  30   30   30     O    8   --   9.95520662E+01  9.16420182E+00 -2.30282255E+01  7.19150647E+00
  31   31   31     O    8   --   9.61736996E+01  9.20938840E+00 -4.04800966E+00  7.16646901E+00
  32   32   32     O    8   --   1.03319540E+02  9.14014806E+00 -3.06862666E+00  7.17906918E+00
  33   33   33     O    8   --   8.92397006E+01  9.39528235E+00  7.21740220E-01  7.29366014E+00
  34   34   34     O    8   --   9.34189271E+01  9.22465651E+00 -3.23207370E+00  7.15287688E+00
  35   35   35     O    8   --   8.79348778E+01  9.22925778E+00 -1.38118092E+00  7.29051886E+00
  36   36   36     O    8   --   9.10629360E+01  9.17921244E+00  5.99841806E-01  7.22417877E+00
  37   37   37     K    19  --   1.06947881E+02  1.73753980E+01 -1.26231293E+00  8.16041447E+00
  38   38   38     K    19  --   1.07081922E+02  1.75033149E+01 -9.78904682E-01  8.16001523E+00
  39   39   39     K    19  --   1.07015629E+02  1.73793890E+01 -7.94371982E-01  8.16034994E+00
  40   40   40     K    19  --   1.07114991E+02  1.73916747E+01 -7.59331838E-01  8.16018734E+00
  41   41   41     Rb   37  --   1.60075251E+02  3.47204166E+01  3.20944767E+00  8.14685220E+00
  42   42   42     Rb   37  --   1.61757866E+02  4.19850712E+01 -6.78463906E+00  8.14618087E+00
  43   43   43     Rb   37  --   1.62270078E+02  3.50166264E+01 -8.57066034E-01  8.14717893E+00
  44   44   44     Rb   37  --   1.62415237E+02  3.57072654E+01 -1.87071218E+00  8.14569518E+00
  45   45   45     Nb   41  --   6.23289696E+01  3.66084251E+01 -3.23196471E-01  1.01426848E+01
  46   46   46     Nb   41  --   6.41997105E+01  3.67218200E+01  1.26565354E+00  1.01727331E+01
  47   47   47     Nb   41  --   6.32091819E+01  3.64694384E+01  4.14996157E+00  1.01487502E+01
  48   48   48     Nb   41  --   6.24830914E+01  3.66032243E+01 -5.22862688E-01  1.01443441E+01
  49   49   49     Nb   41  --   6.38564143E+01  3.64021389E+01  1.44032840E+00  1.01713260E+01
  50   50   50     Nb   41  --   6.32366432E+01  3.64498538E+01  3.10819816E+00  1.01497634E+01
  51   51   51     Nb   41  --   6.21257547E+01  3.64525925E+01  4.31724958E-02  1.01423054E+01
  52   52   52     Nb   41  --   6.41164343E+01  3.64126101E+01  1.81128744E+00  1.01737864E+01
  53   53   53     Nb   41  --   6.31628216E+01  3.64232417E+01  3.16881509E+00  1.01502038E+01
  54   54   54     Nb   41  --   6.24442540E+01  3.66901901E+01 -8.66519527E-01  1.01429382E+01
  55   55   55     Nb   41  --   6.39599925E+01  3.64577197E+01  2.17618480E+00  1.01754651E+01
  56   56   56     Nb   41  --   6.31304968E+01  3.65304008E+01  3.75314582E+00  1.01459885E+01
  57   57   57     Tl   81  --   1.82642615E+02  7.53139327E+01  4.67400797E+01  1.42199729E+01
  58   58   58     Tl   81  --   1.83024988E+02  7.71113214E+01  9.21246177E+00  1.42218100E+01
  59   59   59     Tl   81  --   1.84739341E+02  7.44414095E+01  5.59966402E+00  1.42159255E+01
  60   60   60     Tl   81  --   1.82663162E+02  9.22772368E+01  8.07602657E+00  1.42186615E+01
------------------------------------------------------------------------------------------------
  Sum                            5.91446527E+03  1.30768708E+03  1.12621024E-11  5.03999987E+02
```

The error bar is the root of the sum of the squares of the two changes in each element's mean. It covers the settings and the choice between these two functionals, and not the choice of how to divide space.

| Element | First run (e) | Lighter settings (e) | HSE06 (e) | ± |
| --- | --- | --- | --- | --- |
| Rb | +0.850 | +0.852 | +0.853 | 0.002 |
| K | +0.836 | +0.836 | +0.840 | 0.003 |
| Nb | +2.789 | +2.785 | +2.845 | 0.060 |
| Tl | +0.751 | +0.753 | +0.781 | 0.028 |
| O | -1.201 | -1.200 | -1.223 | 0.024 |

Hirshfeld's rule divides space otherwise. It shares the density at each point among the atoms in proportion to their free, neutral densities, and usually gives smaller charges. Here it was applied to the smooth valence density of the first run.

```
* Integrated atomic properties
# Integrable properties 1 to 4
# Id   cp   ncp   Name  Z   mult     Volume            Pop             Lap          electrons
  1    1    1      O    8   --   5.77671236E+01  8.35865912E+00 -2.37659350E+00  6.38807791E+00
  2    2    2      O    8   --   5.72326845E+01  8.36594735E+00 -2.40712577E+00  6.39376051E+00
  3    3    3      O    8   --   6.45606140E+01  8.39054815E+00 -2.11370548E+00  6.40906893E+00
  4    4    4      O    8   --   6.13331845E+01  8.33509461E+00 -2.24654334E+00  6.36544367E+00
  5    5    5      O    8   --   6.81628204E+01  8.42308489E+00 -2.08247735E+00  6.43196227E+00
  6    6    6      O    8   --   5.50379050E+01  8.34803363E+00 -2.54282316E+00  6.37560492E+00
  7    7    7      O    8   --   6.00767821E+01  8.33799013E+00 -2.25568139E+00  6.35579640E+00
  8    8    8      O    8   --   5.47555596E+01  8.36225428E+00 -2.56127026E+00  6.37017108E+00
  9    9    9      O    8   --   5.86883812E+01  8.35771938E+00 -2.34017107E+00  6.38066957E+00
  10   10   10     O    8   --   5.79715558E+01  8.36219864E+00 -2.37436729E+00  6.38774454E+00
  11   11   11     O    8   --   5.62479924E+01  8.37213262E+00 -2.40664338E+00  6.39546166E+00
  12   12   12     O    8   --   6.48946078E+01  8.39160545E+00 -2.11110167E+00  6.40808495E+00
  13   13   13     O    8   --   6.04744638E+01  8.33633010E+00 -2.24870254E+00  6.36509101E+00
  14   14   14     O    8   --   6.59872887E+01  8.38862008E+00 -2.09851283E+00  6.42047650E+00
  15   15   15     O    8   --   5.52550114E+01  8.34508890E+00 -2.55732452E+00  6.37309214E+00
  16   16   16     O    8   --   6.01460341E+01  8.34132480E+00 -2.25576134E+00  6.35562635E+00
  17   17   17     O    8   --   5.46372856E+01  8.37763085E+00 -2.57011666E+00  6.37108783E+00
  18   18   18     O    8   --   5.87642902E+01  8.34864729E+00 -2.33779395E+00  6.38020117E+00
  19   19   19     O    8   --   5.70426731E+01  8.35847215E+00 -2.37193452E+00  6.38867920E+00
  20   20   20     O    8   --   5.66574993E+01  8.36755019E+00 -2.41506713E+00  6.39465300E+00
  21   21   21     O    8   --   6.25060478E+01  8.37399910E+00 -2.13761138E+00  6.39881874E+00
  22   22   22     O    8   --   6.08367725E+01  8.33406198E+00 -2.24263274E+00  6.36386011E+00
  23   23   23     O    8   --   6.65085555E+01  8.39791619E+00 -2.08942210E+00  6.41928563E+00
  24   24   24     O    8   --   5.44109252E+01  8.34502107E+00 -2.54992617E+00  6.37512668E+00
  25   25   25     O    8   --   6.01801739E+01  8.34357123E+00 -2.24990489E+00  6.35626117E+00
  26   26   26     O    8   --   5.46877070E+01  8.37414951E+00 -2.56744827E+00  6.37070098E+00
  27   27   27     O    8   --   5.87417955E+01  8.35183630E+00 -2.33655557E+00  6.38052652E+00
  28   28   28     O    8   --   5.72048571E+01  8.35898856E+00 -2.37262782E+00  6.38840256E+00
  29   29   29     O    8   --   5.63494450E+01  8.37980993E+00 -2.40681276E+00  6.39403942E+00
  30   30   30     O    8   --   6.43097845E+01  8.38736011E+00 -2.13391885E+00  6.40789653E+00
  31   31   31     O    8   --   6.12149588E+01  8.34935108E+00 -2.24331207E+00  6.36480927E+00
  32   32   32     O    8   --   6.68976288E+01  8.39399054E+00 -2.05744046E+00  6.42556555E+00
  33   33   33     O    8   --   5.52266471E+01  8.34078348E+00 -2.55698346E+00  6.37387137E+00
  34   34   34     O    8   --   6.01468462E+01  8.34066666E+00 -2.25400600E+00  6.35386870E+00
  35   35   35     O    8   --   5.47139481E+01  8.37312151E+00 -2.56651175E+00  6.37074496E+00
  36   36   36     O    8   --   5.84903876E+01  8.35450558E+00 -2.35200158E+00  6.38102691E+00
  37   37   37     K    19  --   1.32551477E+02  1.91203901E+01  1.86086949E+00  8.75171453E+00
  38   38   38     K    19  --   1.32689596E+02  1.96361983E+01  1.85627176E+00  8.75110950E+00
  39   39   39     K    19  --   1.32625062E+02  1.88822595E+01  1.86305347E+00  8.75159533E+00
  40   40   40     K    19  --   1.32990423E+02  1.88951637E+01  1.84450901E+00  8.74757267E+00
  41   41   41     Rb   37  --   1.93083599E+02  4.36796932E+01  1.81561920E+00  8.69331855E+00
  42   42   42     Rb   37  --   1.96878134E+02  3.54833915E+01  1.82464354E+00  8.69870679E+00
  43   43   43     Rb   37  --   1.97352206E+02  3.53389287E+01  1.80200957E+00  8.69322061E+00
  44   44   44     Rb   37  --   1.97418474E+02  3.58250328E+01  1.80223596E+00  8.69167771E+00
  45   45   45     Nb   41  --   1.34757458E+02  3.89080447E+01  5.46560340E+00  1.21813396E+01
  46   46   46     Nb   41  --   1.42595813E+02  3.85712644E+01  5.35892923E+00  1.21767498E+01
  47   47   47     Nb   41  --   1.38258921E+02  3.86569410E+01  5.44024024E+00  1.21515272E+01
  48   48   48     Nb   41  --   1.35026224E+02  3.87893024E+01  5.45892666E+00  1.21812524E+01
  49   49   49     Nb   41  --   1.41417977E+02  4.10116312E+01  5.38714681E+00  1.21799759E+01
  50   50   50     Nb   41  --   1.38331139E+02  3.87031075E+01  5.43470959E+00  1.21514120E+01
  51   51   51     Nb   41  --   1.33846788E+02  3.85731308E+01  5.48172855E+00  1.21853938E+01
  52   52   52     Nb   41  --   1.41991631E+02  4.02995402E+01  5.37643190E+00  1.21796052E+01
  53   53   53     Nb   41  --   1.38055855E+02  3.90000053E+01  5.44633682E+00  1.21541924E+01
  54   54   54     Nb   41  --   1.34898497E+02  3.94391445E+01  5.46559653E+00  1.21812901E+01
  55   55   55     Nb   41  --   1.41578698E+02  3.87018012E+01  5.37083303E+00  1.21824645E+01
  56   56   56     Nb   41  --   1.38181179E+02  3.85661877E+01  5.43854118E+00  1.21491495E+01
  57   57   57     Tl   81  --   1.99096965E+02  7.56269680E+01  1.00800827E+00  1.45868393E+01
  58   58   58     Tl   81  --   1.99292838E+02  8.05400321E+01  9.85366396E-01  1.45819352E+01
  59   59   59     Tl   81  --   2.03538834E+02  7.80431583E+01  1.00640181E+00  1.45797404E+01
  60   60   60     Tl   81  --   1.99887243E+02  7.57270522E+01  9.96820604E-01  1.45826577E+01
------------------------------------------------------------------------------------------------
  Sum                            5.91446527E+03  1.30708643E+03 -4.65422145E-10  5.03999999E+02
```

critic2 took 28.1 s, reading the grids included, with 16 threads (AMD EPYC).

| Element | Valence | Mean N | Hirshfeld charge (e) | Bader charge (e) |
| --- | --- | --- | --- | --- |
| Rb | 9 | 8.694 | +0.306 | +0.850 |
| K | 9 | 8.751 | +0.250 | +0.836 |
| Nb | 13 | 12.171 | +0.829 | +2.789 |
| Tl | 15 | 14.583 | +0.417 | +0.751 |
| O | 6 | 6.384 | -0.384 | -1.201 |

The nominal charges are oxidation states that were assumed with the composition, and not calculated, so they need not be this structure's. Against them the mean Bader charges are Rb +0.85 for +1 (85%), K +0.84 for +1 (84%), Nb +2.79 for +5 (56%), Tl +0.75 for +1 (75%) and O -1.20 for -2 (60%).

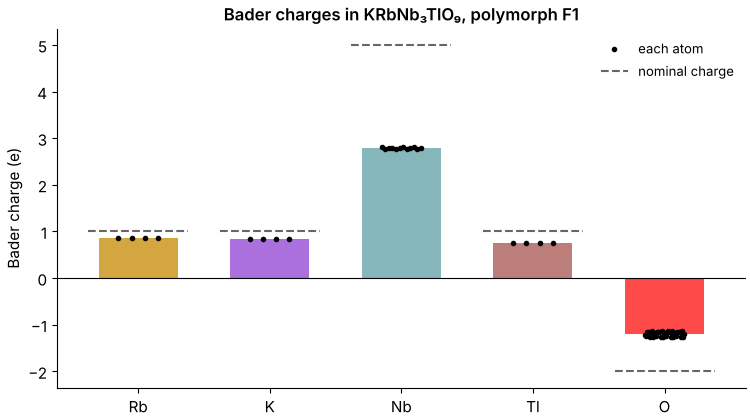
Ordering F1-2 (P1). The Bader charge of each atom (dots) and each element's mean (bars), with the assumed nominal charges (dashed).

Neighbours are pairs with no third atom in the sphere that they span, and within 1.2 times either atom's nearest distance, with each distance scaled by the two covalent radii. A contact with under a fifth of the density of the densest one between the same elements is left out, as is one whose line dips twice. Along each pair's straight line the density of all electrons was interpolated, and its least value found. That lies close to the bond critical point of an unbent bond. It is low where closed shells touch, and higher where electrons are shared. Its place divides the distance into two radii.

| Pair | Distance (Å) | In the cell | Least density (e/Å³) | First radius (Å) | Second radius (Å) |
| --- | --- | --- | --- | --- | --- |
| Nb12–O34 | 1.808 | 1 | 1.334 | 0.96 | 0.85 |
| Nb3–O7 | 1.810 | 1 | 1.328 | 0.96 | 0.85 |
| Nb6–O16 | 1.810 | 1 | 1.328 | 0.96 | 0.85 |
| Nb9–O25 | 1.810 | 1 | 1.328 | 0.96 | 0.85 |
| Nb11–O32 | 1.813 | 1 | 1.351 | 0.96 | 0.85 |
| Nb5–O31 | 1.815 | 1 | 1.310 | 0.96 | 0.85 |
| Nb8–O4 | 1.817 | 1 | 1.303 | 0.96 | 0.85 |
| Nb2–O5 | 1.820 | 1 | 1.328 | 0.96 | 0.86 |
| Nb2–O22 | 1.820 | 1 | 1.295 | 0.96 | 0.86 |
| Nb11–O13 | 1.822 | 1 | 1.288 | 0.97 | 0.86 |
| Nb8–O23 | 1.823 | 1 | 1.320 | 0.97 | 0.86 |
| Nb5–O14 | 1.827 | 1 | 1.304 | 0.97 | 0.86 |
| Nb4–O12 | 1.831 | 1 | 1.295 | 0.97 | 0.86 |
| Nb1–O3 | 1.832 | 1 | 1.290 | 0.97 | 0.86 |
| Nb10–O30 | 1.841 | 1 | 1.261 | 0.98 | 0.87 |
| Nb7–O21 | 1.843 | 1 | 1.257 | 0.98 | 0.87 |
| Nb9–O27 | 1.849 | 1 | 1.204 | 0.98 | 0.87 |
| Nb6–O18 | 1.850 | 1 | 1.204 | 0.98 | 0.87 |
| Nb3–O9 | 1.852 | 1 | 1.197 | 0.98 | 0.87 |
| Nb12–O36 | 1.856 | 1 | 1.182 | 0.98 | 0.87 |
| Nb10–O10 | 1.886 | 1 | 1.091 | 1.00 | 0.89 |
| Nb7–O1 | 1.888 | 1 | 1.086 | 1.00 | 0.89 |
| Nb1–O19 | 1.893 | 1 | 1.073 | 1.00 | 0.89 |
| Nb4–O28 | 1.894 | 1 | 1.070 | 1.00 | 0.89 |
| Nb10–O29 | 1.975 | 1 | 0.869 | 1.03 | 0.95 |
| Nb1–O2 | 1.977 | 1 | 0.865 | 1.03 | 0.95 |
| Nb7–O20 | 1.981 | 1 | 0.856 | 1.03 | 0.95 |
| Nb4–O2 | 1.984 | 1 | 0.850 | 1.03 | 0.95 |
| Nb7–O11 | 1.987 | 1 | 0.843 | 1.03 | 0.95 |
| Nb4–O11 | 1.991 | 1 | 0.836 | 1.04 | 0.96 |
| Nb10–O20 | 1.992 | 1 | 0.833 | 1.04 | 0.96 |
| Nb1–O29 | 1.997 | 1 | 0.823 | 1.04 | 0.96 |
| Nb6–O8 | 2.011 | 1 | 0.796 | 1.05 | 0.97 |
| Nb3–O8 | 2.014 | 1 | 0.791 | 1.05 | 0.97 |
| Nb12–O35 | 2.015 | 1 | 0.788 | 1.05 | 0.97 |
| Nb9–O26 | 2.019 | 1 | 0.780 | 1.05 | 0.97 |
| Nb12–O26 | 2.019 | 1 | 0.782 | 1.05 | 0.97 |
| Nb3–O35 | 2.020 | 1 | 0.779 | 1.05 | 0.97 |
| Nb9–O17 | 2.021 | 1 | 0.778 | 1.05 | 0.97 |
| Nb6–O17 | 2.023 | 1 | 0.773 | 1.05 | 0.97 |
| Nb5–O15 | 2.024 | 1 | 0.772 | 1.05 | 0.97 |
| Nb2–O6 | 2.028 | 1 | 0.764 | 1.05 | 0.97 |
| Nb8–O24 | 2.028 | 1 | 0.765 | 1.05 | 0.97 |
| Nb11–O6 | 2.028 | 1 | 0.764 | 1.05 | 0.97 |
| Nb8–O33 | 2.030 | 1 | 0.760 | 1.06 | 0.97 |
| Nb5–O24 | 2.032 | 1 | 0.757 | 1.06 | 0.98 |
| Nb2–O15 | 2.035 | 1 | 0.752 | 1.06 | 0.98 |
| Nb11–O33 | 2.037 | 1 | 0.747 | 1.06 | 0.98 |
| Nb1–O1 | 2.162 | 1 | 0.548 | 1.12 | 1.04 |
| Nb4–O10 | 2.164 | 1 | 0.545 | 1.13 | 1.04 |
| Nb7–O19 | 2.175 | 1 | 0.531 | 1.13 | 1.04 |
| Nb10–O28 | 2.175 | 1 | 0.531 | 1.13 | 1.04 |
| Nb9–O24 | 2.193 | 1 | 0.521 | 1.14 | 1.05 |
| Nb12–O33 | 2.194 | 1 | 0.520 | 1.14 | 1.05 |
| Nb3–O6 | 2.204 | 1 | 0.507 | 1.15 | 1.06 |
| Nb6–O15 | 2.204 | 1 | 0.507 | 1.15 | 1.06 |
| Nb5–O17 | 2.245 | 1 | 0.460 | 1.17 | 1.08 |
| Nb8–O26 | 2.254 | 1 | 0.450 | 1.17 | 1.08 |
| Nb11–O35 | 2.261 | 1 | 0.442 | 1.18 | 1.09 |
| Nb2–O8 | 2.279 | 1 | 0.423 | 1.19 | 1.09 |
| Rb4–O32 | 2.786 | 1 | 0.133 | 1.48 | 1.31 |
| Rb2–O32 | 2.805 | 1 | 0.128 | 1.49 | 1.32 |
| Rb1–O3 | 2.808 | 1 | 0.129 | 1.49 | 1.32 |
| Rb3–O5 | 2.817 | 1 | 0.126 | 1.49 | 1.32 |
| Rb1–O12 | 2.819 | 1 | 0.125 | 1.49 | 1.32 |
| Rb4–O23 | 2.821 | 1 | 0.124 | 1.50 | 1.33 |
| Rb3–O14 | 2.832 | 1 | 0.121 | 1.50 | 1.33 |
| Rb2–O5 | 2.833 | 1 | 0.122 | 1.50 | 1.33 |
| Rb3–O32 | 2.888 | 1 | 0.111 | 1.53 | 1.36 |
| Rb1–O30 | 2.889 | 1 | 0.111 | 1.53 | 1.36 |
| Rb1–O21 | 2.893 | 1 | 0.109 | 1.53 | 1.36 |
| Rb2–O14 | 2.907 | 1 | 0.107 | 1.54 | 1.37 |
| Rb4–O5 | 2.908 | 1 | 0.108 | 1.54 | 1.37 |
| Rb3–O12 | 2.922 | 1 | 0.099 | 1.55 | 1.37 |
| Rb2–O3 | 2.924 | 1 | 0.099 | 1.55 | 1.37 |
| Rb2–O23 | 2.928 | 1 | 0.103 | 1.55 | 1.38 |
| Rb3–O23 | 2.961 | 1 | 0.096 | 1.54 | 1.42 |
| K2–O20 | 2.695 | 1 | 0.125 | 1.37 | 1.32 |
| K1–O11 | 2.697 | 1 | 0.124 | 1.38 | 1.32 |
| K3–O29 | 2.697 | 1 | 0.124 | 1.38 | 1.32 |
| K4–O2 | 2.702 | 1 | 0.122 | 1.38 | 1.32 |
| K3–O9 | 2.754 | 1 | 0.111 | 1.40 | 1.35 |
| K4–O27 | 2.760 | 1 | 0.109 | 1.41 | 1.35 |
| K3–O18 | 2.761 | 1 | 0.109 | 1.41 | 1.35 |
| K2–O9 | 2.763 | 1 | 0.108 | 1.41 | 1.35 |
| K1–O19 | 2.764 | 1 | 0.109 | 1.41 | 1.35 |
| K1–O36 | 2.764 | 1 | 0.108 | 1.41 | 1.35 |
| K4–O18 | 2.764 | 1 | 0.108 | 1.41 | 1.35 |
| K1–O10 | 2.765 | 1 | 0.109 | 1.41 | 1.35 |
| K1–O27 | 2.766 | 1 | 0.108 | 1.41 | 1.36 |
| K2–O36 | 2.769 | 1 | 0.107 | 1.41 | 1.36 |
| K3–O1 | 2.769 | 1 | 0.108 | 1.41 | 1.36 |
| K4–O10 | 2.769 | 1 | 0.107 | 1.41 | 1.36 |
| K2–O19 | 2.772 | 1 | 0.107 | 1.41 | 1.36 |
| K4–O1 | 2.776 | 1 | 0.106 | 1.42 | 1.36 |
| K2–O28 | 2.777 | 1 | 0.106 | 1.42 | 1.36 |
| K3–O28 | 2.780 | 1 | 0.105 | 1.42 | 1.36 |
| K4–O7 | 2.817 | 1 | 0.100 | 1.44 | 1.38 |
| K1–O7 | 2.820 | 1 | 0.099 | 1.44 | 1.38 |
| K2–O25 | 2.824 | 1 | 0.099 | 1.44 | 1.38 |
| K3–O25 | 2.824 | 1 | 0.098 | 1.44 | 1.38 |
| K1–O16 | 2.825 | 1 | 0.098 | 1.44 | 1.38 |
| K2–O16 | 2.826 | 1 | 0.098 | 1.44 | 1.38 |
| K4–O34 | 2.828 | 1 | 0.097 | 1.44 | 1.39 |
| K3–O34 | 2.831 | 1 | 0.097 | 1.44 | 1.39 |
| K4–O20 | 2.846 | 1 | 0.093 | 1.42 | 1.42 |
| K2–O2 | 2.847 | 1 | 0.093 | 1.42 | 1.42 |
| K3–O11 | 2.851 | 1 | 0.092 | 1.43 | 1.43 |
| K1–O29 | 2.858 | 1 | 0.091 | 1.43 | 1.43 |
| K2–O27 | 2.884 | 1 | 0.088 | 1.44 | 1.44 |
| K3–O27 | 2.885 | 1 | 0.088 | 1.44 | 1.44 |
| K1–O18 | 2.892 | 1 | 0.087 | 1.45 | 1.45 |
| K1–O9 | 2.893 | 1 | 0.087 | 1.45 | 1.45 |
| K3–O36 | 2.895 | 1 | 0.086 | 1.45 | 1.45 |
| K4–O9 | 2.898 | 1 | 0.086 | 1.45 | 1.45 |
| K4–O36 | 2.899 | 1 | 0.086 | 1.45 | 1.45 |
| K2–O18 | 2.900 | 1 | 0.085 | 1.45 | 1.45 |
| K4–O17 | 2.996 | 1 | 0.068 | 1.50 | 1.50 |
| K1–O26 | 3.003 | 1 | 0.067 | 1.50 | 1.50 |
| K2–O35 | 3.005 | 1 | 0.067 | 1.50 | 1.50 |
| K3–O8 | 3.008 | 1 | 0.066 | 1.50 | 1.50 |
| K2–O17 | 3.210 | 1 | 0.050 | 1.57 | 1.64 |
| K3–O26 | 3.212 | 1 | 0.050 | 1.57 | 1.64 |
| K4–O35 | 3.212 | 1 | 0.050 | 1.57 | 1.64 |
| K1–O8 | 3.217 | 1 | 0.050 | 1.58 | 1.64 |
| Rb3–Tl4 | 3.764 | 1 | 0.038 | 1.81 | 1.96 |
| Rb1–Tl3 | 3.783 | 1 | 0.037 | 1.82 | 1.97 |
| Rb2–Tl2 | 3.803 | 1 | 0.036 | 1.83 | 1.98 |
| Rb2–Tl1 | 3.816 | 1 | 0.035 | 1.83 | 1.98 |
| Rb4–Tl1 | 3.840 | 1 | 0.035 | 1.80 | 2.04 |
| Rb3–Tl2 | 3.841 | 1 | 0.034 | 1.84 | 2.00 |
| Rb3–Tl3 | 3.872 | 1 | 0.031 | 1.86 | 2.01 |
| Rb4–Tl4 | 3.888 | 1 | 0.031 | 1.87 | 2.02 |
| Rb3–Tl1 | 3.889 | 1 | 0.031 | 1.87 | 2.02 |
| Rb2–Tl4 | 3.910 | 1 | 0.030 | 1.88 | 2.03 |
| Rb4–Tl2 | 3.928 | 1 | 0.029 | 1.89 | 2.04 |
| Rb1–Tl2 | 3.957 | 1 | 0.030 | 1.90 | 2.06 |
| Rb1–Rb4 | 3.732 | 1 | 0.027 | 1.87 | 1.87 |
| Rb1–Rb2 | 3.839 | 1 | 0.022 | 1.92 | 1.92 |
| Rb2–Rb4 | 3.918 | 1 | 0.021 | 1.96 | 1.96 |
| Rb1–Rb3 | 3.925 | 1 | 0.021 | 1.96 | 1.96 |
| Rb2–Rb3 | 3.972 | 1 | 0.020 | 1.99 | 1.99 |

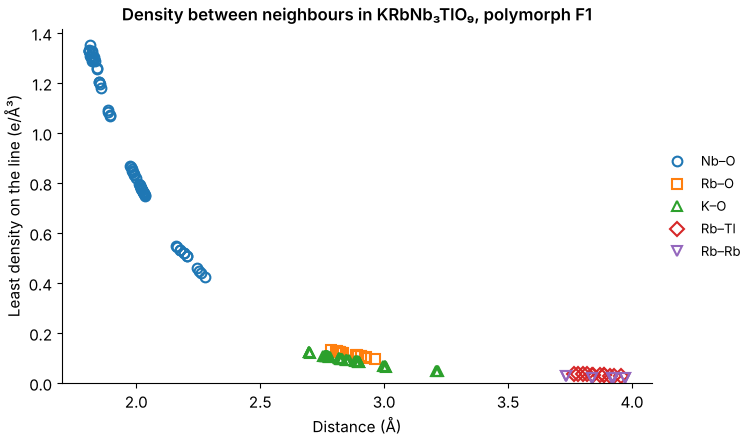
Ordering F1-2 (P1). The least electron density on the straight line between each pair of neighbours, against their distance.

This is the density in e/Å³ along the densest contact of each pair of elements, against the share of the way from the first atom to the second.

| Share | Nb–O, 1.81 Å | Rb–O, 2.79 Å | K–O, 2.69 Å | Rb–Tl, 3.76 Å | Rb–Rb, 3.73 Å |
| --- | --- | --- | --- | --- | --- |
| 0.15 | 63.1 | 10.7 | 4.87 | 3.35 | 3.43 |
| 0.20 | 16.3 | 3.46 | 3.44 | 1.69 | 1.74 |
| 0.25 | 7.5 | 2.04 | 2.12 | 0.806 | 0.839 |
| 0.30 | 5.09 | 1.22 | 1.13 | 0.349 | 0.369 |
| 0.35 | 3.51 | 0.679 | 0.573 | 0.149 | 0.157 |
| 0.40 | 2.38 | 0.368 | 0.291 | 0.068 | 0.0688 |
| 0.45 | 1.71 | 0.209 | 0.166 | 0.0412 | 0.0351 |
| 0.50 | 1.4 | 0.142 | 0.126 | 0.0402 | 0.0266 |
| 0.55 | 1.37 | 0.139 | 0.143 | 0.0588 | 0.035 |
| 0.60 | 1.61 | 0.193 | 0.218 | 0.105 | 0.0687 |
| 0.65 | 2.09 | 0.325 | 0.376 | 0.205 | 0.157 |
| 0.70 | 2.86 | 0.598 | 0.69 | 0.434 | 0.369 |
| 0.75 | 3.99 | 1.16 | 1.32 | 1.03 | 0.839 |
| 0.80 | 5.46 | 2.25 | 2.49 | 2.88 | 1.74 |
| 0.85 | 7.34 | 4.17 | 4.49 | 9.18 | 3.43 |

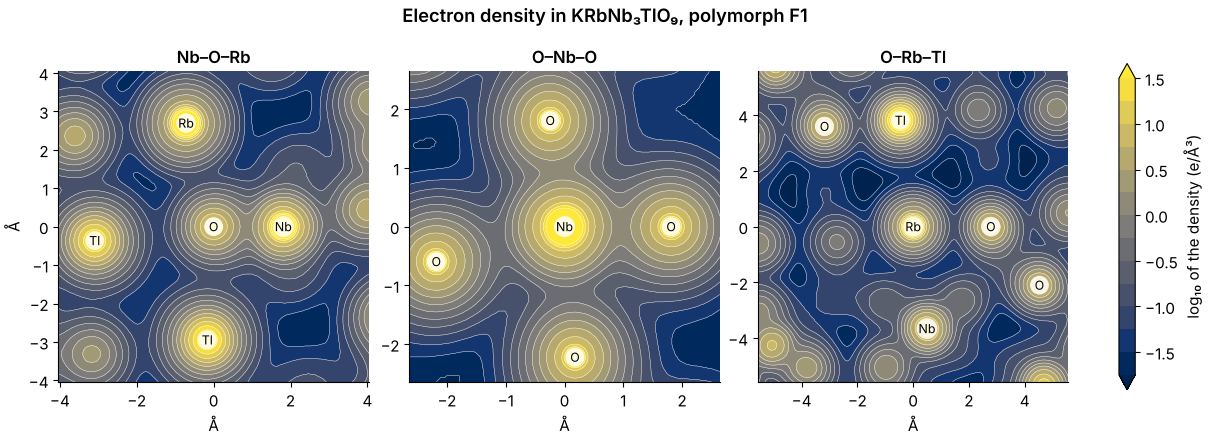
Ordering F1-2 (P1). The density of all electrons in planes through Nb–O–Rb, O–Nb–O and O–Rb–Tl, with contours a quarter of a decade apart. Atoms within 0.35 Å of a plane are labelled.

The electron localisation function, ELF, is near 1 where electrons pair, 0.5 in a uniform gas, and near 0 between closed shells. It was found from the smooth valence orbitals on a grid of 50×54×90 points, so it is only qualitative near a nucleus, and means nothing inside the cores. These are its values along the same lines.

| Share | Nb–O | Rb–O | K–O | Rb–Tl | Rb–Rb |
| --- | --- | --- | --- | --- | --- |
| 0.25 | 0.81 | 0.89 | 0.87 | 0.87 | 0.87 |
| 0.30 | 0.80 | 0.88 | 0.85 | 0.76 | 0.78 |
| 0.35 | 0.73 | 0.82 | 0.72 | 0.46 | 0.56 |
| 0.40 | 0.59 | 0.59 | 0.37 | 0.10 | 0.18 |
| 0.45 | 0.41 | 0.23 | 0.09 | 0.02 | 0.02 |
| 0.50 | 0.33 | 0.05 | 0.04 | 0.03 | 0.01 |
| 0.55 | 0.40 | 0.05 | 0.08 | 0.13 | 0.02 |
| 0.60 | 0.57 | 0.23 | 0.34 | 0.35 | 0.17 |
| 0.65 | 0.74 | 0.54 | 0.64 | 0.42 | 0.56 |
| 0.70 | 0.80 | 0.75 | 0.78 | 0.45 | 0.79 |
| 0.75 | 0.78 | 0.82 | 0.84 | 0.42 | 0.88 |

| Pair | Mean ELF where the density is least |
| --- | --- |
| Nb–O | 0.26 |
| Rb–O | 0.04 |
| K–O | 0.03 |
| Rb–Tl | 0.02 |
| Rb–Rb | 0.01 |

Its maxima above 0.6 that lie over 0.45 Å from every nucleus mark bonding pairs, lone pairs, or the closed outer shell of an anion or a cation. One this close to a heavy atom can lie inside its core. In a void with almost no density the function is unreliable. Those over 0.5 Å beyond the nearest atom's covalent radius aren't listed. This is the highest beside each site.

| Nearest site | ELF | Fractional position | Distance (Å) | Next nearest | Its distance (Å) |
| --- | --- | --- | --- | --- | --- |
| Rb2 | 0.90 | 0.820 0.722 0.533 | 0.75 | O32 | 2.50 |
| Rb3 | 0.90 | 0.560 0.241 0.533 | 0.76 | O14 | 2.55 |
| Rb1 | 0.90 | 0.900 0.130 0.244 | 0.79 | O10 | 2.53 |
| Rb4 | 0.90 | 0.060 0.241 0.533 | 0.73 | O32 | 2.52 |
| Nb2 | 0.88 | 0.940 0.907 0.689 | 0.55 | O22 | 1.75 |
| Nb6 | 0.88 | 0.720 0.093 0.800 | 0.57 | O15 | 1.69 |
| Nb4 | 0.88 | 0.500 0.444 0.100 | 0.55 | O27 | 1.74 |
| Nb12 | 0.88 | 0.220 0.093 0.800 | 0.57 | O33 | 1.69 |
| Nb3 | 0.88 | 0.960 0.611 0.800 | 0.58 | O6 | 1.69 |
| Nb5 | 0.88 | 0.600 0.426 0.656 | 0.58 | O13 | 1.65 |
| Nb9 | 0.88 | 0.460 0.611 0.800 | 0.58 | O24 | 1.68 |
| Nb11 | 0.88 | 0.200 0.407 0.689 | 0.55 | O13 | 1.68 |
| Nb10 | 0.88 | 0.000 0.444 0.100 | 0.54 | O9 | 1.74 |
| Nb8 | 0.88 | 0.440 0.907 0.689 | 0.52 | O4 | 1.76 |
| Nb1 | 0.88 | 0.740 0.963 0.100 | 0.55 | O18 | 1.75 |
| K4 | 0.88 | 0.800 0.259 0.978 | 0.67 | O18 | 2.34 |
| K2 | 0.88 | 0.300 0.259 0.978 | 0.68 | O36 | 2.33 |
| K3 | 0.88 | 0.060 0.759 0.967 | 0.66 | O9 | 2.33 |
| K1 | 0.88 | 0.560 0.759 0.967 | 0.66 | O27 | 2.34 |
| Nb7 | 0.87 | 0.240 0.944 0.100 | 0.53 | O1 | 1.75 |
| O5 | 0.87 | 0.860 0.019 0.478 | 0.59 | Nb2 | 2.40 |
| O3 | 0.87 | 0.800 0.852 0.311 | 0.56 | Nb1 | 2.38 |
| O32 | 0.87 | 0.120 0.500 0.478 | 0.62 | Nb11 | 2.42 |
| O12 | 0.87 | 0.560 0.333 0.311 | 0.55 | Nb4 | 2.37 |
| O21 | 0.87 | 0.300 0.852 0.311 | 0.58 | Nb7 | 2.42 |
| O23 | 0.87 | 0.360 0.019 0.478 | 0.62 | Nb8 | 2.43 |
| O30 | 0.87 | 0.040 0.315 0.311 | 0.58 | Nb10 | 2.38 |
| O14 | 0.87 | 0.620 0.519 0.478 | 0.60 | Nb5 | 2.43 |
| O22 | 0.87 | 0.220 0.926 0.656 | 0.61 | Nb8 | 1.63 |
| O4 | 0.86 | 0.720 0.926 0.656 | 0.60 | Nb2 | 1.62 |
| O34 | 0.86 | 0.940 0.074 0.833 | 0.62 | Nb6 | 1.63 |
| O16 | 0.86 | 0.440 0.074 0.833 | 0.62 | Nb12 | 1.63 |
| O13 | 0.86 | 0.460 0.426 0.667 | 0.56 | Nb5 | 1.71 |
| O25 | 0.86 | 0.180 0.593 0.833 | 0.62 | Nb3 | 1.63 |
| O7 | 0.86 | 0.680 0.593 0.833 | 0.62 | Nb9 | 1.63 |
| O31 | 0.86 | 0.960 0.426 0.667 | 0.56 | Nb11 | 1.70 |
| O27 | 0.86 | 0.560 0.481 0.011 | 0.58 | Nb4 | 1.81 |
| O18 | 0.86 | 0.800 0.000 0.011 | 0.57 | Nb1 | 1.80 |
| O9 | 0.86 | 0.060 0.500 0.011 | 0.61 | Nb10 | 1.82 |
| O36 | 0.86 | 0.300 0.000 0.011 | 0.57 | Nb7 | 1.77 |
| O19 | 0.85 | 0.460 0.944 0.111 | 0.58 | Nb7 | 1.66 |
| O28 | 0.85 | 0.220 0.426 0.111 | 0.60 | Nb10 | 1.68 |
| O1 | 0.85 | 0.960 0.944 0.111 | 0.58 | Nb1 | 1.66 |
| O10 | 0.85 | 0.720 0.426 0.111 | 0.59 | Nb4 | 1.67 |
| O6 | 0.85 | 0.940 0.667 0.678 | 0.60 | Nb2 | 2.15 |
| O33 | 0.85 | 0.200 0.167 0.667 | 0.59 | Nb8 | 2.13 |
| O15 | 0.85 | 0.700 0.167 0.667 | 0.58 | Nb2 | 2.13 |
| O26 | 0.85 | 0.460 0.833 0.833 | 0.62 | Nb9 | 2.13 |
| O8 | 0.85 | 0.960 0.833 0.833 | 0.62 | Nb6 | 2.13 |
| O17 | 0.85 | 0.720 0.315 0.822 | 0.59 | Nb6 | 1.97 |
| O35 | 0.85 | 0.220 0.315 0.822 | 0.60 | Nb12 | 1.96 |
| O24 | 0.85 | 0.440 0.667 0.678 | 0.62 | Nb8 | 2.14 |
| O20 | 0.84 | 0.200 0.204 0.089 | 0.60 | K2 | 2.10 |
| O29 | 0.84 | 0.940 0.722 0.089 | 0.62 | Nb1 | 2.03 |
| O11 | 0.84 | 0.440 0.722 0.089 | 0.62 | Nb7 | 2.01 |
| O2 | 0.84 | 0.680 0.241 0.100 | 0.60 | Nb4 | 1.80 |

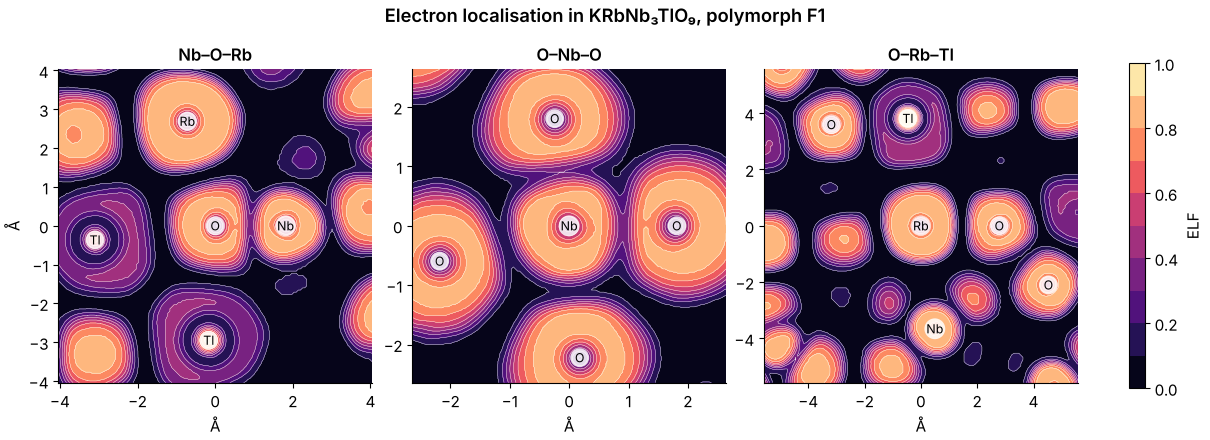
Ordering F1-2 (P1). The electron localisation function of the valence electrons in planes through Nb–O–Rb, O–Nb–O and O–Rb–Tl. Atoms within 0.35 Å of a plane are labelled, and values inside their cores mean nothing. Any specks or ragged edges where the density is low are numerical noise.

VASP averages an electron's electrostatic energy in the smooth density over a small sphere round each nucleus. Between atoms of one element, a lower energy tends to bind the core electrons more tightly. It isn't a core level, which also feels exchange and correlation, and the true shape of the atom's own shells inside its sphere. So calculated core levels can split by more or less. These are VASP's values in eV, with the atoms in order of atomic number.

```
 average (electrostatic) potential at core
       1-118.8870       2-118.8770       3-118.8519       4-118.8211       5-118.7925
       6-119.3590       7-118.9430       8-119.3521       9-118.9708      10-118.8588
      11-118.8763      12-118.8436      13-118.8189      14-118.8418      15-119.3584
      16-118.9452      17-119.3654      18-118.9703      19-118.8730      20-118.8636
      21-118.8776      22-118.8112      23-118.8289      24-119.3734      25-118.9449
      26-119.3684      27-118.9666      28-118.8561      29-118.8867      30-118.8556
      31-118.8296      32-118.7950      33-119.3587      34-118.9626      35-119.3596
      36-119.0015      37 -80.1091      38 -80.1119      39 -80.1142      40 -80.1221
      41 -55.6429      42 -55.6299      43 -55.6625      44 -55.6818      45-111.1426
      46-111.0682      47-111.2521      48-111.1323      49-111.0781      50-111.2480
      51-111.1544      52-111.0703      53-111.2450      54-111.1466      55-111.0436
      56-111.2776      57 -53.6290      58 -53.6483      59 -53.6722      60 -53.6461
```

| Site | Energy at the core (eV) | Below the element's mean (eV) | Madelung potential of the Bader charges (V) | Of the nominal charges (V) |
| --- | --- | --- | --- | --- |
| K1 | -80.109 | -0.01 | -9.28 | -10.56 |
| K2 | -80.112 | 0.00 | -9.28 | -10.56 |
| K3 | -80.114 | 0.00 | -9.28 | -10.56 |
| K4 | -80.122 | +0.01 | -9.23 | -10.52 |
| Rb1 | -55.643 | -0.01 | -7.92 | -14.98 |
| Rb2 | -55.630 | -0.02 | -7.57 | -13.22 |
| Rb3 | -55.663 | +0.01 | -7.53 | -13.18 |
| Rb4 | -55.682 | +0.03 | -7.56 | -13.23 |
| Nb1 | -111.143 | -0.01 | -30.28 | -53.61 |
| Nb2 | -111.068 | -0.09 | -28.91 | -48.24 |
| Nb3 | -111.252 | +0.10 | -29.28 | -46.68 |
| Nb4 | -111.132 | -0.02 | -30.27 | -53.62 |
| Nb5 | -111.078 | -0.08 | -28.98 | -48.24 |
| Nb6 | -111.248 | +0.09 | -29.26 | -46.67 |
| Nb7 | -111.154 | 0.00 | -30.35 | -53.63 |
| Nb8 | -111.070 | -0.08 | -28.94 | -48.23 |
| Nb9 | -111.245 | +0.09 | -29.28 | -46.68 |
| Nb10 | -111.147 | -0.01 | -30.32 | -53.64 |
| Nb11 | -111.044 | -0.11 | -28.87 | -48.17 |
| Nb12 | -111.278 | +0.12 | -29.29 | -46.65 |
| Tl1 | -53.629 | -0.02 | -7.54 | -15.00 |
| Tl2 | -53.648 | 0.00 | -7.51 | -15.00 |
| Tl3 | -53.672 | +0.02 | -7.16 | -13.18 |
| Tl4 | -53.646 | 0.00 | -7.47 | -14.86 |
| O1 | -118.887 | -0.10 | +14.24 | +23.36 |
| O2 | -118.877 | -0.11 | +14.67 | +24.03 |
| O3 | -118.852 | -0.14 | +13.09 | +18.65 |
| O4 | -118.821 | -0.17 | +14.03 | +27.73 |
| O5 | -118.793 | -0.19 | +13.88 | +21.31 |
| O6 | -119.359 | +0.37 | +16.55 | +31.63 |
| O7 | -118.943 | -0.04 | +13.91 | +29.30 |
| O8 | -119.352 | +0.36 | +16.42 | +32.42 |
| O9 | -118.971 | -0.02 | +14.33 | +26.56 |
| O10 | -118.859 | -0.13 | +14.20 | +23.31 |
| O11 | -118.876 | -0.11 | +14.48 | +23.80 |
| O12 | -118.844 | -0.14 | +13.07 | +18.64 |
| O13 | -118.819 | -0.17 | +13.89 | +27.63 |
| O14 | -118.842 | -0.15 | +13.65 | +21.20 |
| O15 | -119.358 | +0.37 | +16.56 | +31.53 |
| O16 | -118.945 | -0.04 | +13.92 | +29.33 |
| O17 | -119.365 | +0.38 | +16.48 | +32.50 |
| O18 | -118.970 | -0.02 | +14.32 | +26.56 |
| O19 | -118.873 | -0.11 | +14.06 | +23.16 |
| O20 | -118.864 | -0.12 | +14.54 | +23.81 |
| O21 | -118.878 | -0.11 | +12.85 | +18.45 |
| O22 | -118.811 | -0.18 | +13.83 | +27.54 |
| O23 | -118.829 | -0.16 | +13.62 | +21.20 |
| O24 | -119.373 | +0.39 | +16.48 | +31.55 |
| O25 | -118.945 | -0.04 | +13.88 | +29.29 |
| O26 | -119.368 | +0.38 | +16.47 | +32.49 |
| O27 | -118.967 | -0.02 | +14.31 | +26.53 |
| O28 | -118.856 | -0.13 | +14.05 | +23.13 |
| O29 | -118.887 | -0.10 | +14.50 | +23.87 |
| O30 | -118.856 | -0.13 | +13.02 | +18.46 |
| O31 | -118.830 | -0.16 | +14.01 | +27.72 |
| O32 | -118.795 | -0.19 | +13.76 | +21.48 |
| O33 | -119.359 | +0.37 | +16.59 | +31.56 |
| O34 | -118.963 | -0.02 | +13.89 | +29.29 |
| O35 | -119.360 | +0.37 | +16.47 | +32.49 |
| O36 | -119.001 | +0.01 | +14.46 | +26.75 |

The Madelung potentials are Ewald sums over point charges at the other nuclei. A higher one binds electrons more tightly, but it leaves out the atom's own charge and the shapes of its neighbours, so it need not follow small shifts. Their energy, E = ½ Σ qV, is -14.13 eV per atom with the Bader charges and -41.68 with the nominal ones.

### Means over the orderings

The weights are scaled to add to one: 0.589 and 0.411. The spread is the weighted standard deviation.

| Element | Bader charge (e) | Spread between orderings (e) | Volume (Å³) |
| --- | --- | --- | --- |
| Rb | +0.850 | 0.000 | 23.92 |
| K | +0.836 | 0.000 | 15.88 |
| Nb | +2.790 | 0.000 | 9.41 |
| Tl | +0.752 | 0.000 | 27.28 |
| O | -1.201 | 0.000 | 13.74 |

| Pair | Distance (Å) | Least density (e/Å³) | Orderings that have it |
| --- | --- | --- | --- |
| Nb–O | 1.982 | 0.919 | F1-7 (P1) and F1-2 (P1) |
| Rb–O | 2.862 | 0.116 | F1-7 (P1) and F1-2 (P1) |
| K–O | 2.856 | 0.094 | F1-7 (P1) and F1-2 (P1) |
| Rb–Tl | 3.873 | 0.032 | F1-7 (P1) and F1-2 (P1) |
| Rb–Rb | 3.867 | 0.023 | F1-7 (P1) and F1-2 (P1) |

## Thermal expansion and heat capacity of polymorph F1

The phonons here are calculated in the learned interatomic potential that was used for the structure search.

A harmonic crystal doesn't expand. A real one does because its frequencies change with strain, so that straining it can lower the phonons' free energy at the cost of some elastic energy. Two routes are taken. The first expands to first order about the static structure, which gives every direction. The second finds the least of the free energy over several volumes, which also gives the bulk modulus against temperature, but it keeps the static shape of the cell at each volume. Neither includes the change of frequency that the phonons' own amplitudes bring.

Polymorph F1 is an ensemble of orderings. The values are for ordering F1-7 (P1, 60 atoms), ordering F1-2 (P1, 60 atoms), ordering F1-1 (Pm, 15 atoms) and ordering F1-20 (Pm, 15 atoms), which stand for 51%, 36%, 8% and 5% of its weight at 300 K, each for itself and for any uncalculated orderings that are assigned to it. Its values are their averages with those weights, scaled to add up to one, at every temperature, and a spread is their weighted standard deviation. Each is a periodic ordering, so disorder within a crystal isn't included.

### Ordering F1-7

The ordering (P1, 60 atoms) was taken from DFT and relaxed again in the learned potential, since phonons need a structure at rest in the forces that are used. Its volume went from 14.596 to 14.539 Å³ per atom, a change of −0.4%, and the furthest that an atom moved within the cell was 0.036 Å. The conventional cell is then a = 8.112, b = 8.843 and c = 14.315 Å, with α = 73.1°, β = 84.4° and γ = 62.7°.

The force constants come from moving each of the 60 atoms of the primitive cell by ±0.02 Å along three axes, in a supercell of 2760 atoms whose shortest repeat is 36.1 Å. On a mesh of 8×8×4 wave vectors, which avoids Γ, the frequencies reach 28.51 THz and average 9.78 THz. The lowest is 0.16 THz, so none on this mesh is imaginary.

The softest interpolated modes were calculated again in supercells that hold their wave vectors, which are given in the conventional cell's reciprocal axes.

| q | Atoms in the supercell | Lowest mode as interpolated (THz) | Calculated directly (THz) |
| --- | --- | --- | --- |
| (0, 0, 1/5) | 300 | 0.36i | 0.23 |
| (0, 0, 1/4) | 240 | 0.36i | 0.28 |

The mesh's modes are spread as follows, per atom of the crystal. Each mode is divided among the elements by their shares of its kinetic energy.

| Frequency (THz) | All | O | K | Rb | Nb | Tl |
| --- | --- | --- | --- | --- | --- | --- |
| 0.00 to 0.95 | 0.0085 | 0.0013 | 0.0004 | 0.0008 | 0.0025 | 0.0035 |
| 0.95 to 1.90 | 0.2103 | 0.0065 | 0.0012 | 0.0095 | 0.0116 | 0.1815 |
| 1.90 to 2.85 | 0.1837 | 0.0188 | 0.0034 | 0.1241 | 0.0295 | 0.0079 |
| 2.85 to 3.80 | 0.1529 | 0.0390 | 0.0120 | 0.0418 | 0.0569 | 0.0031 |
| 3.80 to 4.75 | 0.2336 | 0.0796 | 0.0428 | 0.0148 | 0.0945 | 0.0019 |
| 4.75 to 5.70 | 0.2710 | 0.0985 | 0.0962 | 0.0051 | 0.0702 | 0.0009 |
| 5.70 to 6.65 | 0.1810 | 0.1014 | 0.0312 | 0.0018 | 0.0461 | 0.0004 |
| 6.65 to 7.60 | 0.1882 | 0.1365 | 0.0075 | 0.0011 | 0.0428 | 0.0002 |
| 7.60 to 8.55 | 0.2049 | 0.1427 | 0.0027 | 0.0004 | 0.0589 | 0.0001 |
| 8.55 to 9.50 | 0.1147 | 0.0828 | 0.0008 | 0.0001 | 0.0310 | 0.0001 |
| 9.50 to 10.45 | 0.1742 | 0.1385 | 0.0005 | 0.0001 | 0.0350 | 0.0001 |
| 10.45 to 11.40 | 0.1505 | 0.1277 | 0.0003 | 0.0001 | 0.0224 | 0.0001 |
| 11.40 to 12.35 | 0.1486 | 0.1286 | 0.0003 | 0.0001 | 0.0195 | 0.0001 |
| 12.35 to 13.30 | 0.1033 | 0.0902 | 0.0002 | 0.0000 | 0.0127 | 0.0000 |
| 13.30 to 14.25 | 0.0650 | 0.0573 | 0.0002 | 0.0000 | 0.0075 | 0.0000 |
| 14.25 to 15.21 | 0.0260 | 0.0233 | 0.0000 | 0.0000 | 0.0027 | 0.0000 |
| 15.21 to 16.16 | 0.0195 | 0.0182 | 0.0000 | 0.0000 | 0.0013 | 0.0000 |
| 16.16 to 17.11 | 0.0310 | 0.0288 | 0.0000 | 0.0000 | 0.0021 | 0.0000 |
| 17.11 to 18.06 | 0.0410 | 0.0374 | 0.0000 | 0.0000 | 0.0036 | 0.0000 |
| 18.06 to 19.01 | 0.0441 | 0.0411 | 0.0000 | 0.0000 | 0.0030 | 0.0000 |
| 19.01 to 19.96 | 0.0660 | 0.0593 | 0.0000 | 0.0000 | 0.0067 | 0.0000 |
| 19.96 to 20.91 | 0.0525 | 0.0454 | 0.0000 | 0.0000 | 0.0070 | 0.0000 |
| 20.91 to 21.86 | 0.0822 | 0.0717 | 0.0000 | 0.0000 | 0.0105 | 0.0000 |
| 21.86 to 22.81 | 0.0405 | 0.0342 | 0.0000 | 0.0000 | 0.0063 | 0.0000 |
| 22.81 to 23.76 | 0.0105 | 0.0092 | 0.0000 | 0.0000 | 0.0014 | 0.0000 |
| 23.76 to 24.71 | 0.0188 | 0.0174 | 0.0000 | 0.0000 | 0.0013 | 0.0000 |
| 24.71 to 25.66 | 0.0320 | 0.0294 | 0.0000 | 0.0000 | 0.0026 | 0.0000 |
| 25.66 to 26.61 | 0.0668 | 0.0623 | 0.0000 | 0.0000 | 0.0044 | 0.0000 |
| 26.61 to 27.56 | 0.0474 | 0.0442 | 0.0000 | 0.0000 | 0.0032 | 0.0000 |
| 27.56 to 28.51 | 0.0314 | 0.0287 | 0.0000 | 0.0000 | 0.0026 | 0.0000 |

#### Heat capacity and entropy

With x = hν/kT, a mode adds k·x²eˣ/(eˣ − 1)² to the heat capacity, k[x/(eˣ − 1) − ln(1 − e⁻ˣ)] to the entropy, and hν/2 + kT ln(1 − e⁻ˣ) to the free energy. These are averaged over the mesh, and given per atom. The mean square frequency is 144.16 THz², which corresponds to a Debye temperature of (h/k)·√(5⟨ν²⟩/3) = 744 K.

| T (K) | Free energy (meV) | Energy (meV) | Entropy (k) | Cv (k) | Cv (J/(g K)) |
| --- | --- | --- | --- | --- | --- |
| 0 | 60.65 | 60.65 | 0.0000 | 0.0000 | 0.0000 |
| 30 | 60.56 | 60.87 | 0.1195 | 0.2489 | 0.0413 |
| 40 | 60.42 | 61.14 | 0.2097 | 0.3855 | 0.0640 |
| 50 | 60.20 | 61.54 | 0.3109 | 0.5276 | 0.0875 |
| 75 | 59.23 | 63.05 | 0.5916 | 0.8760 | 0.1454 |
| 100 | 57.64 | 65.28 | 0.8870 | 1.1845 | 0.1965 |
| 125 | 55.41 | 68.12 | 1.1800 | 1.4432 | 0.2395 |
| 150 | 52.56 | 71.47 | 1.4627 | 1.6570 | 0.2749 |
| 200 | 45.11 | 79.35 | 1.9867 | 1.9824 | 0.3289 |
| 250 | 35.52 | 88.41 | 2.4552 | 2.2127 | 0.3671 |
| 300 | 24.02 | 98.33 | 2.8742 | 2.3795 | 0.3948 |
| 350 | 10.81 | 108.86 | 3.2507 | 2.5024 | 0.4152 |
| 400 | −3.94 | 119.84 | 3.5911 | 2.5944 | 0.4305 |
| 450 | −20.09 | 131.18 | 3.9009 | 2.6645 | 0.4421 |
| 500 | −37.52 | 142.78 | 4.1846 | 2.7187 | 0.4511 |
| 600 | −75.80 | 166.57 | 4.6876 | 2.7952 | 0.4638 |
| 700 | −118.11 | 190.88 | 5.1224 | 2.8450 | 0.4720 |
| 800 | −163.93 | 215.55 | 5.5047 | 2.8789 | 0.4777 |
| 900 | −212.86 | 240.47 | 5.8452 | 2.9030 | 0.4817 |
| 1000 | −264.58 | 265.57 | 6.1521 | 2.9206 | 0.4846 |

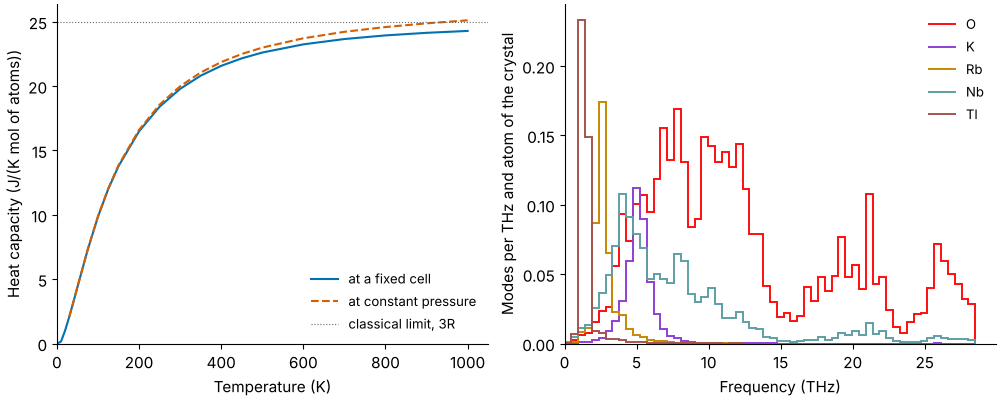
The lattice's heat capacity in ordering F1-7 (left), and the density of the phonons from which it comes, divided among the elements by their shares of each mode's kinetic energy (right).

#### Stiffness

The cell was strained by ±0.6% in each of the six Voigt directions, with shears as engineering strains, and its atoms were relaxed each time. x, y and z are the Cartesian axes in which the conventional cell's unit vectors are a = (1.000, 0.000, 0.000), b = (0.459, 0.889, 0.001), c = (0.098, 0.276, 0.956). Stresses are in GPa, and positive in tension.

| Strain | xx | yy | zz | yz | xz | xy | Energy (meV/atom) | Largest shift (Å) |
| --- | --- | --- | --- | --- | --- | --- | --- | --- |
| +xx | 0.795 | 0.344 | 0.211 | 0.001 | 0.029 | 0.000 | 0.224 | 0.017 |
| −xx | −0.903 | −0.365 | −0.217 | −0.002 | −0.032 | 0.000 | 0.241 | 0.017 |
| +yy | 0.344 | 1.368 | 0.315 | −0.011 | −0.023 | 0.009 | 0.375 | 0.019 |
| −yy | −0.365 | −1.414 | −0.327 | 0.003 | 0.024 | −0.002 | 0.386 | 0.020 |
| +zz | 0.201 | 0.303 | 0.543 | −0.002 | −0.041 | 0.001 | 0.156 | 0.027 |
| −zz | −0.218 | −0.326 | −0.593 | 0.001 | 0.049 | −0.001 | 0.162 | 0.023 |
| +yz | 0.001 | −0.005 | 0.002 | 0.088 | −0.005 | 0.015 | 0.027 | 0.031 |
| −yz | −0.001 | 0.003 | 0.002 | −0.088 | −0.001 | −0.015 | 0.027 | 0.031 |
| +xz | 0.031 | −0.025 | −0.044 | −0.002 | 0.101 | 0.000 | 0.031 | 0.029 |
| −xz | −0.031 | 0.021 | 0.044 | 0.002 | −0.105 | 0.000 | 0.028 | 0.028 |
| +xy | −0.004 | 0.000 | −0.001 | 0.015 | 0.000 | 0.408 | 0.114 | 0.006 |
| −xy | −0.005 | −0.007 | −0.003 | −0.016 | 0.000 | −0.408 | 0.114 | 0.006 |

Each column of the stiffness is the difference between two such stresses over 0.012. So C₁₁ = (0.795 − (−0.903))/0.012 = 141.4 GPa. Making the matrix symmetric and giving it the relaxed structure's symmetry changes no entry by more than 0.6 GPa.

| C (GPa) | xx | yy | zz | yz | xz | xy |
| --- | --- | --- | --- | --- | --- | --- |
| xx | 141.4 | 59.1 | 35.3 | 0.2 | 5.2 | 0.0 |
| yy | 59.1 | 231.8 | 53.0 | −1.0 | −3.9 | 0.8 |
| zz | 35.3 | 53.0 | 94.7 | −0.2 | −7.4 | 0.2 |
| yz | 0.2 | −1.0 | −0.2 | 14.6 | −0.4 | 2.5 |
| xz | 5.2 | −3.9 | −7.4 | −0.4 | 17.2 | 0.0 |
| xy | 0.0 | 0.8 | 0.2 | 2.5 | 0.0 | 68.0 |

Its least eigenvalue is 14.4 GPa, so it resists every strain. Its inverse is the compliance S, and one over the sum of S's upper left nine entries is the static bulk modulus under even pressure, 71.1 GPa.

#### Grüneisen parameters

The force constants were calculated again in each of the twelve strained cells. A mode with eigenvector e and angular frequency ω then has γᵢ = −⟨e|∂D/∂εᵢ|e⟩/(2ω²) = −∂ln ω/∂εᵢ, where D is the dynamical matrix, and its volume parameter is the mean of γ along x, y and z. The optical modes at Γ are these. Modes within 0.005 THz share their mean. No separate long-range electric term is added to the phonons, so the splitting of longitudinal from transverse optical modes is missing at Γ and rough near it.

| Mode | THz | Mostly | γ xx | γ yy | γ zz | γ volume |
| --- | --- | --- | --- | --- | --- | --- |
| 4 | 1.14 | Tl 83% | −0.08 | 4.72 | 4.93 | 3.19 |
| 5 | 1.21 | Tl 80% | 0.67 | 2.35 | 2.81 | 1.94 |
| 6 | 1.22 | Tl 86% | −0.15 | 2.35 | 3.57 | 1.92 |
| 7 | 1.28 | Tl 88% | 0.50 | 2.39 | 4.71 | 2.53 |
| 8 | 1.32 | Tl 91% | 0.29 | 1.50 | 3.36 | 1.71 |
| 9 | 1.37 | Tl 93% | −0.29 | 0.11 | 3.27 | 1.03 |
| 10 | 1.43 | Tl 86% | 0.75 | 2.68 | 3.54 | 2.32 |
| 11 | 1.46 | Tl 95% | 1.40 | 1.97 | 2.80 | 2.06 |
| 12 | 1.53 | Tl 84% | 1.54 | 3.24 | 3.47 | 2.75 |
| 13 | 1.58 | Tl 80% | 1.11 | 2.25 | 3.37 | 2.24 |
| 14 | 1.62 | Tl 75% | 0.63 | 1.63 | 3.15 | 1.80 |
| 15 | 1.73 | Tl 71% | 0.01 | 0.01 | 2.56 | 0.86 |
| 16 | 1.92 | Tl 31% | 0.60 | 0.73 | 2.07 | 1.13 |
| 17 | 2.10 | Rb 42% | 0.67 | 1.83 | 2.45 | 1.65 |
| 18 | 2.43 | Rb 80% | 1.43 | 2.87 | 6.08 | 3.46 |
| 19 | 2.45 | Rb 90% | 1.71 | 3.37 | 7.30 | 4.13 |
| 20 | 2.52 | Rb 81% | 1.37 | 2.54 | 6.87 | 3.59 |
| 21 | 2.59 | Rb 77% | 1.40 | 1.62 | 2.42 | 1.81 |
| 22 | 2.69 | Rb 78% | 1.26 | 1.91 | 2.47 | 1.88 |
| 23 | 2.72 | Rb 75% | 1.58 | 2.76 | 4.83 | 3.06 |
| 24 | 2.80 | Rb 79% | 1.49 | 2.56 | 2.98 | 2.35 |
| 25 | 2.86 | Rb 76% | 1.11 | 2.57 | 2.59 | 2.09 |
| 26 | 2.90 | Rb 72% | 0.91 | 2.55 | 2.10 | 1.85 |
| 27 | 3.01 | Rb 73% | 1.43 | 1.81 | 2.65 | 1.96 |
| 28 | 3.04 | Rb 57% | 0.83 | 3.28 | 1.77 | 1.96 |
| 29 | 3.23 | Rb 50% | 1.18 | 1.33 | 1.74 | 1.42 |
| 30 | 3.53 | Nb 54% | 0.68 | 0.59 | 1.21 | 0.83 |
| 31 | 3.80 | Nb 45% | −1.82 | 8.82 | 0.64 | 2.55 |
| 32 | 3.82 | Nb 68% | −0.38 | 2.08 | 0.14 | 0.61 |
| 33 | 3.90 | Nb 53% | 0.11 | 1.10 | 0.96 | 0.73 |
| 34 | 3.92 | O 44% | 0.95 | 0.94 | 1.09 | 0.99 |
| 35 | 3.96 | Nb 50% | −2.49 | 9.92 | 0.86 | 2.76 |
| 36 | 4.02 | K 34% | 0.59 | 0.64 | 0.49 | 0.57 |
| 37 | 4.09 | Nb 51% | 0.29 | 0.56 | 2.31 | 1.05 |
| 38 | 4.13 | Nb 48% | −0.07 | 0.83 | 1.43 | 0.73 |
| 39 | 4.15 | Nb 49% | 0.34 | 0.55 | 1.44 | 0.78 |
| 40 | 4.18 | Nb 52% | 0.97 | 0.45 | 1.18 | 0.86 |
| 41 | 4.21 | Nb 39% | 0.73 | 1.02 | 1.07 | 0.94 |
| 42 | 4.24 | Nb 45% | 1.41 | 0.82 | 1.08 | 1.10 |
| 43 | 4.27 | Nb 69% | −2.08 | 0.22 | 0.52 | −0.45 |
| 44 | 4.43 | Nb 41% | −0.04 | 3.22 | 0.98 | 1.39 |
| 45 | 4.49 | O 39% | 0.66 | 0.84 | 1.15 | 0.89 |
| 46 | 4.58 | O 41% | −0.56 | 5.77 | 0.70 | 1.97 |
| 47 | 4.72 | Nb 45% | 0.16 | 0.89 | 0.83 | 0.63 |
| 48 | 4.74 | O 40% | 0.35 | 1.34 | 0.91 | 0.86 |
| 49 | 4.79 | K 56% | 2.09 | 1.17 | 0.76 | 1.34 |
| 50 | 4.82 | K 54% | 1.02 | 1.38 | 1.04 | 1.15 |
| 51 | 4.84 | K 58% | 1.04 | 1.56 | 1.02 | 1.21 |
| 52 | 4.90 | K 45% | 1.16 | 0.97 | 0.92 | 1.02 |
| 53 | 4.97 | K 41% | 0.52 | 1.25 | 1.04 | 0.94 |
| 54 | 4.98 | O 61% | 0.28 | 1.06 | 1.20 | 0.85 |
| 55 | 5.00 | O 54% | 1.27 | 0.88 | 1.21 | 1.12 |
| 56 | 5.11 | O 47% | 1.89 | −0.05 | 0.96 | 0.93 |
| 57 | 5.14 | O 61% | 0.89 | 0.63 | 1.15 | 0.89 |
| 58 | 5.18 | K 79% | 1.53 | 1.31 | 0.91 | 1.25 |
| 59 | 5.40 | O 55% | 1.32 | 1.03 | 0.48 | 0.95 |
| 60 | 5.46 | K 60% | 0.95 | 1.58 | 1.05 | 1.19 |
| 61 | 5.48 | O 52% | 1.57 | 0.64 | 0.80 | 1.00 |
| 62 | 5.51 | O 42% | 1.59 | 1.17 | 0.73 | 1.17 |
| 63 | 5.54 | O 56% | 1.60 | 0.78 | 0.83 | 1.07 |
| 64 | 5.64 | O 49% | 1.00 | 1.51 | 0.73 | 1.08 |
| 65 | 5.70 | O 53% | 1.23 | 0.84 | 0.70 | 0.92 |
| 66 | 5.93 | O 68% | 0.53 | 0.11 | 0.81 | 0.48 |
| 67 | 6.05 | O 65% | 0.06 | 0.03 | 1.05 | 0.38 |
| 68 | 6.15 | O 51% | 1.63 | 0.56 | 0.84 | 1.01 |
| 69 | 6.20 | O 43% | 1.51 | 1.19 | 0.90 | 1.20 |
| 70 | 6.21 | O 44% | 1.56 | 1.10 | 0.83 | 1.16 |
| 71 | 6.38 | O 82% | 0.70 | −0.60 | 0.63 | 0.24 |
| 72 | 6.39 | O 81% | 0.76 | −0.66 | 0.60 | 0.23 |
| 73 | 6.49 | O 87% | −0.79 | 1.59 | 1.06 | 0.62 |
| 74 | 6.53 | Nb 50% | 0.01 | 0.09 | 1.24 | 0.45 |
| 75 | 6.65 | O 62% | 0.85 | 0.13 | 0.69 | 0.56 |
| 76 | 6.73 | O 60% | 1.95 | 0.47 | 0.44 | 0.95 |
| 77 | 7.11 | O 80% | 0.94 | 1.76 | 0.65 | 1.11 |
| 78 | 7.17 | O 73% | 0.43 | 0.61 | 0.65 | 0.56 |
| 79 | 7.19 | O 58% | 1.20 | 0.81 | 0.45 | 0.82 |
| 80 | 7.21 | O 80% | 0.41 | 0.00 | 0.62 | 0.34 |
| 81 | 7.25 | O 76% | −2.08 | 3.35 | 0.26 | 0.51 |
| 82 | 7.33 | O 65% | 0.58 | 1.04 | 0.38 | 0.67 |
| 83 | 7.36 | O 71% | 0.76 | 0.55 | 0.78 | 0.70 |
| 84 | 7.50 | O 94% | −0.90 | 0.79 | 0.23 | 0.04 |
| 85 | 7.60 | O 50% | 3.36 | 0.64 | 0.04 | 1.35 |
| 86 | 7.62 | O 72% | 0.90 | 2.19 | 0.29 | 1.13 |
| 87 | 7.70 | O 74% | −0.37 | 2.02 | 0.15 | 0.60 |
| 88 | 7.72 | O 57% | 1.57 | 1.41 | 0.12 | 1.03 |
| 89 | 7.89 | O 74% | −2.77 | 0.56 | −0.03 | −0.75 |
| 90 | 7.91 | O 81% | −1.46 | 1.08 | −0.11 | −0.16 |
| 91 | 7.96 | Nb 66% | 1.78 | 2.59 | 0.39 | 1.59 |
| 92 | 7.99 | Nb 69% | 1.88 | 2.65 | 0.38 | 1.64 |
| 93 | 8.02 | O 83% | −0.47 | 1.14 | 0.18 | 0.28 |
| 94 | 8.20 | O 89% | 0.98 | 0.47 | 0.48 | 0.64 |
| 95 | 8.31 | O 74% | 0.50 | 1.42 | 0.20 | 0.71 |
| 96 | 8.41 | O 50% | 0.70 | 2.64 | −0.05 | 1.09 |
| 97 | 8.44 | O 51% | 1.16 | 2.10 | 0.00 | 1.09 |
| 98 | 8.51 | Nb 54% | 0.67 | 2.93 | −0.06 | 1.18 |
| 99 | 8.66 | Nb 54% | 1.49 | 2.92 | −0.12 | 1.43 |
| 100 | 8.67 | O 71% | −0.61 | 0.89 | 0.20 | 0.16 |
| 101 | 8.75 | O 91% | 0.18 | 2.13 | −0.19 | 0.71 |
| 102 | 8.83 | Nb 56% | 3.45 | 0.75 | 0.18 | 1.46 |
| 103 | 8.87 | Nb 65% | 2.24 | 1.13 | 0.14 | 1.17 |
| 104 | 8.92 | O 93% | 0.97 | −0.24 | 0.53 | 0.42 |
| 105 | 9.07 | O 96% | −2.01 | 0.83 | 0.39 | −0.27 |
| 106 | 9.39 | Nb 51% | 1.20 | 0.37 | 0.18 | 0.58 |
| 107 | 9.54 | O 57% | 0.97 | 0.30 | 0.10 | 0.46 |
| 108 | 9.64 | O 98% | 0.34 | −0.63 | 0.13 | −0.05 |
| 109 | 9.68 | O 90% | 0.28 | −0.18 | 0.22 | 0.10 |
| 110 | 9.70 | O 88% | −0.08 | −0.28 | 0.15 | −0.07 |
| 111 | 9.72 | O 94% | 0.53 | −0.29 | 0.20 | 0.15 |
| 112 | 9.77 | O 84% | −0.74 | 0.04 | 0.36 | −0.11 |
| 113 | 10.15 | O 94% | −0.39 | 0.04 | −0.06 | −0.13 |
| 114 | 10.33 | O 79% | −0.83 | 0.70 | 0.23 | 0.03 |
| 115 | 10.36 | O 80% | −1.29 | −0.36 | 0.16 | −0.49 |
| 116 | 10.44 | O 80% | −0.21 | 0.16 | 0.45 | 0.13 |
| 117 | 10.47 | O 87% | −0.07 | −0.10 | 0.37 | 0.06 |
| 118 | 10.59 | O 82% | −0.30 | 0.69 | 0.02 | 0.13 |
| 119 | 10.61 | O 91% | 0.22 | 0.30 | −0.02 | 0.17 |
| 120 | 10.69 | O 93% | 0.45 | 0.39 | 0.06 | 0.30 |
| 121 | 10.83 | O 84% | −1.12 | 0.15 | 0.32 | −0.22 |
| 122 | 10.99 | O 97% | 0.62 | 0.22 | 0.13 | 0.32 |
| 123 | 11.01 | O 97% | 0.59 | 0.25 | 0.15 | 0.33 |
| 124 | 11.16 | O 95% | 0.29 | 0.11 | 0.24 | 0.21 |
| 125 | 11.21 | O 96% | 0.21 | 0.18 | 0.20 | 0.20 |
| 126 | 11.43 | O 97% | −0.03 | 0.36 | 0.57 | 0.30 |
| 127 | 11.65 | O 70% | 0.06 | 1.31 | 0.17 | 0.51 |
| 128 | 11.74 | O 66% | 0.20 | 1.62 | 0.30 | 0.71 |
| 129 | 11.76 | O 80% | 0.02 | 0.02 | 0.17 | 0.07 |
| 130 | 11.96 | O 97% | 0.82 | 0.36 | 0.07 | 0.42 |
| 131 | 12.06 | O 93% | 0.69 | 0.24 | 0.15 | 0.36 |
| 132 | 12.25 | O 96% | 0.54 | 0.12 | 0.16 | 0.27 |
| 133 | 12.36 | O 98% | 0.60 | 0.22 | 0.12 | 0.31 |
| 134 | 12.43 | O 89% | 0.29 | 0.14 | 0.40 | 0.28 |
| 135 | 12.49 | O 88% | 0.27 | 0.11 | 0.36 | 0.25 |
| 136 | 12.62 | O 55% | 0.06 | 0.76 | 0.06 | 0.29 |
| 137 | 12.78 | O 90% | 0.72 | 0.12 | 0.20 | 0.35 |
| 138 | 12.80 | O 89% | 0.69 | 0.11 | 0.22 | 0.34 |
| 139 | 12.92 | O 80% | −0.21 | −0.57 | 0.54 | −0.08 |
| 140 | 13.25 | O 98% | −0.59 | 0.57 | 0.58 | 0.19 |
| 141 | 13.28 | O 97% | −0.54 | 0.62 | 0.68 | 0.25 |
| 142 | 13.81 | O 61% | 0.11 | 1.36 | 0.17 | 0.54 |
| 143 | 13.97 | O 94% | −0.17 | 0.63 | 0.49 | 0.32 |
| 144 | 14.49 | O 96% | 0.63 | 5.25 | 0.68 | 2.19 |
| 145 | 15.34 | O 100% | 0.87 | 4.24 | 0.19 | 1.77 |
| 146 | 15.39 | O 80% | −0.45 | −0.08 | 0.35 | −0.06 |
| 147 | 16.68 | O 94% | −1.24 | 1.83 | 0.18 | 0.26 |
| 148 | 16.92 | O 89% | −0.17 | 4.19 | 0.38 | 1.46 |
| 149 | 16.95 | O 89% | −0.19 | 4.30 | 0.36 | 1.49 |
| 150 | 17.19 | O 89% | −0.55 | 4.02 | 0.27 | 1.25 |
| 151 | 17.21 | O 89% | −0.38 | 4.07 | 0.38 | 1.36 |
| 152 | 17.55 | O 95% | −1.23 | 1.39 | 0.06 | 0.07 |
| 153 | 18.23 | O 99% | 0.01 | 3.75 | 0.44 | 1.40 |
| 154 | 18.92 | O 91% | −0.14 | 2.57 | 0.63 | 1.02 |
| 155 | 19.01 | O 92% | −0.17 | 2.66 | 0.55 | 1.01 |
| 156 | 19.23 | O 90% | −0.14 | 0.99 | 0.72 | 0.52 |
| 157 | 19.63 | O 87% | 0.40 | 2.05 | 0.57 | 1.00 |
| 158 | 20.09 | O 87% | −0.27 | 0.88 | 0.49 | 0.37 |
| 159 | 20.25 | O 85% | −0.58 | 0.43 | 0.40 | 0.09 |
| 160 | 20.39 | O 88% | −0.58 | 0.27 | 0.43 | 0.04 |
| 161 | 20.56 | O 87% | −0.57 | 0.22 | 0.55 | 0.07 |
| 162 | 20.75 | O 91% | −0.52 | 0.99 | 0.44 | 0.30 |
| 163 | 21.26 | O 90% | −0.98 | 0.40 | 0.43 | −0.05 |
| 164 | 21.28 | O 90% | −0.94 | 0.65 | 0.36 | 0.02 |
| 165 | 21.34 | O 85% | −0.40 | 0.72 | 0.62 | 0.32 |
| 166 | 21.41 | O 85% | −0.38 | 0.62 | 0.62 | 0.28 |
| 167 | 22.01 | O 85% | −0.63 | −0.01 | 0.56 | −0.03 |
| 168 | 22.24 | O 84% | −0.58 | −0.04 | 0.41 | −0.07 |
| 169 | 22.52 | O 91% | −0.63 | 0.09 | 0.36 | −0.06 |
| 170 | 24.43 | O 95% | −0.09 | 0.90 | 0.35 | 0.39 |
| 171 | 24.45 | O 98% | 0.21 | 1.97 | 0.34 | 0.84 |
| 172 | 24.62 | O 86% | −0.08 | 0.02 | 0.32 | 0.08 |
| 173 | 25.65 | O 89% | 0.02 | 0.20 | 0.72 | 0.31 |
| 174 | 25.98 | O 97% | 0.34 | 1.70 | 0.42 | 0.82 |
| 175 | 26.45 | O 95% | 0.80 | 0.95 | 0.21 | 0.65 |
| 176 | 26.47 | O 95% | 0.79 | 0.92 | 0.20 | 0.64 |
| 177 | 27.30 | O 93% | 0.78 | 0.31 | 0.16 | 0.42 |
| 178 | 27.32 | O 93% | 0.79 | 0.31 | 0.15 | 0.42 |
| 179 | 28.22 | O 93% | 0.77 | 0.30 | 0.21 | 0.43 |
| 180 | 28.25 | O 93% | 0.77 | 0.30 | 0.19 | 0.42 |

Over the whole mesh, with the branches numbered by frequency at each wave vector:

| Branch | Range (THz) | Mean γ | Its standard deviation | Heat capacity at 300 K (k) | Mostly |
| --- | --- | --- | --- | --- | --- |
| 1 | 0.16 to 1.12 | 2.10 | 1.64 | 0.998 | Tl 76% |
| 2 | 0.27 to 1.17 | 1.92 | 0.78 | 0.998 | Tl 81% |
| 3 | 0.56 to 1.25 | 1.71 | 0.88 | 0.997 | Tl 85% |
| 4 | 1.00 to 1.30 | 1.48 | 0.71 | 0.997 | Tl 89% |
| 5 | 1.12 to 1.34 | 1.57 | 0.55 | 0.996 | Tl 89% |
| 6 | 1.22 to 1.38 | 1.65 | 0.54 | 0.996 | Tl 91% |
| 7 | 1.27 to 1.42 | 1.86 | 0.42 | 0.996 | Tl 91% |
| 8 | 1.32 to 1.45 | 1.97 | 0.37 | 0.996 | Tl 91% |
| 9 | 1.37 to 1.47 | 1.88 | 0.46 | 0.996 | Tl 91% |
| 10 | 1.43 to 1.51 | 1.65 | 0.46 | 0.995 | Tl 91% |
| 11 | 1.46 to 1.55 | 2.03 | 0.28 | 0.995 | Tl 90% |
| 12 | 1.49 to 1.60 | 2.20 | 0.37 | 0.995 | Tl 89% |
| 13 | 1.58 to 2.17 | 1.87 | 0.47 | 0.993 | Tl 34% |
| 14 | 1.64 to 2.23 | 1.99 | 0.31 | 0.992 | Rb 37% |
| 15 | 1.72 to 2.29 | 2.40 | 0.56 | 0.990 | Rb 56% |
| 16 | 1.94 to 2.35 | 2.20 | 0.53 | 0.989 | Rb 62% |
| 17 | 2.14 to 2.39 | 2.47 | 0.55 | 0.989 | Rb 73% |
| 18 | 2.31 to 2.45 | 2.78 | 0.55 | 0.988 | Rb 76% |
| 19 | 2.40 to 2.53 | 3.05 | 0.50 | 0.987 | Rb 77% |
| 20 | 2.46 to 2.59 | 2.85 | 0.47 | 0.987 | Rb 76% |
| 21 | 2.53 to 2.65 | 2.11 | 0.44 | 0.986 | Rb 70% |
| 22 | 2.58 to 2.72 | 2.08 | 0.51 | 0.985 | Rb 70% |
| 23 | 2.60 to 2.82 | 1.99 | 0.59 | 0.984 | Rb 64% |
| 24 | 2.70 to 2.96 | 1.77 | 0.33 | 0.983 | Rb 63% |
| 25 | 2.78 to 3.01 | 1.82 | 0.36 | 0.983 | Rb 60% |
| 26 | 2.85 to 3.09 | 1.88 | 0.50 | 0.982 | Rb 56% |
| 27 | 2.91 to 3.23 | 1.88 | 0.35 | 0.980 | Rb 41% |
| 28 | 2.97 to 3.38 | 1.64 | 0.41 | 0.978 | Nb 40% |
| 29 | 3.08 to 3.56 | 1.47 | 0.33 | 0.976 | Nb 44% |
| 30 | 3.16 to 3.72 | 1.40 | 0.35 | 0.975 | Nb 46% |
| 31 | 3.29 to 3.82 | 1.23 | 0.51 | 0.973 | Nb 42% |
| 32 | 3.33 to 3.85 | 1.11 | 0.45 | 0.972 | Nb 41% |
| 33 | 3.41 to 3.89 | 1.02 | 0.53 | 0.971 | Nb 40% |
| 34 | 3.49 to 3.97 | 1.03 | 0.37 | 0.970 | Nb 43% |
| 35 | 3.61 to 4.08 | 1.00 | 0.40 | 0.969 | Nb 42% |
| 36 | 3.71 to 4.14 | 1.15 | 0.44 | 0.967 | Nb 43% |
| 37 | 3.82 to 4.21 | 1.07 | 0.48 | 0.966 | Nb 43% |
| 38 | 3.86 to 4.25 | 0.99 | 0.46 | 0.965 | Nb 43% |
| 39 | 3.96 to 4.32 | 0.88 | 0.55 | 0.964 | Nb 41% |
| 40 | 4.00 to 4.36 | 0.90 | 0.58 | 0.963 | Nb 42% |
| 41 | 4.06 to 4.39 | 0.88 | 0.57 | 0.962 | Nb 39% |
| 42 | 4.11 to 4.47 | 0.83 | 0.60 | 0.961 | Nb 38% |
| 43 | 4.21 to 4.52 | 0.93 | 0.48 | 0.960 | Nb 41% |
| 44 | 4.26 to 4.56 | 1.07 | 0.38 | 0.959 | Nb 39% |
| 45 | 4.33 to 4.71 | 1.16 | 0.33 | 0.957 | Nb 35% |
| 46 | 4.47 to 4.75 | 1.16 | 0.41 | 0.956 | Nb 37% |
| 47 | 4.49 to 4.81 | 1.25 | 0.26 | 0.955 | Nb 40% |
| 48 | 4.66 to 4.85 | 1.20 | 0.25 | 0.953 | K 38% |
| 49 | 4.71 to 4.92 | 1.23 | 0.23 | 0.952 | K 41% |
| 50 | 4.82 to 5.01 | 1.20 | 0.28 | 0.950 | K 37% |
| 51 | 4.84 to 5.05 | 1.20 | 0.20 | 0.949 | K 42% |
| 52 | 4.90 to 5.09 | 1.21 | 0.21 | 0.948 | K 38% |
| 53 | 4.97 to 5.15 | 1.17 | 0.19 | 0.947 | O 37% |
| 54 | 4.98 to 5.21 | 1.15 | 0.18 | 0.946 | K 39% |
| 55 | 5.01 to 5.29 | 1.11 | 0.19 | 0.945 | O 38% |
| 56 | 5.09 to 5.32 | 1.09 | 0.17 | 0.944 | O 37% |
| 57 | 5.15 to 5.39 | 1.09 | 0.16 | 0.943 | O 43% |
| 58 | 5.19 to 5.44 | 1.09 | 0.15 | 0.942 | O 42% |
| 59 | 5.29 to 5.50 | 1.11 | 0.17 | 0.940 | K 35% |
| 60 | 5.32 to 5.59 | 1.09 | 0.13 | 0.939 | O 38% |
| 61 | 5.43 to 5.61 | 1.09 | 0.15 | 0.938 | O 40% |
| 62 | 5.50 to 5.66 | 1.13 | 0.19 | 0.936 | O 39% |
| 63 | 5.53 to 5.72 | 1.06 | 0.25 | 0.935 | O 42% |
| 64 | 5.58 to 5.78 | 1.10 | 0.22 | 0.934 | O 46% |
| 65 | 5.66 to 5.86 | 0.93 | 0.26 | 0.932 | O 47% |
| 66 | 5.79 to 6.02 | 0.85 | 0.27 | 0.929 | O 50% |
| 67 | 5.83 to 6.11 | 1.05 | 0.28 | 0.927 | O 49% |
| 68 | 5.93 to 6.16 | 1.12 | 0.30 | 0.925 | O 48% |
| 69 | 6.01 to 6.47 | 1.16 | 0.46 | 0.923 | O 53% |
| 70 | 6.07 to 6.48 | 1.29 | 0.48 | 0.921 | O 54% |
| 71 | 6.17 to 6.59 | 0.84 | 0.36 | 0.918 | O 62% |
| 72 | 6.24 to 6.62 | 0.79 | 0.27 | 0.916 | O 66% |
| 73 | 6.28 to 6.66 | 0.81 | 0.22 | 0.914 | O 65% |
| 74 | 6.35 to 6.72 | 0.84 | 0.25 | 0.913 | O 65% |
| 75 | 6.47 to 6.87 | 0.88 | 0.28 | 0.911 | O 66% |
| 76 | 6.56 to 6.99 | 0.80 | 0.23 | 0.909 | O 67% |
| 77 | 6.64 to 7.07 | 0.88 | 0.18 | 0.907 | O 69% |
| 78 | 6.67 to 7.15 | 0.74 | 0.15 | 0.905 | O 72% |
| 79 | 6.79 to 7.18 | 0.73 | 0.18 | 0.903 | O 74% |
| 80 | 6.85 to 7.21 | 0.80 | 0.17 | 0.901 | O 75% |
| 81 | 6.90 to 7.30 | 0.83 | 0.11 | 0.899 | O 76% |
| 82 | 7.06 to 7.35 | 0.80 | 0.16 | 0.897 | O 76% |
| 83 | 7.11 to 7.51 | 0.77 | 0.20 | 0.894 | O 73% |
| 84 | 7.24 to 7.66 | 0.53 | 0.23 | 0.891 | O 79% |
| 85 | 7.33 to 7.73 | 0.62 | 0.29 | 0.888 | O 75% |
| 86 | 7.45 to 7.82 | 0.83 | 0.35 | 0.886 | O 63% |
| 87 | 7.54 to 7.87 | 0.59 | 0.28 | 0.884 | O 70% |
| 88 | 7.58 to 7.90 | 0.51 | 0.22 | 0.883 | O 73% |
| 89 | 7.62 to 7.95 | 0.62 | 0.33 | 0.881 | O 68% |
| 90 | 7.66 to 8.10 | 0.53 | 0.24 | 0.879 | O 73% |
| 91 | 7.74 to 8.16 | 0.61 | 0.22 | 0.877 | O 71% |
| 92 | 7.80 to 8.19 | 0.51 | 0.27 | 0.875 | O 72% |
| 93 | 7.90 to 8.32 | 0.60 | 0.28 | 0.872 | O 71% |
| 94 | 7.94 to 8.42 | 0.55 | 0.21 | 0.870 | O 74% |
| 95 | 8.00 to 8.54 | 0.51 | 0.33 | 0.867 | O 71% |
| 96 | 8.16 to 8.66 | 0.74 | 0.38 | 0.864 | O 62% |
| 97 | 8.20 to 8.72 | 0.58 | 0.39 | 0.861 | O 69% |
| 98 | 8.23 to 8.76 | 0.63 | 0.51 | 0.859 | O 66% |
| 99 | 8.25 to 8.97 | 0.52 | 0.33 | 0.857 | O 69% |
| 100 | 8.27 to 9.06 | 0.72 | 0.49 | 0.855 | O 69% |
| 101 | 8.57 to 9.22 | 0.44 | 0.34 | 0.848 | O 79% |
| 102 | 8.72 to 9.38 | 0.64 | 0.46 | 0.843 | O 69% |
| 103 | 8.84 to 9.46 | 0.40 | 0.39 | 0.837 | O 71% |
| 104 | 8.95 to 9.52 | 0.31 | 0.42 | 0.833 | O 75% |
| 105 | 9.12 to 9.66 | 0.15 | 0.22 | 0.829 | O 79% |
| 106 | 9.32 to 9.73 | 0.18 | 0.32 | 0.826 | O 76% |
| 107 | 9.46 to 9.85 | 0.05 | 0.16 | 0.823 | O 81% |
| 108 | 9.57 to 9.93 | 0.19 | 0.32 | 0.820 | O 80% |
| 109 | 9.65 to 9.99 | 0.14 | 0.17 | 0.818 | O 80% |
| 110 | 9.69 to 10.07 | 0.19 | 0.15 | 0.815 | O 83% |
| 111 | 9.72 to 10.16 | 0.33 | 0.32 | 0.811 | O 75% |
| 112 | 9.78 to 10.26 | 0.20 | 0.19 | 0.808 | O 80% |
| 113 | 10.09 to 10.37 | 0.35 | 0.30 | 0.804 | O 74% |
| 114 | 10.19 to 10.45 | 0.24 | 0.18 | 0.801 | O 80% |
| 115 | 10.23 to 10.52 | 0.26 | 0.23 | 0.799 | O 78% |
| 116 | 10.31 to 10.62 | 0.26 | 0.25 | 0.796 | O 78% |
| 117 | 10.42 to 10.69 | 0.19 | 0.18 | 0.793 | O 82% |
| 118 | 10.52 to 10.82 | 0.21 | 0.16 | 0.790 | O 83% |
| 119 | 10.55 to 11.02 | 0.20 | 0.13 | 0.785 | O 83% |
| 120 | 10.58 to 11.06 | 0.30 | 0.16 | 0.783 | O 82% |
| 121 | 10.68 to 11.25 | 0.20 | 0.19 | 0.778 | O 86% |
| 122 | 10.83 to 11.33 | 0.28 | 0.20 | 0.774 | O 86% |
| 123 | 10.98 to 11.44 | 0.21 | 0.14 | 0.770 | O 89% |
| 124 | 11.06 to 11.47 | 0.21 | 0.13 | 0.767 | O 89% |
| 125 | 11.21 to 11.52 | 0.22 | 0.12 | 0.764 | O 90% |
| 126 | 11.31 to 11.75 | 0.25 | 0.12 | 0.760 | O 89% |
| 127 | 11.48 to 11.78 | 0.29 | 0.17 | 0.755 | O 84% |
| 128 | 11.63 to 11.90 | 0.23 | 0.15 | 0.750 | O 86% |
| 129 | 11.75 to 12.04 | 0.28 | 0.17 | 0.746 | O 83% |
| 130 | 11.80 to 12.19 | 0.28 | 0.11 | 0.743 | O 84% |
| 131 | 11.93 to 12.29 | 0.27 | 0.08 | 0.738 | O 87% |
| 132 | 11.97 to 12.35 | 0.30 | 0.06 | 0.735 | O 89% |
| 133 | 12.05 to 12.42 | 0.29 | 0.06 | 0.732 | O 89% |
| 134 | 12.12 to 12.54 | 0.31 | 0.04 | 0.729 | O 90% |
| 135 | 12.17 to 12.59 | 0.32 | 0.06 | 0.726 | O 86% |
| 136 | 12.35 to 12.69 | 0.28 | 0.09 | 0.722 | O 85% |
| 137 | 12.63 to 12.98 | 0.24 | 0.22 | 0.715 | O 89% |
| 138 | 12.79 to 13.17 | 0.27 | 0.18 | 0.708 | O 86% |
| 139 | 12.90 to 13.30 | 0.17 | 0.11 | 0.702 | O 87% |
| 140 | 13.08 to 13.39 | 0.28 | 0.10 | 0.695 | O 86% |
| 141 | 13.33 to 13.63 | 0.28 | 0.09 | 0.688 | O 88% |
| 142 | 13.52 to 13.80 | 0.34 | 0.13 | 0.681 | O 85% |
| 143 | 13.64 to 14.00 | 0.26 | 0.07 | 0.674 | O 92% |
| 144 | 13.92 to 15.15 | 1.09 | 0.95 | 0.655 | O 89% |
| 145 | 14.26 to 15.80 | 1.32 | 0.73 | 0.633 | O 89% |
| 146 | 14.43 to 16.41 | 1.60 | 0.46 | 0.618 | O 94% |
| 147 | 15.93 to 17.10 | 1.32 | 0.39 | 0.576 | O 93% |
| 148 | 16.17 to 17.29 | 0.96 | 0.47 | 0.564 | O 93% |
| 149 | 16.78 to 17.98 | 0.90 | 0.34 | 0.543 | O 92% |
| 150 | 17.09 to 18.13 | 0.99 | 0.21 | 0.533 | O 90% |
| 151 | 17.29 to 18.67 | 1.18 | 0.17 | 0.519 | O 92% |
| 152 | 17.73 to 18.88 | 1.10 | 0.27 | 0.508 | O 94% |
| 153 | 18.28 to 19.12 | 1.00 | 0.18 | 0.493 | O 92% |
| 154 | 18.77 to 19.24 | 0.94 | 0.14 | 0.486 | O 91% |
| 155 | 19.01 to 19.48 | 0.88 | 0.10 | 0.480 | O 91% |
| 156 | 19.20 to 19.69 | 0.73 | 0.13 | 0.472 | O 90% |
| 157 | 19.53 to 20.10 | 0.51 | 0.25 | 0.459 | O 87% |
| 158 | 19.73 to 20.34 | 0.38 | 0.17 | 0.453 | O 87% |
| 159 | 20.18 to 20.48 | 0.13 | 0.10 | 0.444 | O 86% |
| 160 | 20.41 to 20.71 | 0.19 | 0.05 | 0.435 | O 86% |
| 161 | 20.59 to 21.22 | 0.23 | 0.12 | 0.421 | O 89% |
| 162 | 20.82 to 21.29 | 0.20 | 0.10 | 0.416 | O 88% |
| 163 | 21.18 to 21.33 | 0.24 | 0.09 | 0.412 | O 88% |
| 164 | 21.29 to 21.47 | 0.27 | 0.11 | 0.409 | O 87% |
| 165 | 21.36 to 21.74 | 0.19 | 0.10 | 0.404 | O 85% |
| 166 | 21.42 to 22.17 | 0.01 | 0.14 | 0.389 | O 85% |
| 167 | 22.03 to 22.53 | −0.11 | 0.06 | 0.380 | O 84% |
| 168 | 22.19 to 23.46 | 0.00 | 0.09 | 0.369 | O 85% |
| 169 | 22.61 to 25.50 | 0.21 | 0.12 | 0.323 | O 91% |
| 170 | 23.65 to 25.76 | 0.47 | 0.05 | 0.310 | O 95% |
| 171 | 24.49 to 25.96 | 0.58 | 0.10 | 0.296 | O 93% |
| 172 | 24.62 to 26.11 | 0.53 | 0.15 | 0.290 | O 91% |
| 173 | 25.61 to 26.25 | 0.57 | 0.13 | 0.279 | O 93% |
| 174 | 25.81 to 26.55 | 0.60 | 0.11 | 0.275 | O 94% |
| 175 | 25.90 to 26.65 | 0.58 | 0.11 | 0.271 | O 93% |
| 176 | 26.34 to 26.94 | 0.62 | 0.15 | 0.263 | O 95% |
| 177 | 26.57 to 27.28 | 0.44 | 0.09 | 0.256 | O 93% |
| 178 | 26.93 to 27.87 | 0.46 | 0.03 | 0.248 | O 93% |
| 179 | 27.16 to 28.20 | 0.45 | 0.03 | 0.238 | O 92% |
| 180 | 27.76 to 28.51 | 0.39 | 0.02 | 0.228 | O 91% |

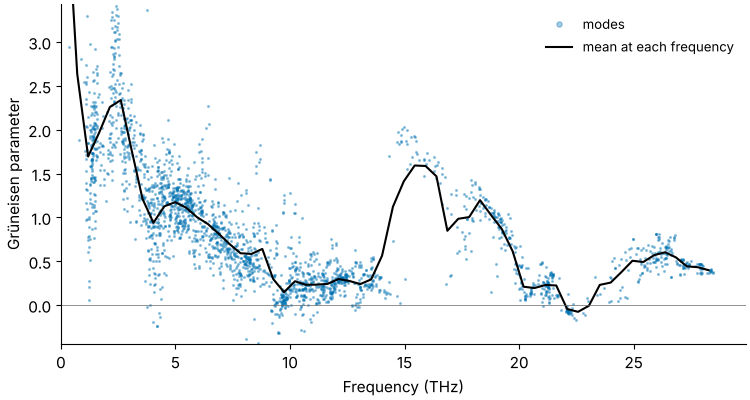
The volume Grüneisen parameters of 2,500 modes of ordering F1-7 picked at random from the mesh, of which 15 lie outside the plot. A positive one softens as the crystal swells. Modes with a negative one hold 3.2% of the heat capacity at 300 K.

#### Expansion to first order

Warming at a fixed cell builds up a thermal pressure, positive in compression, whose slope with temperature is Σ c·γᵢ/V over the modes, where c is a mode's heat capacity. Letting the cell yield turns that into α = S·Σ c·γ/V. At 300 K, Cv = 2.3795 k per atom and V = 14.539 Å³ per atom, so Cv/V = 2.2596 MPa/K.

| Direction | γ, weighted by heat capacity | Thermal pressure's slope (MPa/K) | α (10⁻⁶/K) |
| --- | --- | --- | --- |
| xx | 0.693 | 1.566 | 2.30 |
| yy | 1.131 | 2.556 | 5.46 |
| zz | 1.069 | 2.416 | 23.13 |
| yz | −0.029 | −0.066 | −3.53 |
| xz | 0.071 | 0.160 | 19.66 |
| xy | 0.017 | 0.038 | 0.57 |

The first three add up to a volume coefficient of 30.9×10⁻⁶/K, and the shears are engineering strains. The tensor's principal values are −1.7, 5.5, 27.1×10⁻⁶/K. Zero-point motion alone swells the static cell by 0.46% in volume. The heat capacity at constant pressure adds T·V·α·C·α, which is 0.0243 k per atom at 300 K.

| T (K) | γ = αBV/Cv | α along a (10⁻⁶/K) | along b | along c | α volume | Volume over the static one (%) | Cp (J/(K mol of atoms)) |
| --- | --- | --- | --- | --- | --- | --- | --- |
| 30 | 2.297 | −0.68 | 0.02 | 7.62 | 7.64 | 0.466 | 2.071 |
| 40 | 2.128 | −0.50 | 0.16 | 10.50 | 10.95 | 0.475 | 3.210 |
| 50 | 1.959 | −0.11 | 0.39 | 12.71 | 13.80 | 0.488 | 4.395 |
| 75 | 1.633 | 1.02 | 1.10 | 16.24 | 19.10 | 0.529 | 7.304 |
| 100 | 1.425 | 1.86 | 1.81 | 18.19 | 22.53 | 0.582 | 9.885 |
| 125 | 1.289 | 2.34 | 2.44 | 19.40 | 24.84 | 0.641 | 12.054 |
| 150 | 1.196 | 2.56 | 2.98 | 20.23 | 26.47 | 0.705 | 13.850 |
| 200 | 1.081 | 2.62 | 3.88 | 21.32 | 28.62 | 0.843 | 16.596 |
| 250 | 1.015 | 2.47 | 4.55 | 22.03 | 29.97 | 0.990 | 18.554 |
| 300 | 0.972 | 2.30 | 5.04 | 22.52 | 30.89 | 1.143 | 19.986 |
| 350 | 0.944 | 2.16 | 5.40 | 22.87 | 31.55 | 1.299 | 21.053 |
| 400 | 0.925 | 2.04 | 5.67 | 23.13 | 32.03 | 1.458 | 21.864 |
| 450 | 0.910 | 1.95 | 5.88 | 23.33 | 32.39 | 1.619 | 22.492 |
| 500 | 0.900 | 1.88 | 6.04 | 23.48 | 32.67 | 1.781 | 22.988 |
| 600 | 0.886 | 1.78 | 6.26 | 23.69 | 33.05 | 2.110 | 23.713 |
| 700 | 0.877 | 1.71 | 6.40 | 23.83 | 33.30 | 2.442 | 24.216 |
| 800 | 0.871 | 1.67 | 6.50 | 23.92 | 33.47 | 2.776 | 24.586 |
| 900 | 0.867 | 1.64 | 6.57 | 23.98 | 33.59 | 3.111 | 24.874 |
| 1000 | 0.864 | 1.61 | 6.62 | 24.03 | 33.68 | 3.448 | 25.107 |

Under 30 K the mesh is too coarse for the few modes that count.

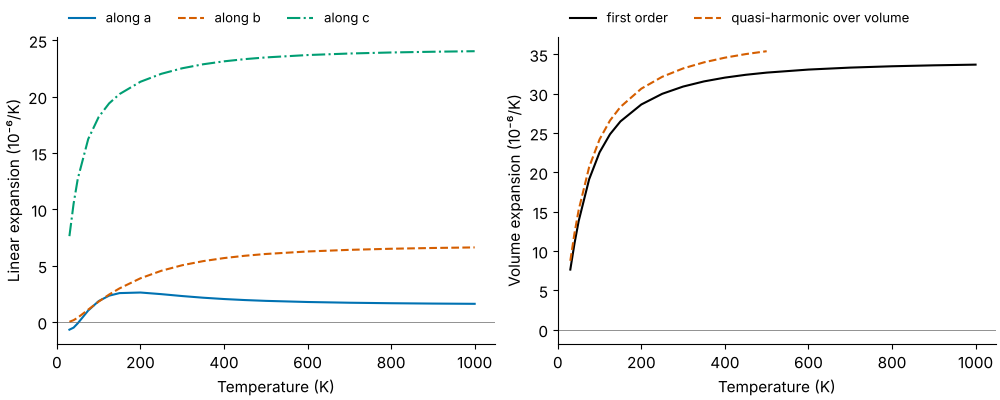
The coefficients of thermal expansion of ordering F1-7, along the conventional cell's axes to first order (left) and of its volume (right). The quasi-harmonic curve ends where its least free energy leaves the volumes in the fit, or at 1,000 K.

#### The quasi-harmonic approximation over volume

At each of these volumes the cell's shape and the atoms were relaxed in the static potential, and the phonons were calculated again. Energies are in meV per atom, the static one being measured from the static minimum.

| Change (%) | Volume (Å³/atom) | Static energy | Static pressure (GPa) | Lowest mode (THz) | Mean (THz) | Phonons' free energy at 0 K | 300 K | 600 K | 900 K | In the fit |
| --- | --- | --- | --- | --- | --- | --- | --- | --- | --- | --- |
| −3.5 | 14.030 | 4.56 | 3.073 | 0.22 | 9.977 | 61.89 | 26.96 | −70.42 | −204.95 | yes |
| −2.0 | 14.248 | 1.39 | 1.609 | 0.19 | 9.884 | 61.31 | 25.65 | −72.81 | −208.46 | yes |
| −1.0 | 14.394 | 0.33 | 0.748 | 0.18 | 9.826 | 60.96 | 24.77 | −74.42 | −210.83 | yes |
| 0.0 | 14.539 | 0.00 | 0.000 | 0.15 | 9.777 | 60.65 | 24.02 | −75.80 | −212.86 | yes |
| 1.0 | 14.685 | 0.31 | −0.666 | 0.13 | 9.730 | 60.36 | 23.24 | −77.26 | −215.02 | yes |
| 2.0 | 14.830 | 1.18 | −1.225 | 0.11 | 9.690 | 60.11 | 22.57 | −78.50 | −216.85 | yes |
| 3.5 | 15.048 | 3.30 | −1.845 | 0.21i | 9.642 | 59.82 | 21.68 | −80.18 | −219.33 | no |
| 5.0 | 15.266 | 6.09 | −2.208 | 0.38i | 9.614 | 59.64 | 21.08 | −81.32 | −221.02 | no |
| 7.0 | 15.557 | 10.16 | −2.168 | 0.55i | 9.615 | 59.65 | 20.85 | −81.79 | −221.71 | no |
| 9.5 | 15.920 | 14.45 | −1.631 | 0.51i | 9.659 | 59.92 | 21.31 | −81.00 | −220.57 | no |

Modes that are imaginary or under 0.1 THz are left out of the sums, and take their entropy with them. So the fit uses the longest run of volumes round the static one in which a real lowest mode keeps a third of its frequency, the share that is left out changes by under 0.05%, the cell relaxed, and the results lie on smooth curves.

The static energy is fitted by a third-order Birch–Murnaghan curve, which gives the calculated pressures within 0.02 GPa, and the phonons' free energy by a parabola, which misses it at 300 K by at most 0.022 meV per atom. Their sum F is least at the equilibrium volume. There B = V·∂²F/∂V², α = (∂s/∂V)/B with s the entropy, and Cp = Cv + T·V·B·α².

| T (K) | Volume (Å³/atom) | B (GPa) | α volume (10⁻⁶/K) | The same to first order | Cp (J/(K mol of atoms)) |
| --- | --- | --- | --- | --- | --- |
| 0 | 14.6054 | 70.2 | 0.0 | 0.0 | 0.000 |
| 50 | 14.6102 | 69.9 | 15.2 | 13.8 | 4.435 |
| 75 | 14.6168 | 69.6 | 20.6 | 19.1 | 7.346 |
| 100 | 14.6252 | 69.2 | 24.2 | 22.5 | 9.925 |
| 125 | 14.6344 | 68.8 | 26.6 | 24.8 | 12.092 |
| 150 | 14.6446 | 68.4 | 28.3 | 26.5 | 13.887 |
| 200 | 14.6662 | 67.5 | 30.6 | 28.6 | 16.629 |
| 250 | 14.6892 | 66.6 | 32.1 | 30.0 | 18.583 |
| 300 | 14.7134 | 65.8 | 33.2 | 30.9 | 20.009 |
| 350 | 14.7380 | 64.9 | 34.0 | 31.5 | 21.069 |
| 400 | 14.7633 | 64.1 | 34.6 | 32.0 | 21.873 |
| 450 | 14.7889 | 63.3 | 35.0 | 32.4 | 22.492 |
| 500 | 14.8151 | 62.5 | 35.4 | 32.7 | 22.979 |

By 600 K the least free energy has left the volumes in the fit, and no value is given.

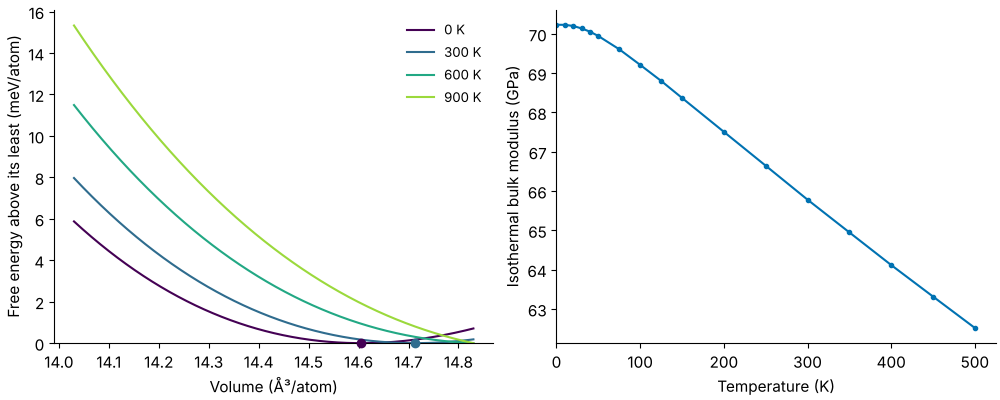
The fitted quasi-harmonic free energy of ordering F1-7 against volume, each curve measured from its own lowest value, with a dot on each minimum that lies inside the range (left). The bulk modulus is the curvature at the minimum (right).

#### Error bars

The first-order calculation was repeated with a supercell of 1140 atoms, a mesh of 6×6×4 and strains of ±1.0%. Its lowest mode is 0.47i THz. At 300 K the two runs give the following.

| Run | α along a (10⁻⁶/K) | along b | along c | α volume | γ = αBV/Cv | Static B (GPa) | Cp (J/(K mol of atoms)) | Entropy (J/(K mol of atoms)) |
| --- | --- | --- | --- | --- | --- | --- | --- | --- |
| Main | 2.30 | 5.04 | 22.52 | 30.89 | 0.97 | 71.12 | 19.99 | 23.90 |
| Repeated | 2.15 | 4.94 | 23.98 | 31.75 | 1.00 | 70.95 | 19.99 | 23.87 |

The fit over volume was repeated without an outer volume.

| Fit | B (GPa) | α volume (10⁻⁶/K) |
| --- | --- | --- |
| All volumes | 65.78 | 33.20 |
| Without the smallest | 66.47 | 32.41 |

The potential was tested against r²SCAN+rVV10 in a cell of 60 atoms of ordering F1-7, at rest and with every atom moved at random by about 0.06 Å along each axis, one way and then the opposite way. The part of the forces that changes sign is harmonic, and the part that keeps its sign is anharmonic.

| Part | DFT's rms force (eV/Å) | The potential's over DFT's, by least squares | Rms miss |
| --- | --- | --- | --- |
| Harmonic | 1.6021 | 1.01 | 3% |
| Anharmonic | 0.5810 | 1.00 | 2% |

Scaling each set of constants to match DFT gives a further row. The expansion goes as the cubic constants over the square of the harmonic ones, γ as their plain ratio, B as the harmonic ones, and the entropy as −1.5R times their logarithm.

| Value | Source | Arithmetic | Change |
| --- | --- | --- | --- |
| Volume expansion, first order (10⁻⁶/K) | supercell, mesh and strain | 31.75 − 30.89 | 0.86 |
| Volume expansion, first order (10⁻⁶/K) | the two theories | 33.20 − 30.89 | 2.31 |
| Volume expansion, first order (10⁻⁶/K) | the potential against DFT | 30.89 × (1.01²/1.00 − 1) | 0.62 |
| Volume expansion, quasi-harmonic over volume (10⁻⁶/K) | the two theories | 30.89 − 33.20 | −2.31 |
| Volume expansion, quasi-harmonic over volume (10⁻⁶/K) | the fit's range | 32.41 − 33.20 | −0.79 |
| Volume expansion, quasi-harmonic over volume (10⁻⁶/K) | the potential against DFT | 33.20 × (1.01²/1.00 − 1) | 0.67 |
| Grüneisen parameter, αBV/Cv | supercell, mesh and strain | 1.00 − 0.97 | 0.03 |
| Grüneisen parameter, αBV/Cv | the two theories | 2.31 × 0.0315, which is BV/Cv in 10⁶ K | 0.07 |
| Grüneisen parameter, αBV/Cv | the potential against DFT | 0.97 × (1.01/1.00 − 1) | 0.01 |
| Cp (J/(K mol of atoms)) | supercell, mesh and strain | 19.99 − 19.99 | 0.00 |
| Cp (J/(K mol of atoms)) | the expansion's bar | 2 × 2.54/34.35 × 0.20, which is Cp − Cv; 34.35 is the sum of the principal expansions without their signs | 0.03 |
| Vibrational entropy (J/(K mol of atoms)) | supercell, mesh and strain | 23.87 − 23.90 | −0.03 |
| Vibrational entropy (J/(K mol of atoms)) | the potential against DFT | 1.5R × ln 1.01 | 0.12 |
| Static bulk modulus (GPa) | supercell, mesh and strain | 70.95 − 71.12 | −0.17 |
| Static bulk modulus (GPa) | the potential against DFT | 71.12 × (1/1.01 − 1) | −0.70 |
| Bulk modulus, quasi-harmonic over volume (GPa) | the fit's range | 66.47 − 65.78 | 0.69 |
| Bulk modulus, quasi-harmonic over volume (GPa) | the potential against DFT | 65.78 × (1/1.01 − 1) | −0.65 |

A value's bar is the root of the sum of the squares of its changes, and at least one in the last place that is printed.

### Ordering F1-2

The ordering (P1, 60 atoms) was taken from DFT and relaxed again in the learned potential, since phonons need a structure at rest in the forces that are used. Its volume went from 14.607 to 14.549 Å³ per atom, a change of −0.4%, and the furthest that an atom moved within the cell was 0.034 Å. The conventional cell is then a = 8.115, b = 8.843 and c = 14.323 Å, with α = 73.1°, β = 84.5° and γ = 62.7°.

The force constants come from moving each of the 60 atoms of the primitive cell by ±0.02 Å along three axes, in a supercell of 2760 atoms whose shortest repeat is 36.2 Å. On a mesh of 8×8×4 wave vectors, which avoids Γ, the frequencies reach 28.50 THz and average 9.78 THz. The lowest is 0.15 THz, so none on this mesh is imaginary.

The softest interpolated modes were calculated again in supercells that hold their wave vectors, which are given in the conventional cell's reciprocal axes.

| q | Atoms in the supercell | Lowest mode as interpolated (THz) | Calculated directly (THz) |
| --- | --- | --- | --- |
| (0, 0, 1/5) | 300 | 0.35i | 0.23 |
| (0, 0, 1/4) | 240 | 0.35i | 0.28 |

The mesh's modes are spread as follows, per atom of the crystal. Each mode is divided among the elements by their shares of its kinetic energy.

| Frequency (THz) | All | O | K | Rb | Nb | Tl |
| --- | --- | --- | --- | --- | --- | --- |
| 0.00 to 0.95 | 0.0082 | 0.0013 | 0.0004 | 0.0008 | 0.0025 | 0.0033 |
| 0.95 to 1.90 | 0.2104 | 0.0068 | 0.0012 | 0.0102 | 0.0119 | 0.1803 |
| 1.90 to 2.85 | 0.1858 | 0.0184 | 0.0034 | 0.1263 | 0.0291 | 0.0087 |
| 2.85 to 3.80 | 0.1512 | 0.0385 | 0.0122 | 0.0401 | 0.0571 | 0.0034 |
| 3.80 to 4.75 | 0.2335 | 0.0798 | 0.0427 | 0.0142 | 0.0948 | 0.0021 |
| 4.75 to 5.70 | 0.2717 | 0.0991 | 0.0962 | 0.0050 | 0.0705 | 0.0010 |
| 5.70 to 6.65 | 0.1820 | 0.1027 | 0.0311 | 0.0017 | 0.0461 | 0.0004 |
| 6.65 to 7.60 | 0.1855 | 0.1344 | 0.0076 | 0.0010 | 0.0424 | 0.0002 |
| 7.60 to 8.55 | 0.2052 | 0.1430 | 0.0027 | 0.0004 | 0.0589 | 0.0001 |
| 8.55 to 9.50 | 0.1148 | 0.0832 | 0.0008 | 0.0001 | 0.0308 | 0.0001 |
| 9.50 to 10.45 | 0.1730 | 0.1376 | 0.0005 | 0.0001 | 0.0347 | 0.0001 |
| 10.45 to 11.40 | 0.1509 | 0.1278 | 0.0003 | 0.0001 | 0.0227 | 0.0001 |
| 11.40 to 12.35 | 0.1495 | 0.1295 | 0.0003 | 0.0001 | 0.0196 | 0.0001 |
| 12.35 to 13.30 | 0.1025 | 0.0896 | 0.0002 | 0.0000 | 0.0126 | 0.0000 |
| 13.30 to 14.25 | 0.0655 | 0.0577 | 0.0002 | 0.0000 | 0.0076 | 0.0000 |
| 14.25 to 15.20 | 0.0264 | 0.0237 | 0.0000 | 0.0000 | 0.0027 | 0.0000 |
| 15.20 to 16.15 | 0.0190 | 0.0177 | 0.0000 | 0.0000 | 0.0013 | 0.0000 |
| 16.15 to 17.10 | 0.0283 | 0.0263 | 0.0000 | 0.0000 | 0.0020 | 0.0000 |
| 17.10 to 18.05 | 0.0432 | 0.0394 | 0.0000 | 0.0000 | 0.0038 | 0.0000 |
| 18.05 to 19.00 | 0.0464 | 0.0431 | 0.0000 | 0.0000 | 0.0033 | 0.0000 |
| 19.00 to 19.95 | 0.0645 | 0.0578 | 0.0000 | 0.0000 | 0.0066 | 0.0000 |
| 19.95 to 20.90 | 0.0525 | 0.0455 | 0.0000 | 0.0000 | 0.0069 | 0.0000 |
| 20.90 to 21.85 | 0.0824 | 0.0718 | 0.0000 | 0.0000 | 0.0106 | 0.0000 |
| 21.85 to 22.80 | 0.0406 | 0.0343 | 0.0000 | 0.0000 | 0.0063 | 0.0000 |
| 22.80 to 23.75 | 0.0105 | 0.0092 | 0.0000 | 0.0000 | 0.0014 | 0.0000 |
| 23.75 to 24.70 | 0.0188 | 0.0174 | 0.0000 | 0.0000 | 0.0013 | 0.0000 |
| 24.70 to 25.65 | 0.0315 | 0.0289 | 0.0000 | 0.0000 | 0.0026 | 0.0000 |
| 25.65 to 26.60 | 0.0668 | 0.0623 | 0.0000 | 0.0000 | 0.0044 | 0.0000 |
| 26.60 to 27.56 | 0.0477 | 0.0445 | 0.0000 | 0.0000 | 0.0032 | 0.0000 |
| 27.56 to 28.51 | 0.0316 | 0.0290 | 0.0000 | 0.0000 | 0.0027 | 0.0000 |

#### Heat capacity and entropy

With x = hν/kT, a mode adds k·x²eˣ/(eˣ − 1)² to the heat capacity, k[x/(eˣ − 1) − ln(1 − e⁻ˣ)] to the entropy, and hν/2 + kT ln(1 − e⁻ˣ) to the free energy. These are averaged over the mesh, and given per atom. The mean square frequency is 144.27 THz², which corresponds to a Debye temperature of (h/k)·√(5⟨ν²⟩/3) = 744 K.

| T (K) | Free energy (meV) | Energy (meV) | Entropy (k) | Cv (k) | Cv (J/(g K)) |
| --- | --- | --- | --- | --- | --- |
| 0 | 60.67 | 60.67 | 0.0000 | 0.0000 | 0.0000 |
| 30 | 60.58 | 60.89 | 0.1182 | 0.2481 | 0.0412 |
| 40 | 60.44 | 61.16 | 0.2082 | 0.3852 | 0.0639 |
| 50 | 60.22 | 61.55 | 0.3094 | 0.5275 | 0.0875 |
| 75 | 59.26 | 63.07 | 0.5901 | 0.8762 | 0.1454 |
| 100 | 57.67 | 65.30 | 0.8855 | 1.1846 | 0.1966 |
| 125 | 55.44 | 68.14 | 1.1786 | 1.4432 | 0.2395 |
| 150 | 52.60 | 71.48 | 1.4612 | 1.6569 | 0.2749 |
| 200 | 45.15 | 79.36 | 1.9852 | 1.9821 | 0.3289 |
| 250 | 35.57 | 88.43 | 2.4536 | 2.2124 | 0.3671 |
| 300 | 24.08 | 98.34 | 2.8725 | 2.3792 | 0.3948 |
| 350 | 10.88 | 108.87 | 3.2490 | 2.5021 | 0.4152 |
| 400 | −3.87 | 119.86 | 3.5894 | 2.5942 | 0.4304 |
| 450 | −20.01 | 131.19 | 3.8992 | 2.6643 | 0.4421 |
| 500 | −37.43 | 142.79 | 4.1828 | 2.7185 | 0.4511 |
| 600 | −75.70 | 166.57 | 4.6858 | 2.7951 | 0.4638 |
| 700 | −117.99 | 190.89 | 5.1206 | 2.8449 | 0.4720 |
| 800 | −163.80 | 215.56 | 5.5029 | 2.8788 | 0.4777 |
| 900 | −212.71 | 240.48 | 5.8434 | 2.9029 | 0.4817 |
| 1000 | −264.41 | 265.57 | 6.1502 | 2.9206 | 0.4846 |

#### Stiffness

The cell was strained by ±0.6% in each of the six Voigt directions, with shears as engineering strains, and its atoms were relaxed each time. x, y and z are the Cartesian axes in which the conventional cell's unit vectors are a = (1.000, 0.000, 0.000), b = (0.459, 0.889, 0.000), c = (0.096, 0.278, 0.956). Stresses are in GPa, and positive in tension.

| Strain | xx | yy | zz | yz | xz | xy | Energy (meV/atom) | Largest shift (Å) |
| --- | --- | --- | --- | --- | --- | --- | --- | --- |
| +xx | 0.788 | 0.346 | 0.213 | −0.004 | 0.032 | −0.001 | 0.223 | 0.017 |
| −xx | −0.895 | −0.366 | −0.215 | 0.003 | −0.034 | 0.001 | 0.242 | 0.018 |
| +yy | 0.344 | 1.365 | 0.312 | −0.011 | −0.017 | 0.007 | 0.378 | 0.019 |
| −yy | −0.366 | −1.411 | −0.328 | 0.004 | 0.019 | −0.002 | 0.383 | 0.020 |
| +zz | 0.199 | 0.302 | 0.536 | −0.004 | −0.031 | −0.001 | 0.155 | 0.025 |
| −zz | −0.216 | −0.327 | −0.593 | 0.003 | 0.040 | 0.001 | 0.164 | 0.023 |
| +yz | −0.004 | −0.007 | −0.002 | 0.090 | −0.007 | 0.016 | 0.027 | 0.031 |
| −yz | 0.004 | 0.005 | 0.007 | −0.089 | 0.001 | −0.016 | 0.027 | 0.031 |
| +xz | 0.033 | −0.019 | −0.036 | −0.004 | 0.108 | −0.002 | 0.032 | 0.027 |
| −xz | −0.031 | 0.018 | 0.039 | 0.004 | −0.112 | 0.002 | 0.033 | 0.027 |
| +xy | −0.006 | 0.000 | −0.002 | 0.016 | −0.002 | 0.407 | 0.113 | 0.006 |
| −xy | −0.003 | −0.007 | −0.001 | −0.016 | 0.003 | −0.407 | 0.114 | 0.006 |

Each column of the stiffness is the difference between two such stresses over 0.012. So C₁₁ = (0.788 − (−0.895))/0.012 = 140.3 GPa. Making the matrix symmetric and giving it the relaxed structure's symmetry changes no entry by more than 0.6 GPa.

| C (GPa) | xx | yy | zz | yz | xz | xy |
| --- | --- | --- | --- | --- | --- | --- |
| xx | 140.3 | 59.2 | 35.1 | −0.6 | 5.4 | −0.2 |
| yy | 59.2 | 231.3 | 52.9 | −1.1 | −3.0 | 0.6 |
| zz | 35.1 | 52.9 | 94.1 | −0.6 | −6.1 | −0.2 |
| yz | −0.6 | −1.1 | −0.6 | 14.9 | −0.6 | 2.7 |
| xz | 5.4 | −3.0 | −6.1 | −0.6 | 18.3 | −0.4 |
| xy | −0.2 | 0.6 | −0.2 | 2.7 | −0.4 | 67.8 |

Its least eigenvalue is 14.6 GPa, so it resists every strain. Its inverse is the compliance S, and one over the sum of S's upper left nine entries is the static bulk modulus under even pressure, 71.0 GPa.

#### Grüneisen parameters

The force constants were calculated again in each of the twelve strained cells. A mode with eigenvector e and angular frequency ω then has γᵢ = −⟨e|∂D/∂εᵢ|e⟩/(2ω²) = −∂ln ω/∂εᵢ, where D is the dynamical matrix, and its volume parameter is the mean of γ along x, y and z. The optical modes at Γ are these. Modes within 0.005 THz share their mean. No separate long-range electric term is added to the phonons, so the splitting of longitudinal from transverse optical modes is missing at Γ and rough near it.

| Mode | THz | Mostly | γ xx | γ yy | γ zz | γ volume |
| --- | --- | --- | --- | --- | --- | --- |
| 4 | 1.19 | Tl 82% | 0.68 | 4.29 | 3.61 | 2.86 |
| 5 | 1.22 | Tl 83% | −1.12 | 3.47 | 3.66 | 2.00 |
| 6 | 1.26 | Tl 79% | 0.34 | 2.78 | 3.04 | 2.06 |
| 7 | 1.28 | Tl 92% | 0.81 | 2.57 | 5.51 | 2.96 |
| 8 | 1.31 | Tl 89% | −1.59 | 0.54 | 2.32 | 0.42 |
| 9 | 1.39 | Tl 92% | 1.25 | 2.07 | 3.48 | 2.27 |
| 10 | 1.43 | Tl 89% | 0.84 | 2.54 | 3.58 | 2.32 |
| 11 | 1.48 | Tl 86% | 1.05 | 2.42 | 3.37 | 2.28 |
| 12 | 1.51 | Tl 89% | 1.42 | 2.40 | 3.08 | 2.30 |
| 13 | 1.57 | Tl 76% | 0.49 | 2.12 | 3.17 | 1.93 |
| 14 | 1.65 | Tl 86% | 0.52 | 2.75 | 2.74 | 2.00 |
| 15 | 1.82 | Tl 66% | −0.04 | 0.85 | 2.20 | 1.00 |
| 16 | 1.92 | Rb 31% | 0.56 | 0.72 | 1.62 | 0.96 |
| 17 | 2.12 | Rb 41% | 0.56 | 1.75 | 2.15 | 1.49 |
| 18 | 2.38 | Rb 85% | 1.72 | 3.09 | 6.23 | 3.68 |
| 19 | 2.45 | Rb 85% | 1.61 | 3.33 | 6.91 | 3.95 |
| 20 | 2.51 | Rb 82% | 1.36 | 2.63 | 6.84 | 3.61 |
| 21 | 2.61 | Rb 74% | 1.44 | 2.18 | 3.34 | 2.32 |
| 22 | 2.65 | Rb 77% | 1.48 | 1.94 | 2.68 | 2.03 |
| 23 | 2.76 | Rb 81% | 1.76 | 2.70 | 2.81 | 2.42 |
| 24 | 2.80 | Rb 79% | 1.34 | 2.28 | 3.31 | 2.31 |
| 25 | 2.82 | Rb 81% | 1.68 | 2.88 | 4.76 | 3.10 |
| 26 | 2.83 | Rb 71% | 1.21 | 2.76 | 2.30 | 2.09 |
| 27 | 2.96 | Rb 69% | 1.38 | 1.83 | 1.90 | 1.70 |
| 28 | 3.08 | Rb 59% | 0.74 | 3.02 | 1.61 | 1.79 |
| 29 | 3.26 | Rb 52% | 1.05 | 1.27 | 1.76 | 1.36 |
| 30 | 3.54 | Nb 54% | 0.67 | 0.65 | 1.17 | 0.83 |
| 31 | 3.80 | O 45% | −1.23 | 7.00 | 0.84 | 2.20 |
| 32 | 3.83 | Nb 69% | 0.18 | 0.78 | 0.20 | 0.39 |
| 33 | 3.88 | Nb 47% | 0.60 | 0.78 | 0.86 | 0.75 |
| 34 | 3.93 | Nb 49% | 0.46 | 1.29 | 0.93 | 0.89 |
| 35 | 3.98 | Nb 48% | −3.04 | 11.78 | 0.94 | 3.23 |
| 36 | 4.03 | K 35% | 0.65 | 0.79 | 0.48 | 0.64 |
| 37 | 4.05 | Nb 51% | 0.12 | 0.52 | 1.63 | 0.76 |
| 38 | 4.10 | Nb 53% | 0.48 | 0.66 | 2.22 | 1.12 |
| 39 | 4.17 | Nb 47% | 0.98 | 0.75 | 1.09 | 0.94 |
| 40 | 4.20 | Nb 44% | 0.41 | 0.66 | 1.01 | 0.69 |
| 41 | 4.21 | Nb 46% | 0.62 | 0.73 | 1.41 | 0.92 |
| 42 | 4.23 | Nb 46% | 1.37 | 0.84 | 1.11 | 1.11 |
| 43 | 4.29 | Nb 69% | −1.99 | 0.24 | 0.41 | −0.44 |
| 44 | 4.41 | O 43% | −0.38 | 4.45 | 0.94 | 1.67 |
| 45 | 4.48 | O 42% | 0.64 | 1.08 | 1.31 | 1.01 |
| 46 | 4.61 | O 34% | −0.34 | 5.41 | 0.61 | 1.89 |
| 47 | 4.71 | O 49% | 0.83 | 1.18 | 1.13 | 1.05 |
| 48 | 4.73 | Nb 58% | −0.17 | 0.82 | 0.65 | 0.43 |
| 49 | 4.77 | K 61% | 2.20 | 1.06 | 0.76 | 1.34 |
| 50 | 4.83 | O 47% | 0.78 | 1.49 | 1.09 | 1.12 |
| 51 | 4.84 | K 64% | 1.40 | 1.48 | 0.92 | 1.27 |
| 52 | 4.91 | O 42% | 1.14 | 1.06 | 0.97 | 1.06 |
| 53 | 4.95 | K 41% | 0.85 | 1.03 | 1.10 | 1.00 |
| 54 | 4.98 | O 57% | 0.05 | 1.54 | 0.84 | 0.81 |
| 55 | 5.00 | O 60% | 1.11 | 0.70 | 1.29 | 1.03 |
| 56 | 5.10 | O 48% | 2.00 | −0.10 | 0.96 | 0.95 |
| 57 | 5.14 | O 57% | 0.84 | 0.92 | 1.10 | 0.96 |
| 58 | 5.18 | K 76% | 1.49 | 1.34 | 0.97 | 1.27 |
| 59 | 5.39 | O 57% | 1.41 | 1.06 | 0.42 | 0.96 |
| 60 | 5.44 | O 47% | 1.46 | 0.67 | 0.76 | 0.96 |
| 61 | 5.47 | K 65% | 0.93 | 1.72 | 1.03 | 1.23 |
| 62 | 5.53 | O 64% | 1.53 | 0.79 | 0.88 | 1.06 |
| 63 | 5.54 | O 41% | 1.66 | 1.13 | 0.66 | 1.15 |
| 64 | 5.64 | O 50% | 0.92 | 1.70 | 0.72 | 1.11 |
| 65 | 5.69 | O 54% | 1.38 | 0.87 | 0.60 | 0.95 |
| 66 | 5.93 | O 67% | 0.45 | 0.15 | 0.79 | 0.46 |
| 67 | 6.04 | O 65% | 0.19 | 0.11 | 0.95 | 0.42 |
| 68 | 6.16 | O 51% | 1.69 | 0.50 | 0.81 | 1.00 |
| 69 | 6.20 | O 49% | 1.76 | 1.08 | 0.80 | 1.21 |
| 70 | 6.21 | O 41% | 1.29 | 1.11 | 0.90 | 1.10 |
| 71 | 6.37 | O 84% | 0.62 | −0.27 | 0.75 | 0.37 |
| 72 | 6.38 | O 75% | 0.93 | −0.56 | 0.62 | 0.33 |
| 73 | 6.47 | O 85% | −0.72 | 1.22 | 1.01 | 0.50 |
| 74 | 6.53 | Nb 49% | 0.04 | 0.03 | 1.17 | 0.41 |
| 75 | 6.65 | O 63% | 0.84 | 0.15 | 0.69 | 0.56 |
| 76 | 6.73 | O 59% | 1.93 | 0.51 | 0.44 | 0.96 |
| 77 | 7.08 | O 76% | 1.32 | 1.67 | 0.53 | 1.18 |
| 78 | 7.17 | O 70% | 0.31 | 0.92 | 0.67 | 0.63 |
| 79 | 7.19 | O 64% | 0.87 | 0.53 | 0.55 | 0.65 |
| 80 | 7.22 | O 79% | 0.55 | 0.09 | 0.57 | 0.40 |
| 81 | 7.25 | O 75% | −1.56 | 2.81 | 0.32 | 0.52 |
| 82 | 7.34 | O 68% | 0.17 | 1.32 | 0.39 | 0.63 |
| 83 | 7.37 | O 71% | 0.83 | 0.48 | 0.71 | 0.67 |
| 84 | 7.50 | O 93% | −0.75 | 0.85 | 0.25 | 0.12 |
| 85 | 7.60 | O 52% | 3.21 | 0.67 | 0.04 | 1.31 |
| 86 | 7.62 | O 71% | 0.98 | 2.14 | 0.32 | 1.14 |
| 87 | 7.71 | Nb 49% | 0.56 | 1.75 | 0.15 | 0.82 |
| 88 | 7.71 | O 84% | 0.56 | 1.75 | 0.15 | 0.82 |
| 89 | 7.93 | O 78% | −0.50 | 1.32 | −0.01 | 0.27 |
| 90 | 7.95 | O 59% | −0.91 | 1.33 | 0.05 | 0.16 |
| 91 | 7.96 | O 55% | 0.33 | 1.76 | 0.23 | 0.77 |
| 92 | 7.98 | Nb 66% | 1.91 | 2.55 | 0.35 | 1.60 |
| 93 | 8.02 | O 77% | −1.22 | 0.82 | 0.11 | −0.10 |
| 94 | 8.19 | O 87% | 0.87 | 0.50 | 0.47 | 0.62 |
| 95 | 8.33 | O 79% | 0.43 | 1.25 | 0.17 | 0.62 |
| 96 | 8.39 | O 50% | 0.80 | 2.52 | −0.01 | 1.10 |
| 97 | 8.44 | Nb 51% | 1.09 | 2.37 | −0.03 | 1.15 |
| 98 | 8.51 | Nb 56% | 0.64 | 3.17 | −0.05 | 1.25 |
| 99 | 8.66 | Nb 51% | 1.63 | 2.51 | −0.07 | 1.36 |
| 100 | 8.67 | O 69% | −0.46 | 1.08 | 0.14 | 0.25 |
| 101 | 8.75 | O 86% | 0.42 | 2.03 | −0.14 | 0.77 |
| 102 | 8.82 | Nb 51% | 3.19 | 0.80 | 0.12 | 1.37 |
| 103 | 8.85 | Nb 63% | 1.93 | 1.18 | 0.17 | 1.09 |
| 104 | 8.92 | O 90% | 0.98 | −0.21 | 0.48 | 0.42 |
| 105 | 9.09 | O 95% | −2.12 | 0.84 | 0.31 | −0.33 |
| 106 | 9.39 | Nb 51% | 1.06 | 0.42 | 0.19 | 0.55 |
| 107 | 9.53 | O 57% | 0.90 | 0.38 | 0.11 | 0.46 |
| 108 | 9.64 | O 98% | 0.41 | −0.63 | 0.08 | −0.05 |
| 109 | 9.67 | O 91% | 0.17 | −0.20 | 0.24 | 0.07 |
| 110 | 9.70 | O 90% | 0.33 | −0.19 | 0.11 | 0.09 |
| 111 | 9.72 | O 92% | 0.25 | −0.30 | 0.21 | 0.05 |
| 112 | 9.78 | O 83% | −0.77 | 0.09 | 0.36 | −0.10 |
| 113 | 10.14 | O 94% | −0.37 | 0.02 | −0.06 | −0.14 |
| 114 | 10.34 | O 79% | −0.79 | 0.74 | 0.25 | 0.07 |
| 115 | 10.36 | O 79% | −1.27 | −0.39 | 0.21 | −0.49 |
| 116 | 10.44 | O 80% | −0.18 | 0.14 | 0.45 | 0.14 |
| 117 | 10.48 | O 87% | −0.10 | −0.07 | 0.33 | 0.06 |
| 118 | 10.60 | O 83% | −0.29 | 0.64 | 0.05 | 0.13 |
| 119 | 10.61 | O 90% | 0.19 | 0.34 | −0.08 | 0.15 |
| 120 | 10.68 | O 93% | 0.54 | 0.37 | 0.05 | 0.32 |
| 121 | 10.83 | O 83% | −1.13 | 0.15 | 0.34 | −0.22 |
| 122 | 10.99 | O 97% | 0.61 | 0.18 | 0.14 | 0.31 |
| 123 | 11.01 | O 97% | 0.56 | 0.24 | 0.12 | 0.31 |
| 124 | 11.16 | O 95% | 0.27 | 0.12 | 0.24 | 0.21 |
| 125 | 11.21 | O 96% | 0.21 | 0.20 | 0.23 | 0.21 |
| 126 | 11.44 | O 97% | −0.02 | 0.39 | 0.54 | 0.30 |
| 127 | 11.66 | O 69% | 0.07 | 1.30 | 0.18 | 0.52 |
| 128 | 11.74 | O 66% | 0.22 | 1.72 | 0.34 | 0.76 |
| 129 | 11.77 | O 79% | −0.03 | 0.00 | 0.11 | 0.02 |
| 130 | 11.95 | O 97% | 0.84 | 0.37 | 0.09 | 0.44 |
| 131 | 12.03 | O 94% | 0.72 | 0.27 | 0.17 | 0.39 |
| 132 | 12.24 | O 97% | 0.57 | 0.12 | 0.17 | 0.29 |
| 133 | 12.35 | O 98% | 0.61 | 0.21 | 0.15 | 0.32 |
| 134 | 12.43 | O 89% | 0.27 | 0.16 | 0.38 | 0.27 |
| 135 | 12.49 | O 88% | 0.26 | 0.15 | 0.33 | 0.25 |
| 136 | 12.62 | O 56% | 0.06 | 0.76 | 0.06 | 0.30 |
| 137 | 12.78 | O 90% | 0.69 | 0.12 | 0.20 | 0.34 |
| 138 | 12.79 | O 89% | 0.65 | 0.11 | 0.23 | 0.33 |
| 139 | 12.91 | O 80% | −0.22 | −0.49 | 0.51 | −0.07 |
| 140 | 13.25 | O 98% | −0.60 | 0.56 | 0.55 | 0.17 |
| 141 | 13.29 | O 97% | −0.52 | 0.58 | 0.63 | 0.23 |
| 142 | 13.81 | O 62% | 0.12 | 1.37 | 0.16 | 0.55 |
| 143 | 13.97 | O 95% | −0.18 | 0.61 | 0.49 | 0.31 |
| 144 | 14.50 | O 96% | 0.65 | 5.25 | 0.69 | 2.20 |
| 145 | 15.35 | O 100% | 0.90 | 4.30 | 0.20 | 1.80 |
| 146 | 15.39 | O 80% | −0.49 | −0.11 | 0.34 | −0.09 |
| 147 | 16.76 | O 94% | −1.18 | 1.87 | 0.11 | 0.27 |
| 148 | 16.95 | O 89% | −0.18 | 4.12 | 0.39 | 1.44 |
| 149 | 16.97 | O 89% | −0.11 | 4.34 | 0.38 | 1.53 |
| 150 | 17.23 | O 89% | −0.53 | 3.97 | 0.28 | 1.24 |
| 151 | 17.24 | O 89% | −0.39 | 4.10 | 0.35 | 1.36 |
| 152 | 17.63 | O 95% | −1.20 | 1.33 | 0.03 | 0.05 |
| 153 | 18.24 | O 99% | 0.01 | 3.75 | 0.41 | 1.39 |
| 154 | 18.90 | O 91% | −0.12 | 2.16 | 0.60 | 0.88 |
| 155 | 19.00 | O 92% | −0.19 | 2.65 | 0.51 | 0.99 |
| 156 | 19.24 | O 89% | −0.16 | 1.37 | 0.59 | 0.60 |
| 157 | 19.61 | O 87% | 0.38 | 2.01 | 0.54 | 0.98 |
| 158 | 20.10 | O 87% | −0.25 | 0.94 | 0.42 | 0.37 |
| 159 | 20.26 | O 86% | −0.47 | 0.35 | 0.48 | 0.12 |
| 160 | 20.44 | O 86% | −0.55 | 0.36 | 0.60 | 0.14 |
| 161 | 20.57 | O 87% | −0.62 | 0.27 | 0.50 | 0.05 |
| 162 | 20.78 | O 91% | −0.52 | 0.98 | 0.40 | 0.29 |
| 163 | 21.28 | O 90% | −0.94 | 0.70 | 0.39 | 0.05 |
| 164 | 21.29 | O 89% | −0.93 | 0.36 | 0.46 | −0.04 |
| 165 | 21.39 | O 86% | −0.52 | 0.67 | 0.56 | 0.24 |
| 166 | 21.41 | O 84% | −0.34 | 0.63 | 0.63 | 0.31 |
| 167 | 22.07 | O 84% | −0.70 | −0.08 | 0.44 | −0.11 |
| 168 | 22.25 | O 84% | −0.53 | 0.02 | 0.53 | 0.01 |
| 169 | 22.51 | O 91% | −0.61 | 0.14 | 0.40 | −0.02 |
| 170 | 24.42 | O 95% | −0.06 | 0.96 | 0.39 | 0.43 |
| 171 | 24.46 | O 98% | 0.22 | 1.97 | 0.33 | 0.84 |
| 172 | 24.63 | O 86% | −0.11 | 0.04 | 0.38 | 0.10 |
| 173 | 25.64 | O 89% | 0.02 | 0.21 | 0.71 | 0.31 |
| 174 | 25.97 | O 97% | 0.34 | 1.70 | 0.42 | 0.82 |
| 175 | 26.46 | O 95% | 0.79 | 0.94 | 0.22 | 0.65 |
| 176 | 26.49 | O 95% | 0.79 | 0.94 | 0.19 | 0.64 |
| 177 | 27.30 | O 93% | 0.77 | 0.31 | 0.16 | 0.42 |
| 178 | 27.32 | O 93% | 0.79 | 0.31 | 0.15 | 0.42 |
| 179 | 28.22 | O 93% | 0.76 | 0.31 | 0.21 | 0.43 |
| 180 | 28.25 | O 93% | 0.77 | 0.30 | 0.20 | 0.42 |

Over the whole mesh, with the branches numbered by frequency at each wave vector:

| Branch | Range (THz) | Mean γ | Its standard deviation | Heat capacity at 300 K (k) | Mostly |
| --- | --- | --- | --- | --- | --- |
| 1 | 0.15 to 1.11 | 2.30 | 1.01 | 0.998 | Tl 76% |
| 2 | 0.29 to 1.21 | 2.26 | 0.70 | 0.998 | Tl 79% |
| 3 | 0.57 to 1.26 | 1.75 | 0.82 | 0.997 | Tl 86% |
| 4 | 1.03 to 1.31 | 1.81 | 0.67 | 0.997 | Tl 89% |
| 5 | 1.14 to 1.38 | 1.41 | 0.65 | 0.996 | Tl 89% |
| 6 | 1.24 to 1.41 | 1.78 | 0.52 | 0.996 | Tl 88% |
| 7 | 1.29 to 1.44 | 1.73 | 0.60 | 0.996 | Tl 90% |
| 8 | 1.31 to 1.46 | 1.83 | 0.47 | 0.996 | Tl 90% |
| 9 | 1.38 to 1.49 | 1.92 | 0.35 | 0.996 | Tl 91% |
| 10 | 1.43 to 1.52 | 1.76 | 0.43 | 0.995 | Tl 90% |
| 11 | 1.48 to 1.57 | 1.92 | 0.28 | 0.995 | Tl 90% |
| 12 | 1.52 to 1.62 | 1.73 | 0.43 | 0.995 | Tl 89% |
| 13 | 1.59 to 2.15 | 1.81 | 0.40 | 0.993 | Tl 33% |
| 14 | 1.66 to 2.24 | 1.99 | 0.26 | 0.992 | Rb 39% |
| 15 | 1.74 to 2.28 | 2.53 | 0.53 | 0.990 | Rb 57% |
| 16 | 1.94 to 2.36 | 2.32 | 0.61 | 0.989 | Rb 62% |
| 17 | 2.16 to 2.41 | 2.71 | 0.64 | 0.988 | Rb 72% |
| 18 | 2.29 to 2.45 | 2.92 | 0.51 | 0.988 | Rb 77% |
| 19 | 2.39 to 2.52 | 2.89 | 0.57 | 0.987 | Rb 76% |
| 20 | 2.44 to 2.59 | 2.84 | 0.43 | 0.987 | Rb 75% |
| 21 | 2.52 to 2.65 | 2.23 | 0.35 | 0.986 | Rb 72% |
| 22 | 2.59 to 2.72 | 2.15 | 0.64 | 0.985 | Rb 68% |
| 23 | 2.63 to 2.80 | 1.95 | 0.42 | 0.984 | Rb 68% |
| 24 | 2.67 to 2.91 | 1.93 | 0.52 | 0.983 | Rb 61% |
| 25 | 2.76 to 2.99 | 1.85 | 0.39 | 0.983 | Rb 63% |
| 26 | 2.84 to 3.11 | 1.84 | 0.42 | 0.982 | Rb 54% |
| 27 | 2.92 to 3.22 | 1.96 | 0.41 | 0.980 | Rb 41% |
| 28 | 2.98 to 3.38 | 1.63 | 0.42 | 0.978 | Nb 41% |
| 29 | 3.08 to 3.56 | 1.54 | 0.32 | 0.976 | Nb 44% |
| 30 | 3.17 to 3.72 | 1.42 | 0.35 | 0.975 | Nb 47% |
| 31 | 3.27 to 3.81 | 1.28 | 0.51 | 0.973 | Nb 43% |
| 32 | 3.33 to 3.85 | 1.11 | 0.61 | 0.972 | Nb 41% |
| 33 | 3.42 to 3.90 | 0.99 | 0.51 | 0.971 | Nb 40% |
| 34 | 3.49 to 3.96 | 1.07 | 0.39 | 0.970 | Nb 42% |
| 35 | 3.60 to 4.07 | 0.99 | 0.37 | 0.969 | Nb 42% |
| 36 | 3.69 to 4.15 | 1.14 | 0.44 | 0.967 | Nb 44% |
| 37 | 3.79 to 4.18 | 1.04 | 0.54 | 0.966 | Nb 43% |
| 38 | 3.90 to 4.24 | 1.02 | 0.47 | 0.965 | Nb 42% |
| 39 | 3.97 to 4.31 | 0.88 | 0.50 | 0.964 | Nb 42% |
| 40 | 4.00 to 4.36 | 0.95 | 0.55 | 0.963 | Nb 41% |
| 41 | 4.05 to 4.39 | 0.89 | 0.53 | 0.962 | Nb 41% |
| 42 | 4.10 to 4.45 | 0.79 | 0.61 | 0.961 | O 40% |
| 43 | 4.19 to 4.51 | 0.89 | 0.43 | 0.960 | Nb 41% |
| 44 | 4.27 to 4.56 | 1.09 | 0.37 | 0.959 | Nb 38% |
| 45 | 4.31 to 4.71 | 1.20 | 0.34 | 0.958 | Nb 36% |
| 46 | 4.46 to 4.77 | 1.17 | 0.40 | 0.956 | Nb 38% |
| 47 | 4.48 to 4.81 | 1.26 | 0.25 | 0.955 | Nb 40% |
| 48 | 4.65 to 4.85 | 1.20 | 0.27 | 0.953 | K 38% |
| 49 | 4.72 to 4.92 | 1.25 | 0.24 | 0.952 | K 41% |
| 50 | 4.82 to 5.00 | 1.20 | 0.28 | 0.950 | K 35% |
| 51 | 4.84 to 5.05 | 1.22 | 0.18 | 0.949 | K 40% |
| 52 | 4.91 to 5.10 | 1.23 | 0.20 | 0.948 | K 39% |
| 53 | 4.96 to 5.17 | 1.14 | 0.18 | 0.947 | O 37% |
| 54 | 4.98 to 5.21 | 1.16 | 0.19 | 0.946 | K 37% |
| 55 | 5.01 to 5.28 | 1.10 | 0.19 | 0.945 | O 39% |
| 56 | 5.09 to 5.31 | 1.11 | 0.15 | 0.944 | O 36% |
| 57 | 5.15 to 5.39 | 1.10 | 0.16 | 0.943 | O 41% |
| 58 | 5.19 to 5.43 | 1.11 | 0.16 | 0.942 | O 44% |
| 59 | 5.30 to 5.51 | 1.13 | 0.15 | 0.940 | K 35% |
| 60 | 5.33 to 5.59 | 1.09 | 0.15 | 0.939 | O 37% |
| 61 | 5.42 to 5.61 | 1.07 | 0.16 | 0.938 | O 41% |
| 62 | 5.49 to 5.66 | 1.12 | 0.19 | 0.936 | O 40% |
| 63 | 5.52 to 5.72 | 1.06 | 0.24 | 0.935 | O 41% |
| 64 | 5.58 to 5.78 | 1.07 | 0.20 | 0.934 | O 47% |
| 65 | 5.63 to 5.85 | 0.98 | 0.26 | 0.932 | O 47% |
| 66 | 5.79 to 6.02 | 0.81 | 0.29 | 0.929 | O 49% |
| 67 | 5.84 to 6.13 | 1.07 | 0.26 | 0.927 | O 47% |
| 68 | 5.94 to 6.18 | 1.12 | 0.32 | 0.925 | O 50% |
| 69 | 6.01 to 6.45 | 1.17 | 0.46 | 0.923 | O 52% |
| 70 | 6.08 to 6.48 | 1.26 | 0.48 | 0.921 | O 55% |
| 71 | 6.16 to 6.58 | 0.84 | 0.33 | 0.918 | O 62% |
| 72 | 6.25 to 6.61 | 0.85 | 0.30 | 0.916 | O 68% |
| 73 | 6.28 to 6.66 | 0.83 | 0.24 | 0.915 | O 65% |
| 74 | 6.33 to 6.72 | 0.82 | 0.25 | 0.913 | O 65% |
| 75 | 6.45 to 6.87 | 0.88 | 0.28 | 0.911 | O 66% |
| 76 | 6.54 to 7.00 | 0.81 | 0.24 | 0.909 | O 67% |
| 77 | 6.62 to 7.05 | 0.90 | 0.15 | 0.907 | O 68% |
| 78 | 6.67 to 7.15 | 0.73 | 0.17 | 0.905 | O 72% |
| 79 | 6.76 to 7.18 | 0.74 | 0.19 | 0.903 | O 74% |
| 80 | 6.88 to 7.23 | 0.79 | 0.18 | 0.901 | O 75% |
| 81 | 6.90 to 7.30 | 0.81 | 0.11 | 0.899 | O 75% |
| 82 | 7.06 to 7.36 | 0.81 | 0.16 | 0.896 | O 77% |
| 83 | 7.13 to 7.51 | 0.77 | 0.19 | 0.894 | O 73% |
| 84 | 7.23 to 7.68 | 0.53 | 0.21 | 0.890 | O 79% |
| 85 | 7.34 to 7.74 | 0.66 | 0.31 | 0.888 | O 74% |
| 86 | 7.44 to 7.82 | 0.83 | 0.33 | 0.886 | O 62% |
| 87 | 7.54 to 7.86 | 0.59 | 0.28 | 0.884 | O 70% |
| 88 | 7.59 to 7.91 | 0.49 | 0.20 | 0.882 | O 74% |
| 89 | 7.63 to 7.93 | 0.62 | 0.33 | 0.881 | O 68% |
| 90 | 7.67 to 8.10 | 0.58 | 0.24 | 0.878 | O 72% |
| 91 | 7.74 to 8.15 | 0.58 | 0.20 | 0.877 | O 73% |
| 92 | 7.79 to 8.18 | 0.56 | 0.24 | 0.875 | O 71% |
| 93 | 7.90 to 8.33 | 0.56 | 0.27 | 0.872 | O 72% |
| 94 | 7.94 to 8.41 | 0.54 | 0.22 | 0.870 | O 75% |
| 95 | 7.99 to 8.53 | 0.52 | 0.33 | 0.867 | O 71% |
| 96 | 8.15 to 8.64 | 0.75 | 0.37 | 0.864 | O 61% |
| 97 | 8.19 to 8.72 | 0.66 | 0.43 | 0.861 | O 67% |
| 98 | 8.23 to 8.78 | 0.55 | 0.45 | 0.859 | O 68% |
| 99 | 8.26 to 8.97 | 0.51 | 0.33 | 0.857 | O 69% |
| 100 | 8.28 to 9.07 | 0.66 | 0.43 | 0.855 | O 70% |
| 101 | 8.57 to 9.23 | 0.43 | 0.35 | 0.848 | O 79% |
| 102 | 8.72 to 9.38 | 0.63 | 0.45 | 0.843 | O 70% |
| 103 | 8.85 to 9.47 | 0.40 | 0.39 | 0.837 | O 71% |
| 104 | 8.94 to 9.52 | 0.31 | 0.44 | 0.833 | O 75% |
| 105 | 9.14 to 9.68 | 0.15 | 0.23 | 0.829 | O 79% |
| 106 | 9.30 to 9.73 | 0.16 | 0.30 | 0.826 | O 77% |
| 107 | 9.46 to 9.86 | 0.07 | 0.18 | 0.823 | O 80% |
| 108 | 9.56 to 9.94 | 0.19 | 0.32 | 0.820 | O 80% |
| 109 | 9.66 to 9.98 | 0.15 | 0.18 | 0.818 | O 80% |
| 110 | 9.70 to 10.08 | 0.19 | 0.16 | 0.815 | O 83% |
| 111 | 9.72 to 10.15 | 0.33 | 0.32 | 0.811 | O 76% |
| 112 | 9.79 to 10.26 | 0.21 | 0.18 | 0.808 | O 80% |
| 113 | 10.10 to 10.37 | 0.35 | 0.30 | 0.804 | O 74% |
| 114 | 10.18 to 10.45 | 0.24 | 0.17 | 0.801 | O 81% |
| 115 | 10.24 to 10.52 | 0.26 | 0.22 | 0.798 | O 79% |
| 116 | 10.32 to 10.62 | 0.29 | 0.23 | 0.796 | O 77% |
| 117 | 10.42 to 10.70 | 0.19 | 0.19 | 0.793 | O 82% |
| 118 | 10.51 to 10.84 | 0.21 | 0.15 | 0.789 | O 84% |
| 119 | 10.55 to 11.00 | 0.21 | 0.13 | 0.786 | O 83% |
| 120 | 10.57 to 11.06 | 0.31 | 0.18 | 0.783 | O 81% |
| 121 | 10.68 to 11.25 | 0.21 | 0.19 | 0.778 | O 87% |
| 122 | 10.82 to 11.32 | 0.28 | 0.19 | 0.774 | O 86% |
| 123 | 10.99 to 11.42 | 0.22 | 0.14 | 0.770 | O 89% |
| 124 | 11.06 to 11.47 | 0.21 | 0.13 | 0.767 | O 89% |
| 125 | 11.22 to 11.54 | 0.23 | 0.11 | 0.764 | O 90% |
| 126 | 11.31 to 11.76 | 0.25 | 0.11 | 0.760 | O 88% |
| 127 | 11.50 to 11.80 | 0.30 | 0.17 | 0.755 | O 84% |
| 128 | 11.66 to 11.90 | 0.22 | 0.15 | 0.750 | O 86% |
| 129 | 11.74 to 12.05 | 0.28 | 0.17 | 0.746 | O 83% |
| 130 | 11.80 to 12.19 | 0.28 | 0.12 | 0.743 | O 84% |
| 131 | 11.93 to 12.29 | 0.28 | 0.09 | 0.739 | O 87% |
| 132 | 11.98 to 12.35 | 0.30 | 0.07 | 0.735 | O 89% |
| 133 | 12.03 to 12.42 | 0.29 | 0.06 | 0.732 | O 89% |
| 134 | 12.13 to 12.54 | 0.31 | 0.04 | 0.729 | O 90% |
| 135 | 12.16 to 12.58 | 0.32 | 0.06 | 0.726 | O 86% |
| 136 | 12.35 to 12.69 | 0.28 | 0.09 | 0.722 | O 85% |
| 137 | 12.63 to 12.98 | 0.24 | 0.21 | 0.715 | O 89% |
| 138 | 12.79 to 13.17 | 0.27 | 0.17 | 0.708 | O 86% |
| 139 | 12.89 to 13.30 | 0.17 | 0.11 | 0.702 | O 87% |
| 140 | 13.08 to 13.39 | 0.27 | 0.10 | 0.695 | O 87% |
| 141 | 13.34 to 13.63 | 0.27 | 0.09 | 0.688 | O 88% |
| 142 | 13.53 to 13.80 | 0.33 | 0.12 | 0.681 | O 85% |
| 143 | 13.66 to 14.00 | 0.26 | 0.07 | 0.674 | O 93% |
| 144 | 13.94 to 15.16 | 1.08 | 0.94 | 0.655 | O 89% |
| 145 | 14.26 to 15.81 | 1.32 | 0.73 | 0.633 | O 89% |
| 146 | 14.44 to 16.44 | 1.62 | 0.46 | 0.617 | O 94% |
| 147 | 15.95 to 17.14 | 1.35 | 0.37 | 0.575 | O 93% |
| 148 | 16.19 to 17.34 | 0.97 | 0.47 | 0.562 | O 93% |
| 149 | 16.85 to 18.01 | 0.91 | 0.36 | 0.541 | O 93% |
| 150 | 17.12 to 18.14 | 1.00 | 0.20 | 0.531 | O 90% |
| 151 | 17.32 to 18.66 | 1.16 | 0.16 | 0.519 | O 92% |
| 152 | 17.76 to 18.85 | 1.08 | 0.27 | 0.508 | O 94% |
| 153 | 18.29 to 19.07 | 0.96 | 0.18 | 0.494 | O 92% |
| 154 | 18.77 to 19.27 | 0.89 | 0.15 | 0.486 | O 91% |
| 155 | 19.01 to 19.43 | 0.84 | 0.12 | 0.479 | O 91% |
| 156 | 19.23 to 19.67 | 0.73 | 0.13 | 0.472 | O 90% |
| 157 | 19.52 to 20.17 | 0.50 | 0.23 | 0.460 | O 88% |
| 158 | 19.74 to 20.37 | 0.39 | 0.14 | 0.452 | O 87% |
| 159 | 20.25 to 20.54 | 0.24 | 0.07 | 0.442 | O 87% |
| 160 | 20.45 to 20.75 | 0.22 | 0.05 | 0.434 | O 86% |
| 161 | 20.61 to 21.24 | 0.22 | 0.11 | 0.420 | O 88% |
| 162 | 20.85 to 21.30 | 0.19 | 0.10 | 0.415 | O 88% |
| 163 | 21.19 to 21.35 | 0.23 | 0.09 | 0.412 | O 87% |
| 164 | 21.32 to 21.48 | 0.27 | 0.10 | 0.409 | O 87% |
| 165 | 21.38 to 21.75 | 0.13 | 0.16 | 0.403 | O 85% |
| 166 | 21.44 to 22.24 | −0.01 | 0.15 | 0.388 | O 85% |
| 167 | 22.08 to 22.56 | −0.03 | 0.06 | 0.380 | O 84% |
| 168 | 22.22 to 23.49 | 0.04 | 0.08 | 0.368 | O 85% |
| 169 | 22.61 to 25.51 | 0.23 | 0.11 | 0.323 | O 91% |
| 170 | 23.66 to 25.78 | 0.48 | 0.05 | 0.310 | O 95% |
| 171 | 24.49 to 25.96 | 0.59 | 0.10 | 0.296 | O 93% |
| 172 | 24.63 to 26.12 | 0.53 | 0.15 | 0.290 | O 91% |
| 173 | 25.61 to 26.24 | 0.57 | 0.14 | 0.279 | O 93% |
| 174 | 25.81 to 26.55 | 0.61 | 0.11 | 0.275 | O 93% |
| 175 | 25.91 to 26.65 | 0.58 | 0.11 | 0.270 | O 93% |
| 176 | 26.35 to 26.94 | 0.62 | 0.15 | 0.263 | O 95% |
| 177 | 26.57 to 27.27 | 0.44 | 0.10 | 0.256 | O 93% |
| 178 | 26.92 to 27.87 | 0.46 | 0.03 | 0.248 | O 93% |
| 179 | 27.16 to 28.20 | 0.45 | 0.03 | 0.238 | O 92% |
| 180 | 27.75 to 28.50 | 0.39 | 0.02 | 0.229 | O 91% |

#### Expansion to first order

Warming at a fixed cell builds up a thermal pressure, positive in compression, whose slope with temperature is Σ c·γᵢ/V over the modes, where c is a mode's heat capacity. Letting the cell yield turns that into α = S·Σ c·γ/V. At 300 K, Cv = 2.3792 k per atom and V = 14.549 Å³ per atom, so Cv/V = 2.2578 MPa/K.

| Direction | γ, weighted by heat capacity | Thermal pressure's slope (MPa/K) | α (10⁻⁶/K) |
| --- | --- | --- | --- |
| xx | 0.693 | 1.565 | 2.53 |
| yy | 1.170 | 2.642 | 5.92 |
| zz | 1.057 | 2.388 | 22.09 |
| yz | −0.016 | −0.036 | −0.32 |
| xz | 0.063 | 0.142 | 15.33 |
| xy | 0.016 | 0.035 | 0.62 |

The first three add up to a volume coefficient of 30.5×10⁻⁶/K, and the shears are engineering strains. The tensor's principal values are −0.1, 5.9, 24.7×10⁻⁶/K. Zero-point motion alone swells the static cell by 0.45% in volume. The heat capacity at constant pressure adds T·V·α·C·α, which is 0.0236 k per atom at 300 K.

| T (K) | γ = αBV/Cv | α along a (10⁻⁶/K) | along b | along c | α volume | Volume over the static one (%) | Cp (J/(K mol of atoms)) |
| --- | --- | --- | --- | --- | --- | --- | --- |
| 30 | 2.244 | −0.75 | 0.20 | 7.61 | 7.44 | 0.462 | 2.064 |
| 40 | 2.087 | −0.56 | 0.39 | 10.46 | 10.75 | 0.471 | 3.207 |
| 50 | 1.926 | −0.14 | 0.65 | 12.63 | 13.58 | 0.483 | 4.393 |
| 75 | 1.610 | 1.07 | 1.42 | 16.06 | 18.85 | 0.524 | 7.304 |
| 100 | 1.406 | 1.96 | 2.16 | 17.93 | 22.26 | 0.576 | 9.884 |
| 125 | 1.272 | 2.48 | 2.81 | 19.08 | 24.55 | 0.635 | 12.051 |
| 150 | 1.181 | 2.74 | 3.37 | 19.86 | 26.17 | 0.698 | 13.847 |
| 200 | 1.068 | 2.82 | 4.29 | 20.88 | 28.30 | 0.835 | 16.591 |
| 250 | 1.002 | 2.69 | 4.97 | 21.54 | 29.64 | 0.980 | 18.547 |
| 300 | 0.960 | 2.54 | 5.46 | 22.00 | 30.55 | 1.130 | 19.978 |
| 350 | 0.933 | 2.39 | 5.83 | 22.33 | 31.20 | 1.285 | 21.044 |
| 400 | 0.913 | 2.28 | 6.11 | 22.57 | 31.67 | 1.442 | 21.854 |
| 450 | 0.899 | 2.19 | 6.32 | 22.76 | 32.03 | 1.601 | 22.481 |
| 500 | 0.889 | 2.12 | 6.48 | 22.90 | 32.30 | 1.762 | 22.976 |
| 600 | 0.875 | 2.03 | 6.70 | 23.10 | 32.69 | 2.087 | 23.701 |
| 700 | 0.866 | 1.96 | 6.85 | 23.23 | 32.94 | 2.416 | 24.201 |
| 800 | 0.860 | 1.92 | 6.95 | 23.31 | 33.10 | 2.746 | 24.570 |
| 900 | 0.856 | 1.89 | 7.01 | 23.38 | 33.22 | 3.077 | 24.856 |
| 1000 | 0.853 | 1.87 | 7.07 | 23.42 | 33.31 | 3.410 | 25.088 |

Under 30 K the mesh is too coarse for the few modes that count.

#### The quasi-harmonic approximation over volume

At each of these volumes the cell's shape and the atoms were relaxed in the static potential, and the phonons were calculated again. Energies are in meV per atom, the static one being measured from the static minimum.

| Change (%) | Volume (Å³/atom) | Static energy | Static pressure (GPa) | Lowest mode (THz) | Mean (THz) | Phonons' free energy at 0 K | 300 K | 600 K | 900 K | In the fit |
| --- | --- | --- | --- | --- | --- | --- | --- | --- | --- | --- |
| −3.5 | 14.040 | 4.56 | 3.073 | 0.21 | 9.977 | 61.89 | 26.96 | −70.44 | −204.98 | yes |
| −2.0 | 14.258 | 1.40 | 1.606 | 0.19 | 9.885 | 61.32 | 25.66 | −72.80 | −208.45 | yes |
| −1.0 | 14.403 | 0.33 | 0.748 | 0.16 | 9.828 | 60.97 | 24.79 | −74.39 | −210.78 | yes |
| 0.0 | 14.549 | 0.00 | 0.000 | 0.14 | 9.780 | 60.67 | 24.08 | −75.70 | −212.71 | yes |
| 1.0 | 14.694 | 0.31 | −0.662 | 0.12 | 9.733 | 60.38 | 23.30 | −77.14 | −214.85 | yes |
| 2.0 | 14.840 | 1.18 | −1.224 | 0.07 | 9.693 | 60.13 | 22.63 | −78.40 | −216.70 | yes |
| 3.5 | 15.058 | 3.30 | −1.856 | 0.20i | 9.646 | 59.84 | 21.75 | −80.04 | −219.13 | no |
| 5.0 | 15.276 | 6.11 | −2.227 | 0.38i | 9.616 | 59.66 | 21.12 | −81.26 | −220.93 | no |
| 7.0 | 15.567 | 10.23 | −2.195 | 0.54i | 9.617 | 59.66 | 20.85 | −81.80 | −221.72 | no |
| 9.5 | 15.931 | 14.59 | −1.661 | 0.53i | 9.659 | 59.92 | 21.30 | −81.01 | −220.58 | no |

Modes that are imaginary or under 0.1 THz are left out of the sums, and take their entropy with them. So the fit uses the longest run of volumes round the static one in which a real lowest mode keeps a third of its frequency, the share that is left out changes by under 0.05%, the cell relaxed, and the results lie on smooth curves.

The static energy is fitted by a third-order Birch–Murnaghan curve, which gives the calculated pressures within 0.02 GPa, and the phonons' free energy by a parabola, which misses it at 300 K by at most 0.032 meV per atom. Their sum F is least at the equilibrium volume. There B = V·∂²F/∂V², α = (∂s/∂V)/B with s the entropy, and Cp = Cv + T·V·B·α².

| T (K) | Volume (Å³/atom) | B (GPa) | α volume (10⁻⁶/K) | The same to first order | Cp (J/(K mol of atoms)) |
| --- | --- | --- | --- | --- | --- |
| 0 | 14.6148 | 70.0 | 0.0 | 0.0 | 0.000 |
| 50 | 14.6196 | 69.7 | 14.9 | 13.6 | 4.435 |
| 75 | 14.6260 | 69.4 | 20.3 | 18.9 | 7.346 |
| 100 | 14.6342 | 69.0 | 23.9 | 22.3 | 9.924 |
| 125 | 14.6434 | 68.6 | 26.2 | 24.5 | 12.089 |
| 150 | 14.6534 | 68.2 | 27.9 | 26.2 | 13.883 |
| 200 | 14.6746 | 67.3 | 30.2 | 28.3 | 16.623 |
| 250 | 14.6974 | 66.4 | 31.7 | 29.6 | 18.576 |
| 300 | 14.7212 | 65.6 | 32.8 | 30.5 | 20.000 |
| 350 | 14.7456 | 64.7 | 33.5 | 31.2 | 21.060 |
| 400 | 14.7706 | 63.9 | 34.1 | 31.7 | 21.862 |
| 450 | 14.7960 | 63.1 | 34.6 | 32.0 | 22.481 |
| 500 | 14.8218 | 62.3 | 35.0 | 32.3 | 22.967 |

By 600 K the least free energy has left the volumes in the fit, and no value is given.

#### Error bars

The first-order calculation was repeated with a supercell of 1140 atoms, a mesh of 6×6×4 and strains of ±1.0%. Its lowest mode is 0.41i THz. At 300 K the two runs give the following.

| Run | α along a (10⁻⁶/K) | along b | along c | α volume | γ = αBV/Cv | Static B (GPa) | Cp (J/(K mol of atoms)) | Entropy (J/(K mol of atoms)) |
| --- | --- | --- | --- | --- | --- | --- | --- | --- |
| Main | 2.54 | 5.46 | 22.00 | 30.55 | 0.96 | 70.99 | 19.98 | 23.88 |
| Repeated | 3.13 | 5.34 | 22.54 | 31.37 | 0.99 | 70.87 | 19.98 | 23.86 |

The fit over volume was repeated without an outer volume.

| Fit | B (GPa) | α volume (10⁻⁶/K) |
| --- | --- | --- |
| All volumes | 65.59 | 32.77 |
| Without the smallest | 65.44 | 32.75 |

The potential was tested against r²SCAN+rVV10 in a cell of 60 atoms of ordering F1-2, at rest and with every atom moved at random by about 0.06 Å along each axis, one way and then the opposite way. The part of the forces that changes sign is harmonic, and the part that keeps its sign is anharmonic.

| Part | DFT's rms force (eV/Å) | The potential's over DFT's, by least squares | Rms miss |
| --- | --- | --- | --- |
| Harmonic | 1.6137 | 1.01 | 3% |
| Anharmonic | 0.5756 | 1.00 | 2% |

Scaling each set of constants to match DFT gives a further row. The expansion goes as the cubic constants over the square of the harmonic ones, γ as their plain ratio, B as the harmonic ones, and the entropy as −1.5R times their logarithm.

| Value | Source | Arithmetic | Change |
| --- | --- | --- | --- |
| Volume expansion, first order (10⁻⁶/K) | supercell, mesh and strain | 31.37 − 30.55 | 0.82 |
| Volume expansion, first order (10⁻⁶/K) | the two theories | 32.77 − 30.55 | 2.22 |
| Volume expansion, first order (10⁻⁶/K) | the potential against DFT | 30.55 × (1.01²/1.00 − 1) | 0.61 |
| Volume expansion, quasi-harmonic over volume (10⁻⁶/K) | the two theories | 30.55 − 32.77 | −2.22 |
| Volume expansion, quasi-harmonic over volume (10⁻⁶/K) | the fit's range | 32.75 − 32.77 | −0.02 |
| Volume expansion, quasi-harmonic over volume (10⁻⁶/K) | the potential against DFT | 32.77 × (1.01²/1.00 − 1) | 0.66 |
| Grüneisen parameter, αBV/Cv | supercell, mesh and strain | 0.99 − 0.96 | 0.03 |
| Grüneisen parameter, αBV/Cv | the two theories | 2.22 × 0.0314, which is BV/Cv in 10⁶ K | 0.07 |
| Grüneisen parameter, αBV/Cv | the potential against DFT | 0.96 × (1.01/1.00 − 1) | 0.01 |
| Cp (J/(K mol of atoms)) | supercell, mesh and strain | 19.98 − 19.98 | 0.00 |
| Cp (J/(K mol of atoms)) | the expansion's bar | 2 × 2.44/30.81 × 0.20, which is Cp − Cv; 30.81 is the sum of the principal expansions without their signs | 0.03 |
| Vibrational entropy (J/(K mol of atoms)) | supercell, mesh and strain | 23.86 − 23.88 | −0.02 |
| Vibrational entropy (J/(K mol of atoms)) | the potential against DFT | 1.5R × ln 1.01 | 0.12 |
| Static bulk modulus (GPa) | supercell, mesh and strain | 70.87 − 70.99 | −0.12 |
| Static bulk modulus (GPa) | the potential against DFT | 70.99 × (1/1.01 − 1) | −0.70 |
| Bulk modulus, quasi-harmonic over volume (GPa) | the fit's range | 65.44 − 65.59 | −0.15 |
| Bulk modulus, quasi-harmonic over volume (GPa) | the potential against DFT | 65.59 × (1/1.01 − 1) | −0.65 |

A value's bar is the root of the sum of the squares of its changes, and at least one in the last place that is printed.

### Ordering F1-1

The ordering (Pm, 15 atoms) was taken from DFT and relaxed again in the learned potential, since phonons need a structure at rest in the forces that are used. Its volume went from 14.618 to 14.558 Å³ per atom, a change of −0.4%, and the furthest that an atom moved within the cell was 0.024 Å. The conventional cell is then a = 4.060, b = 3.932 and c = 13.748 Å, with α = 90.0°, β = 95.6° and γ = 90.0°.

The force constants come from moving each of the 15 atoms of the primitive cell by ±0.02 Å along three axes, in a supercell of 2265 atoms. On a mesh of 16×16×4 wave vectors, which avoids Γ, the frequencies reach 28.61 THz and average 9.77 THz. As interpolated, the lowest is imaginary, at 0.61i THz, and the 0.03% of the modes that are imaginary or under 0.1 THz are left out of every sum.

The softest interpolated modes were calculated again in supercells that hold their wave vectors, which are given in the conventional cell's reciprocal axes.

| q | Atoms in the supercell | Lowest mode as interpolated (THz) | Calculated directly (THz) |
| --- | --- | --- | --- |
| (0, 0, 1/2) | 30 | 0.80i | 0.43 |

The mesh's modes are spread as follows, per atom of the crystal. Each mode is divided among the elements by their shares of its kinetic energy.

| Frequency (THz) | All | O | K | Rb | Nb | Tl |
| --- | --- | --- | --- | --- | --- | --- |
| 0.00 to 0.95 | 0.0090 | 0.0014 | 0.0004 | 0.0008 | 0.0027 | 0.0037 |
| 0.95 to 1.91 | 0.2128 | 0.0075 | 0.0012 | 0.0120 | 0.0126 | 0.1794 |
| 1.91 to 2.86 | 0.1807 | 0.0157 | 0.0033 | 0.1258 | 0.0286 | 0.0073 |
| 2.86 to 3.81 | 0.1684 | 0.0496 | 0.0128 | 0.0432 | 0.0578 | 0.0049 |
| 3.81 to 4.77 | 0.2229 | 0.0741 | 0.0423 | 0.0106 | 0.0938 | 0.0022 |
| 4.77 to 5.72 | 0.2711 | 0.0971 | 0.0967 | 0.0040 | 0.0722 | 0.0011 |
| 5.72 to 6.68 | 0.1678 | 0.0934 | 0.0302 | 0.0016 | 0.0423 | 0.0004 |
| 6.68 to 7.63 | 0.2069 | 0.1514 | 0.0078 | 0.0011 | 0.0464 | 0.0002 |
| 7.63 to 8.58 | 0.1986 | 0.1372 | 0.0028 | 0.0004 | 0.0581 | 0.0001 |
| 8.58 to 9.54 | 0.1176 | 0.0869 | 0.0008 | 0.0001 | 0.0297 | 0.0001 |
| 9.54 to 10.49 | 0.1793 | 0.1418 | 0.0006 | 0.0001 | 0.0367 | 0.0001 |
| 10.49 to 11.44 | 0.1404 | 0.1193 | 0.0003 | 0.0001 | 0.0207 | 0.0001 |
| 11.44 to 12.40 | 0.1539 | 0.1325 | 0.0003 | 0.0001 | 0.0209 | 0.0001 |
| 12.40 to 13.35 | 0.0993 | 0.0874 | 0.0002 | 0.0000 | 0.0117 | 0.0000 |
| 13.35 to 14.31 | 0.0607 | 0.0537 | 0.0001 | 0.0000 | 0.0068 | 0.0000 |
| 14.31 to 15.26 | 0.0276 | 0.0249 | 0.0000 | 0.0000 | 0.0027 | 0.0000 |
| 15.26 to 16.21 | 0.0189 | 0.0176 | 0.0000 | 0.0000 | 0.0013 | 0.0000 |
| 16.21 to 17.17 | 0.0257 | 0.0238 | 0.0000 | 0.0000 | 0.0018 | 0.0000 |
| 17.17 to 18.12 | 0.0480 | 0.0441 | 0.0000 | 0.0000 | 0.0039 | 0.0000 |
| 18.12 to 19.07 | 0.0600 | 0.0554 | 0.0000 | 0.0000 | 0.0046 | 0.0000 |
| 19.07 to 20.03 | 0.0701 | 0.0620 | 0.0000 | 0.0000 | 0.0080 | 0.0000 |
| 20.03 to 20.98 | 0.0389 | 0.0339 | 0.0000 | 0.0000 | 0.0050 | 0.0000 |
| 20.98 to 21.94 | 0.0658 | 0.0577 | 0.0000 | 0.0000 | 0.0080 | 0.0000 |
| 21.94 to 22.89 | 0.0456 | 0.0382 | 0.0000 | 0.0000 | 0.0073 | 0.0000 |
| 22.89 to 23.84 | 0.0154 | 0.0133 | 0.0000 | 0.0000 | 0.0021 | 0.0000 |
| 23.84 to 24.80 | 0.0165 | 0.0154 | 0.0000 | 0.0000 | 0.0011 | 0.0000 |
| 24.80 to 25.75 | 0.0376 | 0.0346 | 0.0000 | 0.0000 | 0.0030 | 0.0000 |
| 25.75 to 26.70 | 0.0684 | 0.0640 | 0.0000 | 0.0000 | 0.0043 | 0.0000 |
| 26.70 to 27.66 | 0.0417 | 0.0387 | 0.0000 | 0.0000 | 0.0029 | 0.0000 |
| 27.66 to 28.61 | 0.0297 | 0.0272 | 0.0000 | 0.0000 | 0.0025 | 0.0000 |

#### Heat capacity and entropy

With x = hν/kT, a mode adds k·x²eˣ/(eˣ − 1)² to the heat capacity, k[x/(eˣ − 1) − ln(1 − e⁻ˣ)] to the entropy, and hν/2 + kT ln(1 − e⁻ˣ) to the free energy. These are averaged over the mesh, and given per atom. The mean square frequency is 144.15 THz², which corresponds to a Debye temperature of (h/k)·√(5⟨ν²⟩/3) = 744 K.

| T (K) | Free energy (meV) | Energy (meV) | Entropy (k) | Cv (k) | Cv (J/(g K)) |
| --- | --- | --- | --- | --- | --- |
| 0 | 60.63 | 60.63 | 0.0000 | 0.0000 | 0.0000 |
| 30 | 60.54 | 60.85 | 0.1184 | 0.2491 | 0.0413 |
| 40 | 60.40 | 61.12 | 0.2087 | 0.3865 | 0.0641 |
| 50 | 60.18 | 61.51 | 0.3101 | 0.5287 | 0.0877 |
| 75 | 59.21 | 63.03 | 0.5912 | 0.8766 | 0.1455 |
| 100 | 57.62 | 65.26 | 0.8867 | 1.1847 | 0.1966 |
| 125 | 55.39 | 68.10 | 1.1797 | 1.4431 | 0.2394 |
| 150 | 52.54 | 71.45 | 1.4623 | 1.6567 | 0.2749 |
| 200 | 45.09 | 79.33 | 1.9863 | 1.9819 | 0.3288 |
| 250 | 35.51 | 88.39 | 2.4546 | 2.2121 | 0.3670 |
| 300 | 24.01 | 98.30 | 2.8735 | 2.3788 | 0.3947 |
| 350 | 10.81 | 108.83 | 3.2499 | 2.5016 | 0.4151 |
| 400 | −3.94 | 119.81 | 3.5902 | 2.5936 | 0.4303 |
| 450 | −20.09 | 131.14 | 3.8999 | 2.6637 | 0.4420 |
| 500 | −37.51 | 142.74 | 4.1835 | 2.7179 | 0.4510 |
| 600 | −75.78 | 166.52 | 4.6863 | 2.7943 | 0.4636 |
| 700 | −118.08 | 190.83 | 5.1210 | 2.8441 | 0.4719 |
| 800 | −163.89 | 215.49 | 5.5032 | 2.8780 | 0.4775 |
| 900 | −212.81 | 240.40 | 5.8436 | 2.9021 | 0.4815 |
| 1000 | −264.51 | 265.49 | 6.1503 | 2.9197 | 0.4844 |

#### Stiffness

The cell was strained by ±0.6% in each of the six Voigt directions, with shears as engineering strains, and its atoms were relaxed each time. x, y and z are the Cartesian axes in which the conventional cell's unit vectors are a = (−1.000, 0.000, 0.000), b = (0.000, 1.000, 0.000), c = (0.098, 0.000, −0.995). Stresses are in GPa, and positive in tension.

| Strain | xx | yy | zz | yz | xz | xy | Energy (meV/atom) | Largest shift (Å) |
| --- | --- | --- | --- | --- | --- | --- | --- | --- |
| +xx | 0.789 | 0.344 | 0.217 | 0.000 | −0.036 | 0.000 | 0.220 | 0.014 |
| −xx | −0.896 | −0.361 | −0.213 | 0.000 | 0.038 | 0.000 | 0.239 | 0.015 |
| +yy | 0.339 | 1.370 | 0.304 | 0.000 | 0.016 | 0.000 | 0.377 | 0.016 |
| −yy | −0.363 | −1.409 | −0.316 | 0.000 | −0.018 | 0.000 | 0.383 | 0.017 |
| +zz | 0.200 | 0.290 | 0.547 | 0.000 | 0.033 | 0.000 | 0.156 | 0.022 |
| −zz | −0.213 | −0.310 | −0.591 | 0.000 | −0.043 | 0.000 | 0.161 | 0.022 |
| +yz | 0.001 | −0.006 | 0.001 | 0.079 | 0.003 | −0.028 | 0.021 | 0.032 |
| −yz | 0.001 | −0.006 | 0.001 | −0.079 | 0.003 | 0.028 | 0.022 | 0.033 |
| +xz | −0.036 | 0.016 | 0.040 | 0.000 | 0.113 | 0.000 | 0.030 | 0.027 |
| −xz | 0.037 | −0.020 | −0.040 | 0.000 | −0.108 | 0.000 | 0.030 | 0.027 |
| +xy | −0.004 | −0.006 | −0.003 | −0.028 | −0.001 | 0.398 | 0.108 | 0.008 |
| −xy | −0.004 | −0.007 | −0.003 | 0.028 | −0.001 | −0.398 | 0.108 | 0.008 |

Each column of the stiffness is the difference between two such stresses over 0.012. So C₁₁ = (0.789 − (−0.896))/0.012 = 140.4 GPa. Making the matrix symmetric and giving it the relaxed structure's symmetry changes no entry by more than 0.9 GPa.

| C (GPa) | xx | yy | zz | yz | xz | xy |
| --- | --- | --- | --- | --- | --- | --- |
| xx | 140.4 | 58.6 | 35.1 | 0.0 | −6.1 | 0.0 |
| yy | 58.6 | 231.6 | 50.8 | 0.0 | 2.9 | 0.0 |
| zz | 35.1 | 50.8 | 94.8 | 0.0 | 6.5 | 0.0 |
| yz | 0.0 | 0.0 | 0.0 | 13.2 | 0.0 | −4.7 |
| xz | −6.1 | 2.9 | 6.5 | 0.0 | 18.5 | 0.0 |
| xy | 0.0 | 0.0 | 0.0 | −4.7 | 0.0 | 66.4 |

Its least eigenvalue is 12.8 GPa, so it resists every strain. Its inverse is the compliance S, and one over the sum of S's upper left nine entries is the static bulk modulus under even pressure, 71.0 GPa.

#### Grüneisen parameters

The force constants were calculated again in each of the twelve strained cells. A mode with eigenvector e and angular frequency ω then has γᵢ = −⟨e|∂D/∂εᵢ|e⟩/(2ω²) = −∂ln ω/∂εᵢ, where D is the dynamical matrix, and its volume parameter is the mean of γ along x, y and z. The optical modes at Γ are these. Each tensor is given the relaxed structure's symmetry, since a supercell can have less. Modes within 0.005 THz share their mean. No separate long-range electric term is added to the phonons, so the splitting of longitudinal from transverse optical modes is missing at Γ and rough near it.

| Mode | THz | Mostly | γ xx | γ yy | γ zz | γ volume |
| --- | --- | --- | --- | --- | --- | --- |
| 4 | 1.22 | Tl 61% | −0.23 | 15.51 | 5.53 | 6.93 |
| 5 | 1.34 | Tl 49% | 0.30 | 1.93 | 2.53 | 1.59 |
| 6 | 1.71 | Tl 38% | −0.48 | −0.11 | 2.37 | 0.59 |
| 7 | 2.02 | Tl 48% | −1.06 | −0.84 | 0.92 | −0.33 |
| 8 | 2.09 | Rb 35% | 0.56 | 0.65 | 2.29 | 1.17 |
| 9 | 2.82 | Rb 81% | 1.54 | 3.84 | 7.42 | 4.27 |
| 10 | 2.83 | Nb 51% | −0.07 | 8.71 | 2.15 | 3.60 |
| 11 | 3.10 | Nb 52% | 0.63 | 1.14 | 1.48 | 1.09 |
| 12 | 3.59 | Nb 50% | 1.11 | 1.12 | 1.52 | 1.25 |
| 13 | 3.74 | O 58% | −7.64 | 31.19 | 0.13 | 7.89 |
| 14 | 4.21 | Nb 60% | 0.17 | 0.16 | 1.93 | 0.75 |
| 15 | 4.42 | Nb 61% | −0.52 | 6.27 | 1.07 | 2.28 |
| 16 | 5.18 | K 80% | 1.48 | 1.28 | 0.94 | 1.23 |
| 17 | 5.49 | K 71% | 0.89 | 1.91 | 1.03 | 1.28 |
| 18 | 5.51 | K 75% | 1.20 | 1.68 | 0.63 | 1.17 |
| 19 | 6.58 | Nb 49% | 0.09 | −0.04 | 0.97 | 0.34 |
| 20 | 6.60 | O 94% | −0.75 | 2.21 | 1.23 | 0.90 |
| 21 | 7.00 | O 93% | −0.06 | −0.70 | 0.29 | −0.16 |
| 22 | 7.25 | O 98% | −1.94 | 1.28 | 0.25 | −0.13 |
| 23 | 7.40 | O 86% | −2.84 | 4.05 | 0.38 | 0.53 |
| 24 | 7.93 | O 82% | −1.52 | 2.78 | 0.09 | 0.45 |
| 25 | 7.96 | O 75% | −4.32 | −1.20 | 0.01 | −1.83 |
| 26 | 8.26 | O 91% | 0.96 | 0.39 | 0.56 | 0.63 |
| 27 | 8.72 | O 95% | 0.03 | 2.35 | −0.29 | 0.70 |
| 28 | 8.97 | O 95% | 1.00 | −0.37 | 0.53 | 0.39 |
| 29 | 9.06 | O 93% | −2.32 | 0.76 | 0.41 | −0.38 |
| 30 | 9.76 | O 89% | −0.25 | −0.32 | 0.26 | −0.10 |
| 31 | 10.21 | O 93% | −0.41 | 0.03 | −0.10 | −0.16 |
| 32 | 10.44 | O 81% | −1.27 | −0.30 | 0.07 | −0.50 |
| 33 | 10.90 | O 82% | −1.19 | 0.17 | 0.42 | −0.20 |
| 34 | 11.69 | O 79% | −0.18 | −0.18 | 0.05 | −0.10 |
| 35 | 13.92 | O 93% | −0.11 | 0.49 | 0.52 | 0.30 |
| 36 | 14.45 | O 96% | 0.62 | 5.28 | 0.67 | 2.19 |
| 37 | 15.33 | O 100% | 0.88 | 4.44 | 0.06 | 1.79 |
| 38 | 15.56 | O 80% | −0.51 | −0.14 | 0.31 | −0.12 |
| 39 | 17.83 | O 94% | −1.03 | 1.22 | −0.04 | 0.05 |
| 40 | 18.21 | O 99% | 0.01 | 3.76 | 0.44 | 1.40 |
| 41 | 20.45 | O 90% | −0.58 | 0.23 | 0.42 | 0.02 |
| 42 | 21.36 | O 90% | −1.08 | 0.28 | 0.36 | −0.15 |
| 43 | 22.34 | O 91% | −0.67 | 0.20 | 0.47 | 0.00 |
| 44 | 24.49 | O 88% | −0.07 | 0.04 | 0.52 | 0.16 |
| 45 | 25.73 | O 88% | 0.05 | 0.15 | 0.63 | 0.28 |

Over the whole mesh, with the branches numbered by frequency at each wave vector:

| Branch | Range (THz) | Mean γ | Its standard deviation | Heat capacity at 300 K (k) | Mostly |
| --- | --- | --- | --- | --- | --- |
| 1 | 0.61i to 1.46 | 1.59 | 1.66 | 0.983 | Tl 89% |
| 2 | 0.30 to 1.53 | 1.39 | 0.86 | 0.996 | Tl 88% |
| 3 | 0.60 to 1.66 | 1.58 | 0.72 | 0.995 | Tl 87% |
| 4 | 1.11 to 2.44 | 3.19 | 1.17 | 0.990 | Rb 73% |
| 5 | 1.21 to 2.85 | 2.02 | 0.76 | 0.987 | Rb 73% |
| 6 | 1.69 to 2.98 | 2.27 | 0.86 | 0.985 | Rb 67% |
| 7 | 1.96 to 3.96 | 1.12 | 1.25 | 0.978 | Nb 36% |
| 8 | 2.32 to 4.08 | 1.27 | 0.85 | 0.975 | Nb 37% |
| 9 | 2.67 to 4.38 | 1.28 | 0.98 | 0.971 | Nb 39% |
| 10 | 2.90 to 4.53 | 1.14 | 0.73 | 0.966 | Nb 42% |
| 11 | 3.11 to 4.78 | 1.04 | 0.87 | 0.961 | Nb 39% |
| 12 | 3.61 to 5.01 | 1.25 | 0.46 | 0.956 | Nb 37% |
| 13 | 3.90 to 5.25 | 1.30 | 0.40 | 0.951 | Nb 35% |
| 14 | 4.36 to 5.38 | 1.18 | 0.35 | 0.946 | Nb 35% |
| 15 | 4.81 to 5.68 | 1.20 | 0.42 | 0.941 | O 39% |
| 16 | 5.21 to 6.25 | 1.04 | 0.35 | 0.934 | O 42% |
| 17 | 5.44 to 7.13 | 1.02 | 0.49 | 0.925 | O 49% |
| 18 | 5.57 to 7.17 | 1.00 | 0.52 | 0.920 | O 58% |
| 19 | 6.20 to 7.45 | 0.92 | 0.49 | 0.912 | O 64% |
| 20 | 6.55 to 7.58 | 0.94 | 0.27 | 0.904 | O 71% |
| 21 | 6.83 to 7.68 | 0.60 | 0.34 | 0.896 | O 80% |
| 22 | 7.24 to 7.86 | 0.71 | 0.48 | 0.886 | O 71% |
| 23 | 7.55 to 8.35 | 0.67 | 0.41 | 0.877 | O 66% |
| 24 | 7.84 to 8.77 | 0.59 | 0.52 | 0.866 | O 64% |
| 25 | 8.01 to 10.22 | 0.54 | 0.50 | 0.847 | O 68% |
| 26 | 8.22 to 10.33 | 0.42 | 0.34 | 0.839 | O 70% |
| 27 | 8.64 to 10.53 | 0.33 | 0.25 | 0.828 | O 73% |
| 28 | 8.95 to 10.64 | 0.17 | 0.29 | 0.815 | O 82% |
| 29 | 9.13 to 11.02 | 0.25 | 0.25 | 0.806 | O 84% |
| 30 | 9.49 to 11.52 | 0.22 | 0.21 | 0.790 | O 89% |
| 31 | 10.30 to 11.81 | 0.22 | 0.16 | 0.773 | O 91% |
| 32 | 10.49 to 12.43 | 0.18 | 0.17 | 0.756 | O 89% |
| 33 | 10.92 to 12.60 | 0.26 | 0.21 | 0.743 | O 86% |
| 34 | 11.55 to 13.02 | 0.31 | 0.11 | 0.731 | O 84% |
| 35 | 12.59 to 13.93 | 0.20 | 0.18 | 0.698 | O 88% |
| 36 | 12.71 to 15.06 | 0.46 | 0.67 | 0.679 | O 88% |
| 37 | 14.46 to 18.15 | 1.15 | 0.57 | 0.571 | O 91% |
| 38 | 14.56 to 19.02 | 1.19 | 0.36 | 0.544 | O 92% |
| 39 | 17.86 to 19.58 | 0.98 | 0.26 | 0.492 | O 92% |
| 40 | 18.34 to 20.56 | 0.36 | 0.21 | 0.456 | O 87% |
| 41 | 20.65 to 21.46 | 0.31 | 0.13 | 0.417 | O 88% |
| 42 | 21.32 to 23.40 | −0.07 | 0.11 | 0.376 | O 85% |
| 43 | 22.47 to 26.89 | 0.50 | 0.20 | 0.294 | O 94% |
| 44 | 24.49 to 27.48 | 0.48 | 0.15 | 0.275 | O 92% |
| 45 | 25.49 to 28.61 | 0.48 | 0.13 | 0.250 | O 92% |

#### Expansion to first order

Warming at a fixed cell builds up a thermal pressure, positive in compression, whose slope with temperature is Σ c·γᵢ/V over the modes, where c is a mode's heat capacity. Letting the cell yield turns that into α = S·Σ c·γ/V. At 300 K, Cv = 2.3788 k per atom and V = 14.558 Å³ per atom, so Cv/V = 2.2560 MPa/K.

| Direction | γ, weighted by heat capacity | Thermal pressure's slope (MPa/K) | α (10⁻⁶/K) |
| --- | --- | --- | --- |
| xx | 0.713 | 1.608 | 2.57 |
| yy | 1.178 | 2.658 | 6.54 |
| zz | 0.998 | 2.252 | 20.80 |
| yz | 0.000 | 0.000 | 0.00 |
| xz | −0.119 | −0.268 | −22.05 |
| xy | 0.000 | 0.000 | 0.00 |

The first three add up to a volume coefficient of 29.9×10⁻⁶/K, and the shears are engineering strains. The tensor's principal values are −2.6, 6.5, 26.0×10⁻⁶/K. Zero-point motion alone swells the static cell by 0.46% in volume. The heat capacity at constant pressure adds T·V·α·C·α, which is 0.0235 k per atom at 300 K.

| T (K) | γ = αBV/Cv | α along a (10⁻⁶/K) | along b | along c | α volume | Volume over the static one (%) | Cp (J/(K mol of atoms)) |
| --- | --- | --- | --- | --- | --- | --- | --- |
| 30 | 2.056 | −0.67 | 0.47 | 7.63 | 6.84 | 0.467 | 2.073 |
| 40 | 1.951 | −0.47 | 0.72 | 10.63 | 10.07 | 0.475 | 3.217 |
| 50 | 1.823 | −0.05 | 0.98 | 12.92 | 12.87 | 0.487 | 4.403 |
| 75 | 1.547 | 1.14 | 1.72 | 16.54 | 18.11 | 0.526 | 7.307 |
| 100 | 1.360 | 2.02 | 2.47 | 18.51 | 21.51 | 0.576 | 9.883 |
| 125 | 1.235 | 2.53 | 3.18 | 19.71 | 23.80 | 0.633 | 12.049 |
| 150 | 1.149 | 2.78 | 3.84 | 20.53 | 25.43 | 0.694 | 13.844 |
| 200 | 1.043 | 2.86 | 4.98 | 21.60 | 27.60 | 0.827 | 16.587 |
| 250 | 0.981 | 2.74 | 5.87 | 22.29 | 28.97 | 0.969 | 18.544 |
| 300 | 0.941 | 2.58 | 6.54 | 22.77 | 29.91 | 1.116 | 19.974 |
| 350 | 0.915 | 2.44 | 7.04 | 23.12 | 30.57 | 1.267 | 21.039 |
| 400 | 0.897 | 2.33 | 7.41 | 23.37 | 31.06 | 1.422 | 21.849 |
| 450 | 0.884 | 2.24 | 7.70 | 23.56 | 31.43 | 1.578 | 22.476 |
| 500 | 0.874 | 2.18 | 7.92 | 23.71 | 31.71 | 1.736 | 22.971 |
| 600 | 0.860 | 2.08 | 8.22 | 23.91 | 32.10 | 2.055 | 23.695 |
| 700 | 0.852 | 2.02 | 8.42 | 24.05 | 32.36 | 2.377 | 24.196 |
| 800 | 0.846 | 1.98 | 8.56 | 24.14 | 32.53 | 2.702 | 24.565 |
| 900 | 0.842 | 1.95 | 8.65 | 24.20 | 32.65 | 3.028 | 24.851 |
| 1000 | 0.840 | 1.93 | 8.72 | 24.24 | 32.74 | 3.355 | 25.083 |

Under 30 K the mesh is too coarse for the few modes that count.

#### The quasi-harmonic approximation over volume

At each of these volumes the cell's shape and the atoms were relaxed in the static potential, and the phonons were calculated again. Energies are in meV per atom, the static one being measured from the static minimum.

| Change (%) | Volume (Å³/atom) | Static energy | Static pressure (GPa) | Lowest mode (THz) | Mean (THz) | Phonons' free energy at 0 K | 300 K | 600 K | 900 K | In the fit |
| --- | --- | --- | --- | --- | --- | --- | --- | --- | --- | --- |
| −3.5 | 14.048 | 4.52 | 3.053 | 0.61i | 9.972 | 61.86 | 26.91 | −70.50 | −205.04 | no |
| −2.0 | 14.267 | 1.38 | 1.590 | 0.59i | 9.880 | 61.29 | 25.62 | −72.84 | −208.47 | yes |
| −1.0 | 14.412 | 0.33 | 0.739 | 0.60i | 9.822 | 60.93 | 24.73 | −74.48 | −210.88 | yes |
| 0.0 | 14.558 | 0.00 | 0.000 | 0.61i | 9.773 | 60.63 | 24.01 | −75.78 | −212.81 | yes |
| 1.0 | 14.703 | 0.32 | −0.669 | 0.62i | 9.726 | 60.33 | 23.25 | −77.20 | −214.89 | yes |
| 2.0 | 14.849 | 1.19 | −1.230 | 0.65i | 9.684 | 60.08 | 22.56 | −78.48 | −216.78 | yes |
| 3.5 | 15.067 | 3.33 | −1.878 | 0.68i | 9.636 | 59.78 | 21.68 | −80.12 | −219.21 | yes |
| 5.0 | 15.286 | 6.20 | −2.284 | 0.70i | 9.604 | 59.58 | 20.97 | −81.49 | −221.24 | yes |
| 7.0 | 15.577 | 10.52 | −2.368 | 0.77i | 9.598 | 59.54 | 20.56 | −82.30 | −222.45 | yes |
| 9.5 | 15.941 | 15.17 | −1.805 | 0.76i | 9.648 | 59.85 | 21.21 | −81.14 | −220.74 | no |

Modes that are imaginary or under 0.1 THz are left out of the sums, and take their entropy with them. So the fit uses the longest run of volumes round the static one in which a real lowest mode keeps a third of its frequency, the share that is left out changes by under 0.05%, the cell relaxed, and the results lie on smooth curves.

The static energy is fitted by a third-order Birch–Murnaghan curve, which gives the calculated pressures within 0.14 GPa, and the phonons' free energy by a parabola, which misses it at 300 K by at most 0.102 meV per atom. Their sum F is least at the equilibrium volume. There B = V·∂²F/∂V², α = (∂s/∂V)/B with s the entropy, and Cp = Cv + T·V·B·α².

| T (K) | Volume (Å³/atom) | B (GPa) | α volume (10⁻⁶/K) | The same to first order | Cp (J/(K mol of atoms)) |
| --- | --- | --- | --- | --- | --- |
| 0 | 14.6179 | 72.2 | 0.0 | 0.0 | 0.000 |
| 50 | 14.6225 | 71.9 | 14.4 | 12.9 | 4.448 |
| 75 | 14.6287 | 71.6 | 19.6 | 18.1 | 7.353 |
| 100 | 14.6366 | 71.3 | 22.9 | 21.5 | 9.927 |
| 125 | 14.6454 | 70.9 | 25.1 | 23.8 | 12.089 |
| 150 | 14.6549 | 70.5 | 26.7 | 25.4 | 13.880 |
| 200 | 14.6752 | 69.8 | 28.6 | 27.6 | 16.615 |
| 250 | 14.6965 | 69.2 | 29.7 | 29.0 | 18.561 |
| 300 | 14.7188 | 68.5 | 30.3 | 29.9 | 19.978 |
| 350 | 14.7411 | 68.0 | 30.7 | 30.6 | 21.028 |
| 400 | 14.7640 | 67.4 | 30.8 | 31.1 | 21.820 |
| 450 | 14.7866 | 66.9 | 30.8 | 31.4 | 22.426 |
| 500 | 14.8092 | 66.4 | 30.6 | 31.7 | 22.899 |
| 600 | 14.8544 | 65.6 | 30.1 | 32.1 | 23.573 |
| 700 | 14.8986 | 65.1 | 29.4 | 32.4 | 24.017 |
| 800 | 14.9422 | 64.6 | 28.6 | 32.5 | 24.323 |
| 900 | 14.9841 | 64.4 | 27.6 | 32.7 | 24.539 |
| 1000 | 15.0247 | 64.4 | 26.5 | 32.7 | 24.696 |

#### Error bars

The first-order calculation was repeated with a supercell of 1095 atoms, a mesh of 12×12×4 and strains of ±1.0%. Its lowest mode is 0.73i THz. At 300 K the two runs give the following.

| Run | α along a (10⁻⁶/K) | along b | along c | α volume | γ = αBV/Cv | Static B (GPa) | Cp (J/(K mol of atoms)) | Entropy (J/(K mol of atoms)) |
| --- | --- | --- | --- | --- | --- | --- | --- | --- |
| Main | 2.58 | 6.54 | 22.77 | 29.91 | 0.94 | 71.02 | 19.97 | 23.89 |
| Repeated | 2.03 | 6.49 | 24.97 | 31.52 | 0.99 | 70.66 | 19.99 | 23.88 |

The fit over volume was repeated without an outer volume.

| Fit | B (GPa) | α volume (10⁻⁶/K) |
| --- | --- | --- |
| All volumes | 68.53 | 30.32 |
| Without the smallest | 70.49 | 29.99 |
| Without the largest | 66.03 | 31.49 |

The potential was tested against r²SCAN+rVV10 in a cell of 30 atoms of ordering F1-1, at rest and with every atom moved at random by about 0.06 Å along each axis, one way and then the opposite way. The part of the forces that changes sign is harmonic, and the part that keeps its sign is anharmonic.

| Part | DFT's rms force (eV/Å) | The potential's over DFT's, by least squares | Rms miss |
| --- | --- | --- | --- |
| Harmonic | 1.2440 | 1.02 | 3% |
| Anharmonic | 0.2938 | 1.00 | 2% |

Scaling each set of constants to match DFT gives a further row. The expansion goes as the cubic constants over the square of the harmonic ones, γ as their plain ratio, B as the harmonic ones, and the entropy as −1.5R times their logarithm.

| Value | Source | Arithmetic | Change |
| --- | --- | --- | --- |
| Volume expansion, first order (10⁻⁶/K) | supercell, mesh and strain | 31.52 − 29.91 | 1.61 |
| Volume expansion, first order (10⁻⁶/K) | the two theories | 30.32 − 29.91 | 0.41 |
| Volume expansion, first order (10⁻⁶/K) | the potential against DFT | 29.91 × (1.02²/1.00 − 1) | 1.21 |
| Volume expansion, quasi-harmonic over volume (10⁻⁶/K) | the two theories | 29.91 − 30.32 | −0.41 |
| Volume expansion, quasi-harmonic over volume (10⁻⁶/K) | the fit's range | 31.49 − 30.32 | 1.17 |
| Volume expansion, quasi-harmonic over volume (10⁻⁶/K) | the potential against DFT | 30.32 × (1.02²/1.00 − 1) | 1.22 |
| Grüneisen parameter, αBV/Cv | supercell, mesh and strain | 0.99 − 0.94 | 0.05 |
| Grüneisen parameter, αBV/Cv | the two theories | 0.41 × 0.0315, which is BV/Cv in 10⁶ K | 0.01 |
| Grüneisen parameter, αBV/Cv | the potential against DFT | 0.94 × (1.02/1.00 − 1) | 0.02 |
| Cp (J/(K mol of atoms)) | supercell, mesh and strain | 19.99 − 19.97 | 0.02 |
| Cp (J/(K mol of atoms)) | the expansion's bar | 2 × 2.06/35.15 × 0.20, which is Cp − Cv; 35.15 is the sum of the principal expansions without their signs | 0.02 |
| Vibrational entropy (J/(K mol of atoms)) | supercell, mesh and strain | 23.88 − 23.89 | −0.01 |
| Vibrational entropy (J/(K mol of atoms)) | the potential against DFT | 1.5R × ln 1.02 | 0.25 |
| Static bulk modulus (GPa) | supercell, mesh and strain | 70.66 − 71.02 | −0.36 |
| Static bulk modulus (GPa) | the potential against DFT | 71.02 × (1/1.02 − 1) | −1.39 |
| Bulk modulus, quasi-harmonic over volume (GPa) | the fit's range | 66.03 − 68.53 | −2.50 |
| Bulk modulus, quasi-harmonic over volume (GPa) | the potential against DFT | 68.53 × (1/1.02 − 1) | −1.34 |

A value's bar is the root of the sum of the squares of its changes, and at least one in the last place that is printed.

### Ordering F1-20

The ordering (Pm, 15 atoms) was taken from DFT and relaxed again in the learned potential, since phonons need a structure at rest in the forces that are used. Its volume went from 14.585 to 14.533 Å³ per atom, a change of −0.4%, and the furthest that an atom moved within the cell was 0.028 Å. The conventional cell is then a = 4.051, b = 3.922 and c = 13.789 Å, with α = 90.0°, β = 95.7° and γ = 90.0°.

The force constants come from moving each of the 15 atoms of the primitive cell by ±0.02 Å along three axes, in a supercell of 2265 atoms. On a mesh of 16×16×4 wave vectors, which avoids Γ, the frequencies reach 28.41 THz and average 9.79 THz. As interpolated, the lowest is imaginary, at 0.49i THz, and the 0.04% of the modes that are imaginary or under 0.1 THz are left out of every sum.

The softest interpolated modes were calculated again in supercells that hold their wave vectors, which are given in the conventional cell's reciprocal axes.

| q | Atoms in the supercell | Lowest mode as interpolated (THz) | Calculated directly (THz) |
| --- | --- | --- | --- |
| (0, 0, 1/3) | 45 | 0.66i | 0.35 |
| (0, 0, 1/2) | 30 | 0.64i | 0.43 |

The mesh's modes are spread as follows, per atom of the crystal. Each mode is divided among the elements by their shares of its kinetic energy.

| Frequency (THz) | All | O | K | Rb | Nb | Tl |
| --- | --- | --- | --- | --- | --- | --- |
| 0.00 to 0.95 | 0.0074 | 0.0013 | 0.0003 | 0.0007 | 0.0024 | 0.0028 |
| 0.95 to 1.89 | 0.2115 | 0.0064 | 0.0014 | 0.0104 | 0.0117 | 0.1815 |
| 1.89 to 2.84 | 0.1650 | 0.0196 | 0.0038 | 0.1044 | 0.0297 | 0.0075 |
| 2.84 to 3.79 | 0.1771 | 0.0423 | 0.0115 | 0.0601 | 0.0590 | 0.0042 |
| 3.79 to 4.73 | 0.2293 | 0.0744 | 0.0483 | 0.0141 | 0.0907 | 0.0018 |
| 4.73 to 5.68 | 0.2561 | 0.0950 | 0.0889 | 0.0050 | 0.0663 | 0.0009 |
| 5.68 to 6.63 | 0.2181 | 0.1221 | 0.0350 | 0.0035 | 0.0571 | 0.0004 |
| 6.63 to 7.58 | 0.1581 | 0.1122 | 0.0061 | 0.0007 | 0.0388 | 0.0002 |
| 7.58 to 8.52 | 0.1952 | 0.1386 | 0.0022 | 0.0004 | 0.0539 | 0.0001 |
| 8.52 to 9.47 | 0.1233 | 0.0893 | 0.0007 | 0.0001 | 0.0331 | 0.0000 |
| 9.47 to 10.42 | 0.1688 | 0.1336 | 0.0005 | 0.0001 | 0.0345 | 0.0001 |
| 10.42 to 11.36 | 0.1563 | 0.1340 | 0.0003 | 0.0001 | 0.0218 | 0.0000 |
| 11.36 to 12.31 | 0.1503 | 0.1301 | 0.0002 | 0.0001 | 0.0198 | 0.0001 |
| 12.31 to 13.26 | 0.1065 | 0.0936 | 0.0003 | 0.0001 | 0.0125 | 0.0000 |
| 13.26 to 14.20 | 0.0671 | 0.0582 | 0.0002 | 0.0000 | 0.0086 | 0.0000 |
| 14.20 to 15.15 | 0.0260 | 0.0236 | 0.0001 | 0.0000 | 0.0024 | 0.0000 |
| 15.15 to 16.10 | 0.0202 | 0.0187 | 0.0000 | 0.0000 | 0.0015 | 0.0000 |
| 16.10 to 17.05 | 0.0355 | 0.0331 | 0.0000 | 0.0000 | 0.0024 | 0.0000 |
| 17.05 to 17.99 | 0.0314 | 0.0279 | 0.0000 | 0.0000 | 0.0034 | 0.0000 |
| 17.99 to 18.94 | 0.0452 | 0.0420 | 0.0000 | 0.0000 | 0.0032 | 0.0000 |
| 18.94 to 19.89 | 0.0501 | 0.0454 | 0.0000 | 0.0000 | 0.0046 | 0.0000 |
| 19.89 to 20.83 | 0.0516 | 0.0450 | 0.0000 | 0.0000 | 0.0066 | 0.0000 |
| 20.83 to 21.78 | 0.0974 | 0.0837 | 0.0000 | 0.0000 | 0.0137 | 0.0000 |
| 21.78 to 22.73 | 0.0497 | 0.0426 | 0.0000 | 0.0000 | 0.0071 | 0.0000 |
| 22.73 to 23.67 | 0.0092 | 0.0084 | 0.0000 | 0.0000 | 0.0008 | 0.0000 |
| 23.67 to 24.62 | 0.0154 | 0.0145 | 0.0000 | 0.0000 | 0.0009 | 0.0000 |
| 24.62 to 25.57 | 0.0234 | 0.0216 | 0.0000 | 0.0000 | 0.0018 | 0.0000 |
| 25.57 to 26.52 | 0.0688 | 0.0633 | 0.0001 | 0.0000 | 0.0054 | 0.0000 |
| 26.52 to 27.46 | 0.0555 | 0.0520 | 0.0000 | 0.0000 | 0.0035 | 0.0000 |
| 27.46 to 28.41 | 0.0297 | 0.0273 | 0.0000 | 0.0000 | 0.0024 | 0.0000 |

#### Heat capacity and entropy

With x = hν/kT, a mode adds k·x²eˣ/(eˣ − 1)² to the heat capacity, k[x/(eˣ − 1) − ln(1 − e⁻ˣ)] to the entropy, and hν/2 + kT ln(1 − e⁻ˣ) to the free energy. These are averaged over the mesh, and given per atom. The mean square frequency is 144.37 THz², which corresponds to a Debye temperature of (h/k)·√(5⟨ν²⟩/3) = 744 K.

| T (K) | Free energy (meV) | Energy (meV) | Entropy (k) | Cv (k) | Cv (J/(g K)) |
| --- | --- | --- | --- | --- | --- |
| 0 | 60.71 | 60.71 | 0.0000 | 0.0000 | 0.0000 |
| 30 | 60.63 | 60.92 | 0.1144 | 0.2433 | 0.0404 |
| 40 | 60.49 | 61.19 | 0.2030 | 0.3809 | 0.0632 |
| 50 | 60.27 | 61.58 | 0.3034 | 0.5240 | 0.0870 |
| 75 | 59.32 | 63.09 | 0.5829 | 0.8736 | 0.1450 |
| 100 | 57.75 | 65.32 | 0.8777 | 1.1822 | 0.1962 |
| 125 | 55.54 | 68.15 | 1.1701 | 1.4409 | 0.2391 |
| 150 | 52.72 | 71.49 | 1.4524 | 1.6548 | 0.2746 |
| 200 | 45.31 | 79.36 | 1.9758 | 1.9802 | 0.3286 |
| 250 | 35.77 | 88.42 | 2.4438 | 2.2107 | 0.3668 |
| 300 | 24.32 | 98.32 | 2.8624 | 2.3776 | 0.3945 |
| 350 | 11.17 | 108.85 | 3.2386 | 2.5006 | 0.4149 |
| 400 | −3.53 | 119.83 | 3.5789 | 2.5927 | 0.4302 |
| 450 | −19.63 | 131.16 | 3.8885 | 2.6629 | 0.4418 |
| 500 | −37.00 | 142.75 | 4.1720 | 2.7172 | 0.4508 |
| 600 | −75.18 | 166.52 | 4.6747 | 2.7938 | 0.4635 |
| 700 | −117.38 | 190.83 | 5.1093 | 2.8436 | 0.4718 |
| 800 | −163.08 | 215.48 | 5.4914 | 2.8776 | 0.4775 |
| 900 | −211.90 | 240.39 | 5.8318 | 2.9017 | 0.4815 |
| 1000 | −263.50 | 265.48 | 6.1385 | 2.9193 | 0.4844 |

#### Stiffness

The cell was strained by ±0.6% in each of the six Voigt directions, with shears as engineering strains, and its atoms were relaxed each time. x, y and z are the Cartesian axes in which the conventional cell's unit vectors are a = (−1.000, 0.000, 0.000), b = (0.000, 1.000, 0.000), c = (0.099, 0.000, −0.995). Stresses are in GPa, and positive in tension.

| Strain | xx | yy | zz | yz | xz | xy | Energy (meV/atom) | Largest shift (Å) |
| --- | --- | --- | --- | --- | --- | --- | --- | --- |
| +xx | 0.811 | 0.362 | 0.223 | 0.000 | −0.035 | 0.000 | 0.226 | 0.013 |
| −xx | −0.921 | −0.387 | −0.236 | 0.000 | 0.037 | 0.000 | 0.245 | 0.013 |
| +yy | 0.360 | 1.393 | 0.312 | 0.000 | 0.017 | 0.000 | 0.381 | 0.014 |
| −yy | −0.389 | −1.434 | −0.342 | 0.000 | −0.019 | 0.000 | 0.388 | 0.014 |
| +zz | 0.218 | 0.309 | 0.458 | 0.000 | 0.025 | 0.000 | 0.128 | 0.021 |
| −zz | −0.240 | −0.343 | −0.531 | 0.000 | −0.033 | 0.000 | 0.141 | 0.020 |
| +yz | −0.001 | 0.000 | 0.001 | 0.080 | 0.003 | −0.019 | 0.022 | 0.034 |
| −yz | −0.001 | 0.000 | 0.001 | −0.080 | 0.003 | 0.019 | 0.022 | 0.034 |
| +xz | −0.036 | 0.016 | 0.027 | 0.000 | 0.125 | 0.000 | 0.034 | 0.024 |
| −xz | 0.036 | −0.019 | −0.029 | 0.000 | −0.122 | 0.000 | 0.034 | 0.024 |
| +xy | −0.005 | −0.002 | −0.001 | −0.019 | −0.001 | 0.416 | 0.113 | 0.005 |
| −xy | −0.005 | −0.002 | −0.001 | 0.020 | −0.001 | −0.416 | 0.113 | 0.005 |

Each column of the stiffness is the difference between two such stresses over 0.012. So C₁₁ = (0.811 − (−0.921))/0.012 = 144.3 GPa. Making the matrix symmetric and giving it the relaxed structure's symmetry changes no entry by more than 0.1 GPa.

| C (GPa) | xx | yy | zz | yz | xz | xy |
| --- | --- | --- | --- | --- | --- | --- |
| xx | 144.3 | 62.4 | 38.2 | 0.0 | −6.0 | 0.0 |
| yy | 62.4 | 235.6 | 54.4 | 0.0 | 2.9 | 0.0 |
| zz | 38.2 | 54.4 | 82.4 | 0.0 | 4.8 | 0.0 |
| yz | 0.0 | 0.0 | 0.0 | 13.4 | 0.0 | −3.2 |
| xz | −6.0 | 2.9 | 4.8 | 0.0 | 20.7 | 0.0 |
| xy | 0.0 | 0.0 | 0.0 | −3.2 | 0.0 | 69.4 |

Its least eigenvalue is 13.2 GPa, so it resists every strain. Its inverse is the compliance S, and one over the sum of S's upper left nine entries is the static bulk modulus under even pressure, 68.4 GPa.

#### Grüneisen parameters

The force constants were calculated again in each of the twelve strained cells. A mode with eigenvector e and angular frequency ω then has γᵢ = −⟨e|∂D/∂εᵢ|e⟩/(2ω²) = −∂ln ω/∂εᵢ, where D is the dynamical matrix, and its volume parameter is the mean of γ along x, y and z. The optical modes at Γ are these. Each tensor is given the relaxed structure's symmetry, since a supercell can have less. Modes within 0.005 THz share their mean. No separate long-range electric term is added to the phonons, so the splitting of longitudinal from transverse optical modes is missing at Γ and rough near it.

| Mode | THz | Mostly | γ xx | γ yy | γ zz | γ volume |
| --- | --- | --- | --- | --- | --- | --- |
| 4 | 1.30 | Tl 50% | 0.45 | 1.41 | 2.52 | 1.46 |
| 5 | 1.30 | Tl 67% | 2.25 | 3.71 | 5.86 | 3.94 |
| 6 | 1.76 | Nb 48% | −0.04 | 4.57 | 1.93 | 2.15 |
| 7 | 1.84 | Tl 64% | 0.50 | 4.87 | 5.41 | 3.59 |
| 8 | 2.15 | Nb 38% | 0.69 | 0.88 | 1.36 | 0.98 |
| 9 | 2.64 | Rb 63% | 1.18 | 3.50 | 8.81 | 4.50 |
| 10 | 3.10 | Nb 44% | 0.38 | 0.53 | 1.40 | 0.77 |
| 11 | 3.37 | Rb 52% | 1.32 | 2.53 | 2.23 | 2.03 |
| 12 | 3.71 | Nb 49% | 0.73 | 0.89 | 1.56 | 1.06 |
| 13 | 4.01 | Nb 64% | −1.18 | 5.20 | 1.60 | 1.87 |
| 14 | 4.01 | Nb 52% | −1.18 | 5.20 | 1.60 | 1.87 |
| 15 | 4.92 | Nb 40% | −3.88 | 12.02 | 0.92 | 3.02 |
| 16 | 5.20 | K 77% | 1.58 | 1.34 | 0.91 | 1.28 |
| 17 | 5.40 | O 91% | −0.68 | 1.46 | 0.06 | 0.28 |
| 18 | 5.52 | K 68% | 0.30 | 1.87 | 1.25 | 1.14 |
| 19 | 5.79 | O 50% | −1.38 | 9.18 | 0.88 | 2.89 |
| 20 | 6.30 | Nb 51% | −0.03 | 0.13 | 1.53 | 0.54 |
| 21 | 6.76 | O 73% | −4.39 | 5.14 | 0.57 | 0.44 |
| 22 | 7.39 | O 91% | −3.24 | 2.79 | 0.66 | 0.07 |
| 23 | 7.57 | O 93% | −0.93 | −1.46 | 0.84 | −0.52 |
| 24 | 7.77 | O 95% | 0.20 | −0.15 | 0.16 | 0.07 |
| 25 | 8.30 | O 96% | 0.49 | 1.17 | −0.06 | 0.53 |
| 26 | 8.51 | O 78% | −5.08 | 1.23 | −0.09 | −1.31 |
| 27 | 8.79 | O 92% | 0.73 | −0.20 | 0.51 | 0.35 |
| 28 | 8.88 | O 92% | 0.04 | 1.87 | 0.10 | 0.67 |
| 29 | 9.34 | O 99% | −1.25 | 1.04 | 0.17 | −0.01 |
| 30 | 9.38 | O 84% | −0.80 | −0.48 | 0.19 | −0.36 |
| 31 | 9.84 | O 93% | −0.35 | −0.23 | 0.30 | −0.09 |
| 32 | 10.19 | O 80% | −1.32 | −0.69 | 0.14 | −0.62 |
| 33 | 10.77 | O 85% | −1.01 | 0.21 | 0.13 | −0.22 |
| 34 | 12.11 | O 78% | −0.07 | −0.09 | 0.11 | −0.02 |
| 35 | 13.81 | O 97% | −0.29 | 0.67 | 0.64 | 0.34 |
| 36 | 14.56 | O 96% | 0.61 | 5.20 | 0.45 | 2.09 |
| 37 | 15.25 | O 81% | −0.40 | 0.08 | 0.12 | −0.06 |
| 38 | 15.31 | O 100% | 1.02 | 4.49 | 0.46 | 1.99 |
| 39 | 17.18 | O 96% | −1.77 | 1.53 | 0.32 | 0.03 |
| 40 | 18.32 | O 99% | 0.03 | 3.76 | 0.35 | 1.38 |
| 41 | 20.39 | O 89% | −0.33 | 0.28 | 0.42 | 0.12 |
| 42 | 21.09 | O 90% | −1.07 | 0.30 | 0.41 | −0.12 |
| 43 | 22.54 | O 93% | −0.46 | 0.19 | 0.24 | −0.01 |
| 44 | 24.38 | O 85% | −0.10 | 0.16 | 0.21 | 0.09 |
| 45 | 26.12 | O 88% | 0.17 | 0.13 | 0.32 | 0.21 |

Over the whole mesh, with the branches numbered by frequency at each wave vector:

| Branch | Range (THz) | Mean γ | Its standard deviation | Heat capacity at 300 K (k) | Mostly |
| --- | --- | --- | --- | --- | --- |
| 1 | 0.49i to 1.39 | 3.59 | 0.95 | 0.981 | Tl 90% |
| 2 | 0.12i to 1.58 | 2.58 | 0.67 | 0.994 | Tl 90% |
| 3 | 0.60 to 1.70 | 2.13 | 0.65 | 0.995 | Tl 87% |
| 4 | 1.09 to 2.54 | 2.82 | 0.71 | 0.989 | Rb 69% |
| 5 | 1.20 to 2.93 | 1.69 | 0.78 | 0.987 | Rb 65% |
| 6 | 1.70 to 3.14 | 1.98 | 0.69 | 0.984 | Rb 68% |
| 7 | 1.97 to 4.15 | 1.15 | 0.91 | 0.977 | Nb 41% |
| 8 | 2.25 to 4.25 | 1.32 | 0.86 | 0.974 | Nb 41% |
| 9 | 2.56 to 4.37 | 1.31 | 1.09 | 0.971 | Nb 39% |
| 10 | 3.07 to 4.53 | 1.23 | 0.71 | 0.965 | Nb 37% |
| 11 | 3.40 to 4.71 | 1.24 | 0.62 | 0.961 | Nb 35% |
| 12 | 3.70 to 4.94 | 1.23 | 0.37 | 0.957 | Nb 37% |
| 13 | 3.78 to 5.21 | 1.16 | 0.39 | 0.952 | O 33% |
| 14 | 4.27 to 5.39 | 1.08 | 0.29 | 0.946 | K 36% |
| 15 | 5.10 to 5.72 | 1.05 | 0.32 | 0.940 | O 44% |
| 16 | 5.21 to 6.09 | 0.99 | 0.37 | 0.934 | O 45% |
| 17 | 5.42 to 6.82 | 0.86 | 0.50 | 0.927 | O 55% |
| 18 | 5.53 to 7.06 | 0.84 | 0.42 | 0.922 | O 58% |
| 19 | 5.97 to 7.17 | 0.88 | 0.34 | 0.915 | O 56% |
| 20 | 6.32 to 7.57 | 0.99 | 0.55 | 0.906 | O 67% |
| 21 | 6.84 to 7.95 | 0.75 | 0.57 | 0.893 | O 75% |
| 22 | 7.14 to 8.34 | 0.73 | 0.48 | 0.884 | O 68% |
| 23 | 7.35 to 8.37 | 0.71 | 0.43 | 0.877 | O 71% |
| 24 | 7.70 to 8.78 | 0.82 | 0.63 | 0.867 | O 67% |
| 25 | 8.07 to 10.35 | 0.72 | 0.53 | 0.845 | O 62% |
| 26 | 8.45 to 10.46 | 0.54 | 0.39 | 0.836 | O 65% |
| 27 | 8.76 to 10.64 | 0.32 | 0.30 | 0.822 | O 78% |
| 28 | 8.93 to 10.99 | 0.15 | 0.18 | 0.811 | O 88% |
| 29 | 9.36 to 11.26 | 0.10 | 0.19 | 0.801 | O 89% |
| 30 | 9.40 to 11.38 | 0.18 | 0.18 | 0.792 | O 88% |
| 31 | 9.86 to 11.64 | 0.27 | 0.24 | 0.775 | O 87% |
| 32 | 10.29 to 12.25 | 0.16 | 0.16 | 0.758 | O 90% |
| 33 | 10.81 to 12.65 | 0.27 | 0.19 | 0.744 | O 85% |
| 34 | 11.94 to 13.02 | 0.22 | 0.13 | 0.728 | O 87% |
| 35 | 12.64 to 13.87 | 0.31 | 0.12 | 0.703 | O 89% |
| 36 | 12.90 to 15.18 | 0.43 | 0.46 | 0.680 | O 86% |
| 37 | 14.15 to 17.61 | 1.00 | 0.57 | 0.582 | O 91% |
| 38 | 14.35 to 19.07 | 1.24 | 0.44 | 0.545 | O 91% |
| 39 | 17.33 to 20.21 | 0.97 | 0.23 | 0.484 | O 92% |
| 40 | 18.43 to 21.08 | 0.23 | 0.24 | 0.435 | O 87% |
| 41 | 20.53 to 21.64 | 0.11 | 0.19 | 0.412 | O 86% |
| 42 | 21.07 to 23.15 | 0.14 | 0.12 | 0.391 | O 86% |
| 43 | 22.65 to 26.90 | 0.49 | 0.18 | 0.296 | O 94% |
| 44 | 24.35 to 27.44 | 0.52 | 0.14 | 0.275 | O 92% |
| 45 | 26.06 to 28.41 | 0.48 | 0.11 | 0.251 | O 92% |

#### Expansion to first order

Warming at a fixed cell builds up a thermal pressure, positive in compression, whose slope with temperature is Σ c·γᵢ/V over the modes, where c is a mode's heat capacity. Letting the cell yield turns that into α = S·Σ c·γ/V. At 300 K, Cv = 2.3776 k per atom and V = 14.533 Å³ per atom, so Cv/V = 2.2587 MPa/K.

| Direction | γ, weighted by heat capacity | Thermal pressure's slope (MPa/K) | α (10⁻⁶/K) |
| --- | --- | --- | --- |
| xx | 0.729 | 1.646 | 0.72 |
| yy | 1.204 | 2.719 | 4.56 |
| zz | 1.192 | 2.692 | 30.30 |
| yz | 0.000 | 0.000 | 0.00 |
| xz | −0.084 | −0.189 | −16.59 |
| xy | 0.000 | 0.000 | 0.00 |

The first three add up to a volume coefficient of 35.6×10⁻⁶/K, and the shears are engineering strains. The tensor's principal values are −1.4, 4.6, 32.5×10⁻⁶/K. Zero-point motion alone swells the static cell by 0.47% in volume. The heat capacity at constant pressure adds T·V·α·C·α, which is 0.0310 k per atom at 300 K.

| T (K) | γ = αBV/Cv | α along a (10⁻⁶/K) | along b | along c | α volume | Volume over the static one (%) | Cp (J/(K mol of atoms)) |
| --- | --- | --- | --- | --- | --- | --- | --- |
| 30 | 2.963 | −0.92 | 0.03 | 11.29 | 10.01 | 0.477 | 2.025 |
| 40 | 2.641 | −0.99 | −0.03 | 15.52 | 13.97 | 0.489 | 3.173 |
| 50 | 2.371 | −0.82 | −0.03 | 18.76 | 17.25 | 0.505 | 4.368 |
| 75 | 1.911 | −0.04 | 0.25 | 23.86 | 23.18 | 0.556 | 7.293 |
| 100 | 1.639 | 0.61 | 0.75 | 26.57 | 26.92 | 0.619 | 9.880 |
| 125 | 1.468 | 0.99 | 1.33 | 28.16 | 29.38 | 0.690 | 12.054 |
| 150 | 1.353 | 1.14 | 1.91 | 29.20 | 31.10 | 0.765 | 13.857 |
| 200 | 1.211 | 1.11 | 3.00 | 30.45 | 33.31 | 0.927 | 16.614 |
| 250 | 1.129 | 0.92 | 3.88 | 31.18 | 34.67 | 1.097 | 18.584 |
| 300 | 1.078 | 0.72 | 4.56 | 31.64 | 35.58 | 1.273 | 20.026 |
| 350 | 1.043 | 0.57 | 5.07 | 31.96 | 36.22 | 1.452 | 21.104 |
| 400 | 1.019 | 0.44 | 5.45 | 32.19 | 36.68 | 1.635 | 21.926 |
| 450 | 1.001 | 0.35 | 5.74 | 32.35 | 37.02 | 1.819 | 22.564 |
| 500 | 0.988 | 0.28 | 5.97 | 32.48 | 37.29 | 2.005 | 23.071 |
| 600 | 0.971 | 0.18 | 6.28 | 32.65 | 37.66 | 2.380 | 23.817 |
| 700 | 0.960 | 0.11 | 6.49 | 32.76 | 37.89 | 2.757 | 24.340 |
| 800 | 0.952 | 0.07 | 6.63 | 32.83 | 38.06 | 3.137 | 24.730 |
| 900 | 0.947 | 0.04 | 6.72 | 32.88 | 38.17 | 3.518 | 25.037 |

Under 30 K the mesh is too coarse for the few modes that count. By 1000 K the strain from warming has passed 1.7% in the mean or 3% in one direction, and a theory of first order gives no value.

#### The quasi-harmonic approximation over volume

At each of these volumes the cell's shape and the atoms were relaxed in the static potential, and the phonons were calculated again. Energies are in meV per atom, the static one being measured from the static minimum.

| Change (%) | Volume (Å³/atom) | Static energy | Static pressure (GPa) | Lowest mode (THz) | Mean (THz) | Phonons' free energy at 0 K | 300 K | 600 K | 900 K | In the fit |
| --- | --- | --- | --- | --- | --- | --- | --- | --- | --- | --- |
| −3.5 | 14.024 | 4.49 | 3.037 | 0.58i | 9.977 | 61.89 | 27.20 | −69.90 | −204.14 | yes |
| −2.0 | 14.242 | 1.37 | 1.582 | 0.54i | 9.889 | 61.35 | 25.92 | −72.23 | −207.56 | yes |
| −1.0 | 14.388 | 0.33 | 0.738 | 0.52i | 9.836 | 61.02 | 25.12 | −73.69 | −209.70 | yes |
| 0.0 | 14.533 | 0.00 | 0.000 | 0.48i | 9.787 | 60.71 | 24.32 | −75.17 | −211.89 | yes |
| 1.0 | 14.678 | 0.29 | −0.625 | 0.49i | 9.743 | 60.44 | 23.56 | −76.62 | −214.03 | yes |
| 2.0 | 14.824 | 1.10 | −1.172 | 0.49i | 9.708 | 60.23 | 23.01 | −77.63 | −215.53 | yes |
| 3.5 | 15.042 | 3.13 | −1.767 | 0.56i | 9.663 | 59.94 | 22.03 | −79.51 | −218.31 | yes |
| 5.0 | 15.260 | 5.80 | −2.107 | 0.59i | 9.636 | 59.78 | 21.39 | −80.76 | −220.18 | yes |
| 7.0 | 15.550 | 9.69 | −2.087 | 0.65i | 9.634 | 59.77 | 21.04 | −81.46 | −221.23 | no |
| 9.5 | 15.914 | 14.15 | −1.820 | 0.68i | 9.655 | 59.90 | 21.13 | −81.34 | −221.07 | no |

Modes that are imaginary or under 0.1 THz are left out of the sums, and take their entropy with them. So the fit uses the longest run of volumes round the static one in which a real lowest mode keeps a third of its frequency, the share that is left out changes by under 0.05%, the cell relaxed, and the results lie on smooth curves.

The static energy is fitted by a third-order Birch–Murnaghan curve, which gives the calculated pressures within 0.08 GPa, and the phonons' free energy by a parabola, which misses it at 300 K by at most 0.063 meV per atom. Their sum F is least at the equilibrium volume. There B = V·∂²F/∂V², α = (∂s/∂V)/B with s the entropy, and Cp = Cv + T·V·B·α².

| T (K) | Volume (Å³/atom) | B (GPa) | α volume (10⁻⁶/K) | The same to first order | Cp (J/(K mol of atoms)) |
| --- | --- | --- | --- | --- | --- |
| 0 | 14.5963 | 66.9 | 0.0 | 0.0 | 0.000 |
| 50 | 14.6012 | 66.5 | 15.7 | 17.3 | 4.404 |
| 75 | 14.6083 | 66.1 | 21.3 | 23.2 | 7.325 |
| 100 | 14.6166 | 65.7 | 24.9 | 26.9 | 9.904 |
| 125 | 14.6262 | 65.2 | 27.2 | 29.4 | 12.071 |
| 150 | 14.6364 | 64.7 | 29.0 | 31.1 | 13.865 |
| 200 | 14.6586 | 63.7 | 31.2 | 33.3 | 16.607 |
| 250 | 14.6821 | 62.7 | 32.6 | 34.7 | 18.559 |
| 300 | 14.7065 | 61.8 | 33.6 | 35.6 | 19.982 |
| 350 | 14.7315 | 60.8 | 34.3 | 36.2 | 21.041 |
| 400 | 14.7569 | 59.9 | 34.9 | 36.7 | 21.841 |
| 450 | 14.7828 | 59.0 | 35.3 | 37.0 | 22.458 |
| 500 | 14.8090 | 58.1 | 35.6 | 37.3 | 22.941 |
| 600 | 14.8622 | 56.3 | 36.0 | 37.7 | 23.639 |
| 700 | 14.9159 | 54.7 | 36.2 | 37.9 | 24.111 |
| 800 | 14.9703 | 53.2 | 36.3 | 38.1 | 24.445 |
| 900 | 15.0249 | 51.7 | 36.3 | 38.2 | 24.693 |
| 1000 | 15.0793 | 50.4 | 36.2 | none | 24.882 |

#### Error bars

The first-order calculation was repeated with a supercell of 1095 atoms, a mesh of 12×12×4 and strains of ±1.0%. Its lowest mode is 0.79i THz. At 300 K the two runs give the following.

| Run | α along a (10⁻⁶/K) | along b | along c | α volume | γ = αBV/Cv | Static B (GPa) | Cp (J/(K mol of atoms)) | Entropy (J/(K mol of atoms)) |
| --- | --- | --- | --- | --- | --- | --- | --- | --- |
| Main | 0.72 | 4.56 | 31.64 | 35.58 | 1.08 | 68.41 | 20.03 | 23.80 |
| Repeated | 1.28 | 4.94 | 29.62 | 34.72 | 1.05 | 68.51 | 20.01 | 23.80 |

The fit over volume was repeated without an outer volume.

| Fit | B (GPa) | α volume (10⁻⁶/K) |
| --- | --- | --- |
| All volumes | 61.76 | 33.63 |
| Without the smallest | 62.91 | 33.35 |
| Without the largest | 61.72 | 34.49 |

The potential was tested against r²SCAN+rVV10 in a cell of 30 atoms of ordering F1-20, at rest and with every atom moved at random by about 0.06 Å along each axis, one way and then the opposite way. The part of the forces that changes sign is harmonic, and the part that keeps its sign is anharmonic.

| Part | DFT's rms force (eV/Å) | The potential's over DFT's, by least squares | Rms miss |
| --- | --- | --- | --- |
| Harmonic | 1.2624 | 1.01 | 3% |
| Anharmonic | 0.3063 | 1.00 | 3% |

Scaling each set of constants to match DFT gives a further row. The expansion goes as the cubic constants over the square of the harmonic ones, γ as their plain ratio, B as the harmonic ones, and the entropy as −1.5R times their logarithm.

| Value | Source | Arithmetic | Change |
| --- | --- | --- | --- |
| Volume expansion, first order (10⁻⁶/K) | supercell, mesh and strain | 34.72 − 35.58 | −0.86 |
| Volume expansion, first order (10⁻⁶/K) | the two theories | 33.63 − 35.58 | −1.95 |
| Volume expansion, first order (10⁻⁶/K) | the potential against DFT | 35.58 × (1.01²/1.00 − 1) | 0.72 |
| Volume expansion, quasi-harmonic over volume (10⁻⁶/K) | the two theories | 35.58 − 33.63 | 1.95 |
| Volume expansion, quasi-harmonic over volume (10⁻⁶/K) | the fit's range | 34.49 − 33.63 | 0.86 |
| Volume expansion, quasi-harmonic over volume (10⁻⁶/K) | the potential against DFT | 33.63 × (1.01²/1.00 − 1) | 0.68 |
| Grüneisen parameter, αBV/Cv | supercell, mesh and strain | 1.05 − 1.08 | −0.03 |
| Grüneisen parameter, αBV/Cv | the two theories | −1.95 × 0.0303, which is BV/Cv in 10⁶ K | −0.06 |
| Grüneisen parameter, αBV/Cv | the potential against DFT | 1.08 × (1.01/1.00 − 1) | 0.01 |
| Cp (J/(K mol of atoms)) | supercell, mesh and strain | 20.01 − 20.03 | −0.02 |
| Cp (J/(K mol of atoms)) | the expansion's bar | 2 × 2.25/38.47 × 0.26, which is Cp − Cv; 38.47 is the sum of the principal expansions without their signs | 0.03 |
| Vibrational entropy (J/(K mol of atoms)) | supercell, mesh and strain | 23.80 − 23.80 | 0.00 |
| Vibrational entropy (J/(K mol of atoms)) | the potential against DFT | 1.5R × ln 1.01 | 0.12 |
| Static bulk modulus (GPa) | supercell, mesh and strain | 68.51 − 68.41 | 0.10 |
| Static bulk modulus (GPa) | the potential against DFT | 68.41 × (1/1.01 − 1) | −0.68 |
| Bulk modulus, quasi-harmonic over volume (GPa) | the fit's range | 62.91 − 61.76 | 1.15 |
| Bulk modulus, quasi-harmonic over volume (GPa) | the potential against DFT | 61.76 × (1/1.01 − 1) | −0.61 |

A value's bar is the root of the sum of the squares of its changes, and at least one in the last place that is printed.

### The polymorph's values

| At 300 K | Value | Error bar | The bar covers | Spread among orderings |
| --- | --- | --- | --- | --- |
| Volume expansion, first order (10⁻⁶/K) | 30.9 | ±2.5 | supercell, mesh and strain; the two theories; the potential against DFT | 1.1 |
| Volume expansion, quasi-harmonic over volume (10⁻⁶/K) | 32.9 | ±2.4 | the two theories; the fit's range; the potential against DFT | 0.8 |
| Grüneisen parameter, αBV/Cv | 0.97 | ±0.07 | supercell, mesh and strain; the two theories; the potential against DFT | 0.03 |
| Cp (J/(K mol of atoms)) | 19.98 | ±0.03 | supercell, mesh and strain; the expansion's bar | 0.01 |
| Vibrational entropy (J/(K mol of atoms)) | 23.89 | ±0.13 | supercell, mesh and strain; the potential against DFT | 0.02 |
| Static bulk modulus (GPa) | 70.9 | ±0.8 | supercell, mesh and strain; the potential against DFT | 0.6 |
| Bulk modulus, quasi-harmonic over volume (GPa) | 65.7 | ±1.0 | the fit's range; the potential against DFT | 1.2 |
| Cp (J/(g K)) | 0.399 | ±0.001 | supercell, mesh and strain; the expansion's bar | 0.000 |
| Debye temperature of the hot limit, from the mean square frequency (K) | 744 | not calculated | nothing | 0 |

The linear expansion of ordering F1-7 at 300 K, to first order and in 10⁻⁶/K, is:

| Run | Along a | Along b | Along c | Least principal value | Middle | Greatest |
| --- | --- | --- | --- | --- | --- | --- |
| Main | 2.3 | 5.0 | 22.5 | −1.7 | 5.5 | 27.1 |
| Repeated with other settings | 2.1 | 4.9 | 24.0 | −1.7 | 5.5 | 27.9 |

As a test, six supercells were drawn from the harmonic phonons' own distribution of displacements, with zero-point motion. This is the rms force that the harmonic constants miss in them, as a share of the whole, at the first of 100, 300 and 600 K where it passes 40%. The test's supercell is smaller than the phonons', and has harmonic constants of its own. A large share need not shift an element's mean frequency much.

| T (K) | All atoms of ordering F1-7 | O | K | Rb | Nb | Tl |
| --- | --- | --- | --- | --- | --- | --- |
| 300 | 23% | 21% | 23% | 30% | 24% | 40% |

| T (K) | All atoms of ordering F1-2 | O | K | Rb | Nb | Tl |
| --- | --- | --- | --- | --- | --- | --- |
| 600 | 30% | 30% | 30% | 40% | 28% | 59% |

| T (K) | All atoms of ordering F1-1 | O | K | Rb | Nb | Tl |
| --- | --- | --- | --- | --- | --- | --- |
| 300 | 24% | 23% | 23% | 29% | 25% | 41% |

| T (K) | All atoms of ordering F1-20 | O | K | Rb | Nb | Tl |
| --- | --- | --- | --- | --- | --- | --- |
| 300 | 22% | 21% | 23% | 28% | 22% | 40% |

Each error bar is the weighted mean of the orderings' own. No bar covers anharmonicity beyond the quasi-harmonic level or the functional's error. The test against DFT enters only as overall ratios of the forces in a fixed cell, and strains nothing, so the potential's error can be far over these bars, most of all in the bulk modulus. With the force constants interpolated between the supercell's own wave vectors, ordering F1-7 has imaginary modes down to 0.36i THz, which are left out of any sum that meets them. At q = (0, 0, 1/4) in the conventional cell's reciprocal axes, interpolation gives 0.36i THz, and a supercell that holds that wave vector gives 0.28 THz. So that mode is an artefact of the interpolation. False softness tends to overstate the atoms' thermal motion, and makes other values that hang on the lowest modes less sure. With the force constants interpolated between the supercell's own wave vectors, ordering F1-2 has imaginary modes down to 0.35i THz, which are left out of any sum that meets them. At q = (0, 0, 1/4) in the conventional cell's reciprocal axes, interpolation gives 0.35i THz, and a supercell that holds that wave vector gives 0.28 THz. So that mode is an artefact of the interpolation. False softness tends to overstate the atoms' thermal motion, and makes other values that hang on the lowest modes less sure. With the force constants interpolated between the supercell's own wave vectors, ordering F1-1 has imaginary modes down to 0.80i THz, which are left out of any sum that meets them. At q = (0, 0, 1/2) in the conventional cell's reciprocal axes, interpolation gives 0.80i THz, and a supercell that holds that wave vector gives 0.43 THz. So that mode is an artefact of the interpolation. False softness tends to overstate the atoms' thermal motion, and makes other values that hang on the lowest modes less sure. With the force constants interpolated between the supercell's own wave vectors, ordering F1-20 has imaginary modes down to 0.66i THz, which are left out of any sum that meets them. At q = (0, 0, 1/3) in the conventional cell's reciprocal axes, interpolation gives 0.66i THz, and a supercell that holds that wave vector gives 0.35 THz. So that mode is an artefact of the interpolation. False softness tends to overstate the atoms' thermal motion, and makes other values that hang on the lowest modes less sure. For Tl in ordering F1-7 40% of the rms force isn't harmonic at 300 K, so that element's motion is rough from there. For Tl in ordering F1-2 59% of the rms force isn't harmonic at 600 K, so that element's motion is rough from there. For Tl in ordering F1-1 41% of the rms force isn't harmonic at 300 K, so that element's motion is rough from there. For Tl in ordering F1-20 40% of the rms force isn't harmonic at 300 K, so that element's motion is rough from there. No separate long-range electric term is added to the phonons, so the splitting of longitudinal from transverse optical modes is missing at Γ and rough near it. Values above room temperature assume that the phase survives.

## Thermal conductivity of the lattice of polymorph F1

The phonons here are calculated in the learned interatomic potential that was used for the structure search.

Phonons carry heat in two ways. Each mode travels as a particle until it is scattered, which gives κ = Σ c·v·v·τ/V from its heat capacity c, group velocity v and lifetime τ. Where branches lie closer together than their widths, heat also passes between them like a wave. That second part, the coherence, comes from the terms of the Green–Kubo formula that join two different branches at one wave vector, each weighted by a Lorentzian of their difference in frequency with the sum of their widths. It is negligible in simple crystals, but its share grows with temperature, and it can dominate in large or soft cells. Both need the modes' widths, and so the cubic part of the energy.

Polymorph F1 is an ensemble of orderings. The values are for ordering F1-7 (P1, 60 atoms), ordering F1-2 (P1, 60 atoms), ordering F1-1 (Pm, 15 atoms) and ordering F1-20 (Pm, 15 atoms), which stand for 51%, 36%, 8% and 5% of its weight at 300 K, each for itself and for any uncalculated orderings that are assigned to it. Its values are their averages with those weights, scaled to add up to one, at every temperature, and a spread is their weighted standard deviation. Each is a periodic ordering, so disorder within a crystal isn't included.

### Ordering F1-7

The structure (60 atoms in the primitive cell) is at rest in the potential, and its harmonic constants come from a supercell of 2760 atoms.

#### How anharmonic it is

Six supercells were drawn at each temperature from the harmonic phonons' own distribution of displacements, with zero-point motion and without modes under 0.3 THz. The measure is the rms of the force that the harmonic constants miss, over the rms of the whole force. The test's supercell is smaller than the phonons', and has harmonic constants of its own. Perturbation theory is taken here to be rough where that passes 0.4.

| T (K) | All atoms | O | K | Rb | Nb | Tl |
| --- | --- | --- | --- | --- | --- | --- |
| 100 | 0.170 | 0.152 | 0.154 | 0.221 | 0.191 | 0.252 |
| 300 | 0.225 | 0.209 | 0.227 | 0.303 | 0.238 | 0.401 |
| 600 | 0.294 | 0.283 | 0.307 | 0.389 | 0.292 | 0.504 |

#### Third-order force constants

Each atom of the primitive cell was moved by ±0.03 Å along each axis, together with each atom within 5.52 Å of it, in a supercell of 180 atoms. That took 103,248 supercells. From the force F on a third atom, Φ = −[F(+,+) − F(+,−) − F(−,+) + F(−,−)]/(4h²), where h is the step. The constants were kept for the 67,668 ordered sets of three atoms, the first in the primitive cell, that all lie within that range of one another. They should not depend on the order of the three, and averaging over the orders changed them by 0.41%. They should also sum to zero over any one atom, since moving the whole crystal costs nothing. The cut-off breaks that rule slightly, and restoring it changed them by 1.59%.

#### Widths

A mode decays into two others, or merges with one, at a rate given by the golden rule, and its width is that rate over 2π. The sum runs over a mesh of 75 wave vectors, of which 38 are distinct, with tetrahedra for the conservation of energy. Natural isotopes add a width that doesn't depend on temperature. Widths here are full widths in THz, and a lifetime is τ = 1/(2π × width). These are the optical modes at Γ. The rule fails for a mode that is wider than its frequency, and overstates the isotopes' width in a flat branch. No separate long-range electric term is added to the phonons, so the splitting of longitudinal from transverse optical modes is missing at Γ and rough near it.

| Mode | THz | Width at 100 K | 300 K | 600 K | From isotopes | Lifetime at 300 K (ps) |
| --- | --- | --- | --- | --- | --- | --- |
| 4 | 1.14 | 0.0066 | 0.0237 | 0.0486 | 0.0001 | 6.68 |
| 5 | 1.21 | 0.0045 | 0.0164 | 0.0335 | 0.0000 | 9.70 |
| 6 | 1.22 | 0.0046 | 0.0164 | 0.0336 | 0.0001 | 9.67 |
| 7 | 1.28 | 0.0051 | 0.0185 | 0.0380 | 0.0000 | 8.58 |
| 8 | 1.32 | 0.0053 | 0.0192 | 0.0395 | 0.0001 | 8.23 |
| 9 | 1.37 | 0.0061 | 0.0219 | 0.0450 | 0.0001 | 7.21 |
| 10 | 1.43 | 0.0068 | 0.0250 | 0.0515 | 0.0001 | 6.32 |
| 11 | 1.46 | 0.0067 | 0.0243 | 0.0498 | 0.0002 | 6.51 |
| 12 | 1.53 | 0.0076 | 0.0280 | 0.0578 | 0.0002 | 5.65 |
| 13 | 1.58 | 0.0068 | 0.0247 | 0.0506 | 0.0003 | 6.38 |
| 14 | 1.62 | 0.0068 | 0.0251 | 0.0517 | 0.0000 | 6.33 |
| 15 | 1.73 | 0.0072 | 0.0265 | 0.0546 | 0.0000 | 6.00 |
| 16 | 1.92 | 0.0114 | 0.0408 | 0.0835 | 0.0000 | 3.90 |
| 17 | 2.10 | 0.0131 | 0.0477 | 0.0979 | 0.0001 | 3.33 |
| 18 | 2.43 | 0.0123 | 0.0436 | 0.0893 | 0.0004 | 3.62 |
| 19 | 2.45 | 0.0122 | 0.0445 | 0.0911 | 0.0055 | 3.18 |
| 20 | 2.52 | 0.0152 | 0.0537 | 0.1099 | 0.0014 | 2.89 |
| 21 | 2.59 | 0.0167 | 0.0632 | 0.1301 | 0.0015 | 2.46 |
| 22 | 2.69 | 0.0205 | 0.0742 | 0.1522 | 0.0016 | 2.10 |
| 23 | 2.72 | 0.0164 | 0.0580 | 0.1189 | 0.0004 | 2.72 |
| 24 | 2.80 | 0.0150 | 0.0568 | 0.1174 | 0.0007 | 2.77 |
| 25 | 2.86 | 0.0140 | 0.0533 | 0.1104 | 0.0009 | 2.94 |
| 26 | 2.90 | 0.0135 | 0.0510 | 0.1057 | 0.0015 | 3.04 |
| 27 | 3.01 | 0.0114 | 0.0449 | 0.0933 | 0.0012 | 3.45 |
| 28 | 3.04 | 0.0182 | 0.0697 | 0.1443 | 0.0003 | 2.27 |
| 29 | 3.23 | 0.0163 | 0.0614 | 0.1266 | 0.0002 | 2.58 |
| 30 | 3.53 | 0.0178 | 0.0642 | 0.1322 | 0.0001 | 2.48 |
| 31 | 3.80 | 0.0505 | 0.1887 | 0.3910 | 0.0001 | 0.843 |
| 32 | 3.82 | 0.0172 | 0.0669 | 0.1398 | 0.0000 | 2.38 |
| 33 | 3.90 | 0.0306 | 0.1103 | 0.2267 | 0.0001 | 1.44 |
| 34 | 3.92 | 0.0353 | 0.1246 | 0.2551 | 0.0002 | 1.28 |
| 35 | 3.96 | 0.0433 | 0.1657 | 0.3453 | 0.0001 | 0.960 |
| 36 | 4.02 | 0.0239 | 0.0865 | 0.1788 | 0.0002 | 1.83 |
| 37 | 4.09 | 0.0255 | 0.0950 | 0.1967 | 0.0001 | 1.67 |
| 38 | 4.13 | 0.0267 | 0.1015 | 0.2108 | 0.0001 | 1.57 |
| 39 | 4.15 | 0.0276 | 0.1002 | 0.2072 | 0.0001 | 1.59 |
| 40 | 4.18 | 0.0188 | 0.0755 | 0.1589 | 0.0001 | 2.10 |
| 41 | 4.21 | 0.0243 | 0.0941 | 0.1958 | 0.0003 | 1.69 |
| 42 | 4.24 | 0.0166 | 0.0715 | 0.1519 | 0.0002 | 2.22 |
| 43 | 4.27 | 0.0205 | 0.0813 | 0.1709 | 0.0001 | 1.95 |
| 44 | 4.43 | 0.0365 | 0.1364 | 0.2846 | 0.0005 | 1.16 |
| 45 | 4.49 | 0.0389 | 0.1397 | 0.2891 | 0.0006 | 1.13 |
| 46 | 4.58 | 0.0414 | 0.1616 | 0.3417 | 0.0007 | 0.981 |
| 47 | 4.72 | 0.0172 | 0.0677 | 0.1420 | 0.0006 | 2.33 |
| 48 | 4.74 | 0.0236 | 0.0901 | 0.1882 | 0.0010 | 1.75 |
| 49 | 4.79 | 0.0186 | 0.0755 | 0.1584 | 0.0010 | 2.08 |
| 50 | 4.82 | 0.0251 | 0.0963 | 0.2000 | 0.0039 | 1.59 |
| 51 | 4.84 | 0.0270 | 0.0992 | 0.2054 | 0.0015 | 1.58 |
| 52 | 4.90 | 0.0320 | 0.1184 | 0.2454 | 0.0012 | 1.33 |
| 53 | 4.97 | 0.0344 | 0.1206 | 0.2486 | 0.0011 | 1.31 |
| 54 | 4.98 | 0.0427 | 0.1542 | 0.3196 | 0.0009 | 1.03 |
| 55 | 5.00 | 0.0355 | 0.1291 | 0.2671 | 0.0015 | 1.22 |
| 56 | 5.11 | 0.0318 | 0.1193 | 0.2483 | 0.0014 | 1.32 |
| 57 | 5.14 | 0.0479 | 0.1677 | 0.3452 | 0.0009 | 0.944 |
| 58 | 5.18 | 0.0135 | 0.0533 | 0.1111 | 0.0030 | 2.83 |
| 59 | 5.40 | 0.0494 | 0.1723 | 0.3542 | 0.0016 | 0.915 |
| 60 | 5.46 | 0.0274 | 0.1001 | 0.2072 | 0.0014 | 1.57 |
| 61 | 5.48 | 0.0334 | 0.1197 | 0.2481 | 0.0009 | 1.32 |
| 62 | 5.51 | 0.0326 | 0.1211 | 0.2516 | 0.0013 | 1.30 |
| 63 | 5.54 | 0.0422 | 0.1497 | 0.3097 | 0.0017 | 1.05 |
| 64 | 5.64 | 0.0476 | 0.1693 | 0.3509 | 0.0010 | 0.935 |
| 65 | 5.70 | 0.0503 | 0.1759 | 0.3630 | 0.0012 | 0.898 |
| 66 | 5.93 | 0.0632 | 0.2113 | 0.4351 | 0.0002 | 0.753 |
| 67 | 6.05 | 0.0464 | 0.1620 | 0.3358 | 0.0005 | 0.980 |
| 68 | 6.15 | 0.0338 | 0.1193 | 0.2478 | 0.0009 | 1.32 |
| 69 | 6.20 | 0.0362 | 0.1234 | 0.2553 | 0.0019 | 1.27 |
| 70 | 6.21 | 0.0351 | 0.1206 | 0.2498 | 0.0014 | 1.31 |
| 71 | 6.38 | 0.0404 | 0.1367 | 0.2823 | 0.0003 | 1.16 |
| 72 | 6.39 | 0.0346 | 0.1200 | 0.2489 | 0.0004 | 1.32 |
| 73 | 6.49 | 0.0660 | 0.2099 | 0.4286 | 0.0004 | 0.757 |
| 74 | 6.53 | 0.0296 | 0.1072 | 0.2253 | 0.0003 | 1.48 |
| 75 | 6.65 | 0.0515 | 0.1782 | 0.3704 | 0.0003 | 0.892 |
| 76 | 6.73 | 0.0541 | 0.1806 | 0.3733 | 0.0004 | 0.879 |
| 77 | 7.11 | 0.0406 | 0.1264 | 0.2596 | 0.0004 | 1.25 |
| 78 | 7.17 | 0.0486 | 0.1690 | 0.3531 | 0.0004 | 0.939 |
| 79 | 7.19 | 0.0393 | 0.1340 | 0.2809 | 0.0005 | 1.18 |
| 80 | 7.21 | 0.0565 | 0.1887 | 0.3927 | 0.0002 | 0.842 |
| 81 | 7.25 | 0.0327 | 0.1299 | 0.2810 | 0.0004 | 1.22 |
| 82 | 7.33 | 0.0438 | 0.1476 | 0.3078 | 0.0004 | 1.07 |
| 83 | 7.36 | 0.0690 | 0.2240 | 0.4631 | 0.0004 | 0.709 |
| 84 | 7.50 | 0.0817 | 0.2578 | 0.5293 | 0.0003 | 0.617 |
| 85 | 7.60 | 0.0578 | 0.1766 | 0.3629 | 0.0004 | 0.899 |
| 86 | 7.62 | 0.0266 | 0.0930 | 0.1976 | 0.0008 | 1.70 |
| 87 | 7.70 | 0.0484 | 0.1587 | 0.3336 | 0.0006 | 0.999 |
| 88 | 7.72 | 0.0606 | 0.1903 | 0.3955 | 0.0004 | 0.835 |
| 89 | 7.89 | 0.0665 | 0.2332 | 0.4981 | 0.0004 | 0.681 |
| 90 | 7.91 | 0.0591 | 0.2132 | 0.4599 | 0.0004 | 0.745 |
| 91 | 7.96 | 0.0396 | 0.1409 | 0.3051 | 0.0001 | 1.13 |
| 92 | 7.99 | 0.0408 | 0.1428 | 0.3087 | 0.0001 | 1.11 |
| 93 | 8.02 | 0.0591 | 0.1944 | 0.4067 | 0.0005 | 0.817 |
| 94 | 8.20 | 0.0637 | 0.1846 | 0.3750 | 0.0006 | 0.859 |
| 95 | 8.31 | 0.0534 | 0.1629 | 0.3383 | 0.0002 | 0.975 |
| 96 | 8.41 | 0.0729 | 0.2337 | 0.4923 | 0.0003 | 0.680 |
| 97 | 8.44 | 0.0553 | 0.1783 | 0.3781 | 0.0003 | 0.891 |
| 98 | 8.51 | 0.0737 | 0.2425 | 0.5125 | 0.0002 | 0.656 |
| 99 | 8.66 | 0.1055 | 0.3309 | 0.6930 | 0.0002 | 0.481 |
| 100 | 8.67 | 0.0354 | 0.1353 | 0.2986 | 0.0003 | 1.17 |
| 101 | 8.75 | 0.0490 | 0.1645 | 0.3482 | 0.0008 | 0.963 |
| 102 | 8.83 | 0.0712 | 0.2206 | 0.4616 | 0.0001 | 0.721 |
| 103 | 8.87 | 0.0713 | 0.2278 | 0.4841 | 0.0001 | 0.699 |
| 104 | 8.92 | 0.0461 | 0.1395 | 0.2915 | 0.0002 | 1.14 |
| 105 | 9.07 | 0.0744 | 0.2375 | 0.5189 | 0.0002 | 0.670 |
| 106 | 9.39 | 0.0794 | 0.2255 | 0.4615 | 0.0002 | 0.705 |
| 107 | 9.54 | 0.0836 | 0.2393 | 0.4911 | 0.0005 | 0.664 |
| 108 | 9.64 | 0.0445 | 0.1200 | 0.2428 | 0.0017 | 1.31 |
| 109 | 9.68 | 0.0780 | 0.2045 | 0.4135 | 0.0005 | 0.777 |
| 110 | 9.70 | 0.0498 | 0.1405 | 0.2906 | 0.0009 | 1.13 |
| 111 | 9.72 | 0.0542 | 0.1454 | 0.2960 | 0.0017 | 1.08 |
| 112 | 9.77 | 0.0658 | 0.1870 | 0.3836 | 0.0011 | 0.846 |
| 113 | 10.15 | 0.0400 | 0.1049 | 0.2108 | 0.0002 | 1.51 |
| 114 | 10.33 | 0.0441 | 0.1258 | 0.2619 | 0.0008 | 1.26 |
| 115 | 10.36 | 0.0413 | 0.1122 | 0.2290 | 0.0011 | 1.40 |
| 116 | 10.44 | 0.0863 | 0.2367 | 0.4825 | 0.0011 | 0.669 |
| 117 | 10.47 | 0.0754 | 0.2046 | 0.4147 | 0.0008 | 0.775 |
| 118 | 10.59 | 0.0721 | 0.1840 | 0.3716 | 0.0010 | 0.860 |
| 119 | 10.61 | 0.0714 | 0.1798 | 0.3598 | 0.0011 | 0.880 |
| 120 | 10.69 | 0.0584 | 0.1519 | 0.3061 | 0.0006 | 1.04 |
| 121 | 10.83 | 0.0650 | 0.1646 | 0.3287 | 0.0007 | 0.963 |
| 122 | 10.99 | 0.0477 | 0.1267 | 0.2577 | 0.0007 | 1.25 |
| 123 | 11.01 | 0.0471 | 0.1262 | 0.2578 | 0.0009 | 1.25 |
| 124 | 11.16 | 0.0817 | 0.2079 | 0.4179 | 0.0009 | 0.762 |
| 125 | 11.21 | 0.0793 | 0.2010 | 0.4030 | 0.0007 | 0.789 |
| 126 | 11.43 | 0.1068 | 0.2739 | 0.5597 | 0.0018 | 0.577 |
| 127 | 11.65 | 0.0638 | 0.1928 | 0.4153 | 0.0008 | 0.822 |
| 128 | 11.74 | 0.0693 | 0.2070 | 0.4381 | 0.0002 | 0.768 |
| 129 | 11.76 | 0.0872 | 0.2181 | 0.4350 | 0.0009 | 0.727 |
| 130 | 11.96 | 0.0814 | 0.1925 | 0.3798 | 0.0030 | 0.814 |
| 131 | 12.06 | 0.0805 | 0.1934 | 0.3830 | 0.0013 | 0.817 |
| 132 | 12.25 | 0.0545 | 0.1297 | 0.2598 | 0.0018 | 1.21 |
| 133 | 12.36 | 0.0490 | 0.1202 | 0.2426 | 0.0021 | 1.30 |
| 134 | 12.43 | 0.0903 | 0.2181 | 0.4366 | 0.0010 | 0.726 |
| 135 | 12.49 | 0.0956 | 0.2280 | 0.4555 | 0.0024 | 0.691 |
| 136 | 12.62 | 0.0873 | 0.2674 | 0.5584 | 0.0003 | 0.595 |
| 137 | 12.78 | 0.0779 | 0.2087 | 0.4341 | 0.0037 | 0.749 |
| 138 | 12.80 | 0.0811 | 0.2211 | 0.4618 | 0.0011 | 0.716 |
| 139 | 12.92 | 0.0860 | 0.2248 | 0.4610 | 0.0013 | 0.704 |
| 140 | 13.25 | 0.1077 | 0.2597 | 0.5259 | 0.0014 | 0.610 |
| 141 | 13.28 | 0.1188 | 0.2831 | 0.5702 | 0.0007 | 0.561 |
| 142 | 13.81 | 0.1211 | 0.3780 | 0.7948 | 0.0003 | 0.421 |
| 143 | 13.97 | 0.1102 | 0.2692 | 0.5439 | 0.0004 | 0.590 |
| 144 | 14.49 | 0.1231 | 0.4425 | 0.9778 | 0.0006 | 0.359 |
| 145 | 15.34 | 0.1860 | 0.4706 | 0.9536 | 0.0018 | 0.337 |
| 146 | 15.39 | 0.2201 | 0.4622 | 0.8875 | 0.0001 | 0.344 |
| 147 | 16.68 | 0.3671 | 0.7590 | 1.4623 | 0.0017 | 0.209 |
| 148 | 16.92 | 0.2778 | 0.6248 | 1.2396 | 0.0009 | 0.254 |
| 149 | 16.95 | 0.3160 | 0.6899 | 1.3576 | 0.0010 | 0.230 |
| 150 | 17.19 | 0.2759 | 0.6196 | 1.2315 | 0.0009 | 0.257 |
| 151 | 17.21 | 0.2719 | 0.6186 | 1.2365 | 0.0011 | 0.257 |
| 152 | 17.55 | 0.3539 | 0.7109 | 1.3720 | 0.0014 | 0.223 |
| 153 | 18.23 | 0.1467 | 0.3383 | 0.6798 | 0.0048 | 0.464 |
| 154 | 18.92 | 0.2525 | 0.5110 | 0.9746 | 0.0047 | 0.309 |
| 155 | 19.01 | 0.2584 | 0.4937 | 0.9314 | 0.0037 | 0.320 |
| 156 | 19.23 | 0.3299 | 0.6743 | 1.2823 | 0.0047 | 0.234 |
| 157 | 19.63 | 0.3803 | 0.6710 | 1.2362 | 0.0016 | 0.237 |
| 158 | 20.09 | 0.1653 | 0.3575 | 0.6916 | 0.0012 | 0.444 |
| 159 | 20.25 | 0.1877 | 0.3769 | 0.7127 | 0.0271 | 0.394 |
| 160 | 20.39 | 0.1903 | 0.3921 | 0.7485 | 0.0010 | 0.405 |
| 161 | 20.56 | 0.1841 | 0.3838 | 0.7339 | 0.0098 | 0.404 |
| 162 | 20.75 | 0.3713 | 0.6916 | 1.3057 | 0.0007 | 0.230 |
| 163 | 21.26 | 0.1528 | 0.3235 | 0.6339 | 0.0050 | 0.485 |
| 164 | 21.28 | 0.2397 | 0.4455 | 0.8442 | 0.0254 | 0.338 |
| 165 | 21.34 | 0.2505 | 0.4673 | 0.8692 | 0.0106 | 0.333 |
| 166 | 21.41 | 0.2402 | 0.4472 | 0.8318 | 0.0120 | 0.347 |
| 167 | 22.01 | 0.1019 | 0.2047 | 0.3904 | 0.0032 | 0.766 |
| 168 | 22.24 | 0.0904 | 0.1682 | 0.3115 | 0.0088 | 0.899 |
| 169 | 22.52 | 0.1381 | 0.3156 | 0.6149 | 0.0008 | 0.503 |
| 170 | 24.43 | 0.5884 | 0.8706 | 1.4955 | 0.0017 | 0.182 |
| 171 | 24.45 | 0.7094 | 1.0301 | 1.7602 | 0.0006 | 0.154 |
| 172 | 24.62 | 0.1059 | 0.2128 | 0.3968 | 0.0012 | 0.744 |
| 173 | 25.65 | 0.1346 | 0.2210 | 0.3885 | 0.0037 | 0.708 |
| 174 | 25.98 | 0.7434 | 1.0173 | 1.6934 | 0.0072 | 0.155 |
| 175 | 26.45 | 0.3380 | 0.4841 | 0.8155 | 0.0081 | 0.323 |
| 176 | 26.47 | 0.3262 | 0.4666 | 0.7858 | 0.0095 | 0.334 |
| 177 | 27.30 | 0.2239 | 0.3356 | 0.5721 | 0.0111 | 0.459 |
| 178 | 27.32 | 0.2415 | 0.3577 | 0.6073 | 0.0129 | 0.429 |
| 179 | 28.22 | 0.2107 | 0.3054 | 0.5130 | 0.0043 | 0.514 |
| 180 | 28.25 | 0.2116 | 0.3059 | 0.5133 | 0.0153 | 0.496 |

Over the whole mesh at 300 K, with the branches numbered by frequency and the means weighted by heat capacity:

| Branch | Mean THz | Heat capacity (kJ/(m³ K)) | Mean speed (km/s) | Mean width (THz) | Particle conductivity (mW/(m K)) |
| --- | --- | --- | --- | --- | --- |
| 1 | 1.00 | 15.2 | 0.827 | 0.0159 | 162.5 |
| 2 | 1.08 | 15.2 | 0.732 | 0.0181 | 96.1 |
| 3 | 1.16 | 15.6 | 0.484 | 0.0198 | 30.8 |
| 4 | 1.23 | 15.8 | 0.328 | 0.0204 | 11.0 |
| 5 | 1.29 | 15.8 | 0.305 | 0.0191 | 7.7 |
| 6 | 1.33 | 15.8 | 0.243 | 0.0199 | 4.3 |
| 7 | 1.37 | 15.8 | 0.195 | 0.0221 | 2.1 |
| 8 | 1.41 | 15.8 | 0.179 | 0.0238 | 1.3 |
| 9 | 1.44 | 15.8 | 0.147 | 0.0230 | 1.2 |
| 10 | 1.47 | 15.8 | 0.155 | 0.0235 | 1.1 |
| 11 | 1.52 | 15.7 | 0.148 | 0.0234 | 1.1 |
| 12 | 1.57 | 15.7 | 0.156 | 0.0236 | 1.3 |
| 13 | 1.85 | 15.7 | 1.035 | 0.0318 | 36.4 |
| 14 | 1.95 | 15.7 | 0.945 | 0.0344 | 29.4 |
| 15 | 2.12 | 15.7 | 0.925 | 0.0405 | 42.0 |
| 16 | 2.23 | 15.7 | 0.582 | 0.0522 | 8.0 |
| 17 | 2.32 | 15.6 | 0.335 | 0.0512 | 2.5 |
| 18 | 2.40 | 15.6 | 0.324 | 0.0556 | 1.9 |
| 19 | 2.46 | 15.6 | 0.269 | 0.0580 | 1.5 |
| 20 | 2.52 | 15.6 | 0.306 | 0.0624 | 1.8 |
| 21 | 2.59 | 15.6 | 0.353 | 0.0745 | 1.7 |
| 22 | 2.66 | 15.6 | 0.319 | 0.0676 | 1.5 |
| 23 | 2.73 | 15.6 | 0.450 | 0.0709 | 2.8 |
| 24 | 2.81 | 15.6 | 0.573 | 0.0792 | 4.9 |
| 25 | 2.88 | 15.5 | 0.545 | 0.0759 | 4.9 |
| 26 | 2.95 | 15.5 | 0.499 | 0.0764 | 3.6 |
| 27 | 3.05 | 15.5 | 0.970 | 0.0740 | 15.7 |
| 28 | 3.21 | 15.5 | 1.411 | 0.0795 | 25.5 |
| 29 | 3.35 | 15.5 | 1.048 | 0.0816 | 13.0 |
| 30 | 3.48 | 15.4 | 1.064 | 0.0882 | 15.0 |
| 31 | 3.57 | 15.4 | 0.942 | 0.1009 | 9.5 |
| 32 | 3.64 | 15.4 | 1.097 | 0.0999 | 12.3 |
| 33 | 3.73 | 15.4 | 0.765 | 0.1128 | 5.3 |
| 34 | 3.80 | 15.3 | 0.839 | 0.1093 | 6.4 |
| 35 | 3.87 | 15.3 | 1.072 | 0.1067 | 11.6 |
| 36 | 3.94 | 15.3 | 0.944 | 0.1050 | 8.4 |
| 37 | 4.01 | 15.3 | 0.807 | 0.1083 | 6.2 |
| 38 | 4.09 | 15.3 | 0.673 | 0.1018 | 4.2 |
| 39 | 4.15 | 15.3 | 0.686 | 0.0970 | 5.2 |
| 40 | 4.20 | 15.2 | 0.631 | 0.1018 | 4.7 |
| 41 | 4.26 | 15.2 | 0.697 | 0.0947 | 5.7 |
| 42 | 4.32 | 15.2 | 0.708 | 0.0956 | 5.5 |
| 43 | 4.39 | 15.2 | 0.652 | 0.0980 | 5.1 |
| 44 | 4.45 | 15.2 | 0.927 | 0.1044 | 7.9 |
| 45 | 4.52 | 15.2 | 0.961 | 0.0968 | 12.6 |
| 46 | 4.59 | 15.1 | 0.825 | 0.0989 | 7.7 |
| 47 | 4.68 | 15.1 | 0.645 | 0.0930 | 5.0 |
| 48 | 4.77 | 15.1 | 0.813 | 0.0962 | 7.8 |
| 49 | 4.83 | 15.1 | 0.865 | 0.1004 | 9.1 |
| 50 | 4.91 | 15.0 | 0.596 | 0.0938 | 3.9 |
| 51 | 4.96 | 15.0 | 0.418 | 0.1107 | 1.8 |
| 52 | 5.02 | 15.0 | 0.475 | 0.1295 | 2.0 |
| 53 | 5.07 | 15.0 | 0.463 | 0.1267 | 1.9 |
| 54 | 5.12 | 15.0 | 0.446 | 0.1320 | 1.6 |
| 55 | 5.16 | 15.0 | 0.476 | 0.1265 | 1.8 |
| 56 | 5.20 | 14.9 | 0.414 | 0.1252 | 1.3 |
| 57 | 5.26 | 14.9 | 0.520 | 0.1455 | 2.0 |
| 58 | 5.31 | 14.9 | 0.586 | 0.1307 | 2.5 |
| 59 | 5.38 | 14.9 | 0.623 | 0.1321 | 3.2 |
| 60 | 5.45 | 14.9 | 0.604 | 0.1342 | 2.7 |
| 61 | 5.52 | 14.8 | 0.588 | 0.1342 | 2.6 |
| 62 | 5.57 | 14.8 | 0.636 | 0.1463 | 3.0 |
| 63 | 5.63 | 14.8 | 0.544 | 0.1287 | 2.4 |
| 64 | 5.69 | 14.8 | 0.505 | 0.1328 | 2.7 |
| 65 | 5.77 | 14.8 | 0.791 | 0.1444 | 4.8 |
| 66 | 5.88 | 14.7 | 0.900 | 0.1469 | 6.6 |
| 67 | 5.98 | 14.7 | 0.733 | 0.1346 | 5.1 |
| 68 | 6.04 | 14.7 | 0.578 | 0.1335 | 2.4 |
| 69 | 6.16 | 14.6 | 0.906 | 0.1416 | 8.6 |
| 70 | 6.25 | 14.6 | 0.743 | 0.1520 | 3.7 |
| 71 | 6.36 | 14.5 | 0.922 | 0.1515 | 8.2 |
| 72 | 6.44 | 14.5 | 0.696 | 0.1680 | 3.1 |
| 73 | 6.52 | 14.5 | 0.801 | 0.1774 | 3.5 |
| 74 | 6.57 | 14.4 | 0.937 | 0.1699 | 7.8 |
| 75 | 6.66 | 14.4 | 0.503 | 0.1756 | 1.5 |
| 76 | 6.71 | 14.4 | 0.706 | 0.1585 | 4.1 |
| 77 | 6.81 | 14.3 | 0.573 | 0.1720 | 1.7 |
| 78 | 6.87 | 14.3 | 0.739 | 0.1682 | 4.4 |
| 79 | 6.95 | 14.3 | 0.533 | 0.1938 | 1.4 |
| 80 | 7.03 | 14.3 | 0.655 | 0.1846 | 3.1 |
| 81 | 7.10 | 14.2 | 0.710 | 0.1833 | 2.6 |
| 82 | 7.19 | 14.2 | 0.838 | 0.1638 | 7.8 |
| 83 | 7.29 | 14.1 | 0.829 | 0.1682 | 4.3 |
| 84 | 7.42 | 14.1 | 0.874 | 0.1717 | 4.7 |
| 85 | 7.52 | 14.0 | 0.793 | 0.1770 | 3.4 |
| 86 | 7.60 | 14.0 | 0.580 | 0.1669 | 2.0 |
| 87 | 7.66 | 14.0 | 0.505 | 0.1622 | 1.4 |
| 88 | 7.71 | 14.0 | 0.606 | 0.1716 | 2.8 |
| 89 | 7.76 | 13.9 | 0.841 | 0.1800 | 3.9 |
| 90 | 7.83 | 13.9 | 0.889 | 0.1776 | 4.2 |
| 91 | 7.89 | 13.9 | 0.812 | 0.1683 | 3.6 |
| 92 | 7.98 | 13.8 | 0.687 | 0.1793 | 2.6 |
| 93 | 8.07 | 13.8 | 0.855 | 0.1750 | 3.8 |
| 94 | 8.15 | 13.8 | 0.879 | 0.1680 | 4.3 |
| 95 | 8.23 | 13.7 | 0.913 | 0.1777 | 4.4 |
| 96 | 8.35 | 13.7 | 1.059 | 0.1837 | 5.3 |
| 97 | 8.43 | 13.6 | 0.911 | 0.1899 | 3.5 |
| 98 | 8.50 | 13.6 | 0.797 | 0.1812 | 4.1 |
| 99 | 8.58 | 13.6 | 1.228 | 0.1828 | 8.2 |
| 100 | 8.64 | 13.5 | 1.346 | 0.1829 | 9.4 |
| 101 | 8.85 | 13.4 | 1.078 | 0.1886 | 6.2 |
| 102 | 9.04 | 13.3 | 2.017 | 0.1856 | 21.6 |
| 103 | 9.22 | 13.2 | 1.665 | 0.1663 | 15.4 |
| 104 | 9.34 | 13.2 | 1.224 | 0.1706 | 10.3 |
| 105 | 9.46 | 13.1 | 1.713 | 0.1902 | 13.0 |
| 106 | 9.54 | 13.1 | 1.518 | 0.1778 | 11.2 |
| 107 | 9.63 | 13.0 | 1.002 | 0.1595 | 6.4 |
| 108 | 9.74 | 13.0 | 0.869 | 0.1737 | 4.4 |
| 109 | 9.82 | 12.9 | 1.000 | 0.1899 | 4.7 |
| 110 | 9.91 | 12.9 | 1.142 | 0.1704 | 7.6 |
| 111 | 10.00 | 12.8 | 1.194 | 0.1807 | 6.3 |
| 112 | 10.07 | 12.8 | 1.261 | 0.1892 | 7.2 |
| 113 | 10.23 | 12.7 | 0.903 | 0.1782 | 4.3 |
| 114 | 10.32 | 12.7 | 0.724 | 0.1792 | 2.8 |
| 115 | 10.39 | 12.6 | 0.733 | 0.1700 | 2.6 |
| 116 | 10.45 | 12.6 | 1.020 | 0.1935 | 5.6 |
| 117 | 10.57 | 12.5 | 0.582 | 0.1980 | 1.7 |
| 118 | 10.65 | 12.5 | 1.089 | 0.1843 | 7.0 |
| 119 | 10.75 | 12.4 | 0.918 | 0.1798 | 4.9 |
| 120 | 10.84 | 12.4 | 0.938 | 0.2032 | 4.5 |
| 121 | 11.00 | 12.3 | 1.003 | 0.1834 | 4.9 |
| 122 | 11.11 | 12.2 | 0.794 | 0.1884 | 3.7 |
| 123 | 11.19 | 12.2 | 1.088 | 0.1815 | 6.2 |
| 124 | 11.29 | 12.1 | 1.023 | 0.1910 | 5.7 |
| 125 | 11.39 | 12.1 | 0.630 | 0.1930 | 2.0 |
| 126 | 11.50 | 12.0 | 1.010 | 0.1863 | 5.9 |
| 127 | 11.63 | 12.0 | 0.862 | 0.1852 | 3.3 |
| 128 | 11.79 | 11.9 | 0.652 | 0.1974 | 1.8 |
| 129 | 11.89 | 11.8 | 0.915 | 0.1860 | 3.4 |
| 130 | 11.98 | 11.8 | 0.968 | 0.1836 | 4.7 |
| 131 | 12.10 | 11.7 | 0.815 | 0.1826 | 2.8 |
| 132 | 12.19 | 11.6 | 0.716 | 0.1783 | 2.2 |
| 133 | 12.27 | 11.6 | 0.870 | 0.1855 | 3.5 |
| 134 | 12.36 | 11.5 | 0.754 | 0.1724 | 2.5 |
| 135 | 12.45 | 11.5 | 0.642 | 0.1934 | 1.7 |
| 136 | 12.55 | 11.4 | 0.714 | 0.2235 | 1.9 |
| 137 | 12.77 | 11.3 | 0.682 | 0.2193 | 1.6 |
| 138 | 12.94 | 11.2 | 0.729 | 0.2450 | 1.6 |
| 139 | 13.10 | 11.1 | 1.015 | 0.2628 | 2.7 |
| 140 | 13.29 | 11.0 | 0.965 | 0.2833 | 2.5 |
| 141 | 13.48 | 10.9 | 1.299 | 0.2698 | 4.2 |
| 142 | 13.67 | 10.8 | 1.018 | 0.3126 | 2.6 |
| 143 | 13.87 | 10.7 | 0.762 | 0.2822 | 1.7 |
| 144 | 14.37 | 10.4 | 2.130 | 0.3915 | 10.8 |
| 145 | 14.94 | 10.0 | 3.422 | 0.4588 | 19.3 |
| 146 | 15.39 | 9.8 | 4.410 | 0.5517 | 21.7 |
| 147 | 16.49 | 9.1 | 3.785 | 0.6370 | 13.8 |
| 148 | 16.85 | 8.9 | 2.835 | 0.6803 | 8.0 |
| 149 | 17.42 | 8.6 | 2.643 | 0.6890 | 9.1 |
| 150 | 17.71 | 8.4 | 1.443 | 0.8435 | 1.9 |
| 151 | 18.09 | 8.2 | 2.851 | 0.5688 | 6.9 |
| 152 | 18.41 | 8.0 | 2.524 | 0.5134 | 6.8 |
| 153 | 18.84 | 7.8 | 1.625 | 0.5325 | 3.1 |
| 154 | 19.07 | 7.7 | 1.461 | 0.5413 | 2.6 |
| 155 | 19.24 | 7.6 | 0.961 | 0.4857 | 1.2 |
| 156 | 19.45 | 7.5 | 0.958 | 0.4982 | 1.3 |
| 157 | 19.83 | 7.3 | 1.292 | 0.4831 | 3.7 |
| 158 | 20.04 | 7.2 | 0.870 | 0.4215 | 0.9 |
| 159 | 20.30 | 7.0 | 0.563 | 0.3839 | 0.5 |
| 160 | 20.56 | 6.9 | 0.511 | 0.4410 | 0.3 |
| 161 | 20.99 | 6.7 | 0.935 | 0.4338 | 1.2 |
| 162 | 21.17 | 6.6 | 0.806 | 0.3906 | 1.1 |
| 163 | 21.27 | 6.5 | 0.275 | 0.4293 | 0.1 |
| 164 | 21.36 | 6.5 | 0.379 | 0.4270 | 0.2 |
| 165 | 21.53 | 6.4 | 0.609 | 0.3566 | 0.6 |
| 166 | 22.00 | 6.2 | 1.322 | 0.2597 | 6.0 |
| 167 | 22.31 | 6.0 | 0.545 | 0.1941 | 0.6 |
| 168 | 22.67 | 5.8 | 2.524 | 0.2245 | 12.4 |
| 169 | 24.29 | 5.1 | 3.928 | 0.3397 | 16.5 |
| 170 | 24.78 | 4.9 | 3.024 | 0.5823 | 5.6 |
| 171 | 25.29 | 4.7 | 2.715 | 0.5791 | 4.4 |
| 172 | 25.56 | 4.6 | 2.553 | 0.4411 | 6.0 |
| 173 | 25.99 | 4.4 | 1.262 | 0.5209 | 0.9 |
| 174 | 26.16 | 4.3 | 1.991 | 0.4357 | 4.0 |
| 175 | 26.36 | 4.3 | 2.285 | 0.4856 | 6.9 |
| 176 | 26.67 | 4.2 | 2.068 | 0.5602 | 6.8 |
| 177 | 26.92 | 4.1 | 1.581 | 0.3689 | 2.1 |
| 178 | 27.31 | 3.9 | 1.858 | 0.3997 | 2.8 |
| 179 | 27.75 | 3.8 | 1.725 | 0.3843 | 2.2 |
| 180 | 28.21 | 3.6 | 1.431 | 0.2602 | 2.3 |

The heat capacity comes to 2.26 MJ/(m³ K), and the last column to 1.28 W/(m K). The mean mode moves at 0.88 km/s and has a width of 0.17 THz, against a mean spacing between branches of 28.51/180 = 0.16 THz. Weighted by the particle conductivity, the median speed is 1.94 km/s, the median lifetime 1.5 ps and the median mean free path 2.5 nm.

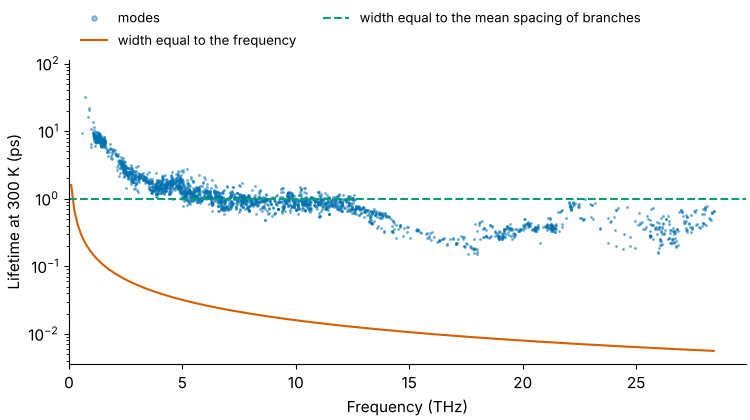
The lifetimes at 300 K of 2,500 modes of ordering F1-7, picked at random from the mesh's distinct wave vectors. Modes below the dashed line overlap their neighbours, as do some above it where branches crowd. Below the solid line a mode would hardly oscillate, and none of those drawn lies there.

#### The conductivity

Conductivities are in W/(m K). x, y and z are the Cartesian axes in which the conventional cell's unit vectors are a = (1.000, 0.000, 0.000), b = (0.459, 0.889, 0.001), c = (0.098, 0.276, 0.956).

| T (K) | xx | yy | zz | yz | xz | xy | Mean as particles | Mean between branches | Mean in total | Width ÷ frequency, capped at 100%, mean by heat capacity |
| --- | --- | --- | --- | --- | --- | --- | --- | --- | --- | --- |
| 50 | 6.978 | 8.812 | 1.928 | 0.008 | −0.011 | −0.357 | 5.847 | 0.060 | 5.906 | 0.2% |
| 100 | 3.672 | 4.979 | 0.778 | 0.013 | 0.005 | −0.061 | 2.819 | 0.324 | 3.143 | 0.6% |
| 150 | 2.933 | 4.327 | 0.572 | 0.011 | −0.004 | −0.018 | 2.069 | 0.542 | 2.611 | 1.0% |
| 200 | 2.601 | 3.979 | 0.516 | 0.008 | −0.010 | −0.006 | 1.694 | 0.672 | 2.365 | 1.4% |
| 300 | 2.294 | 3.442 | 0.504 | 0.004 | −0.016 | −0.002 | 1.281 | 0.799 | 2.080 | 2.2% |
| 400 | 2.119 | 3.043 | 0.519 | 0.002 | −0.018 | −0.001 | 1.038 | 0.856 | 1.894 | 2.9% |
| 500 | 1.984 | 2.749 | 0.537 | 0.001 | −0.018 | −0.002 | 0.871 | 0.885 | 1.757 | 3.7% |
| 600 | 1.874 | 2.526 | 0.554 | 0.001 | −0.018 | −0.002 | 0.749 | 0.903 | 1.652 | 4.4% |
| 750 | 1.744 | 2.282 | 0.578 | 0.000 | −0.017 | −0.002 | 0.616 | 0.919 | 1.535 | 5.5% |
| 900 | 1.646 | 2.106 | 0.599 | 0.000 | −0.015 | −0.001 | 0.522 | 0.929 | 1.450 | 6.6% |

At 300 K the principal values are 0.504, 2.29 and 3.44, and the terms between branches give 38% of the mean. From 300 to 600 K the mean goes as T to the power −0.33, where particles with a classical heat capacity would give −1. The value at 50 K hangs on few modes, and is the least sure.

With the heat capacity C, the mean conductivity gives the diffusivity κ/C, which sets how fast a change of temperature spreads, and the effusivity √(κC), which sets how much heat a surface takes up.

| T (K) | κ (W/(m K)) | C (MJ/(m³ K)) | Diffusivity (mm²/s) | Effusivity (W √s/(m² K)) |
| --- | --- | --- | --- | --- |
| 100 | 3.14 | 1.12 | 2.80 | 1880 |
| 300 | 2.08 | 2.26 | 0.921 | 2170 |
| 600 | 1.65 | 2.65 | 0.623 | 2090 |

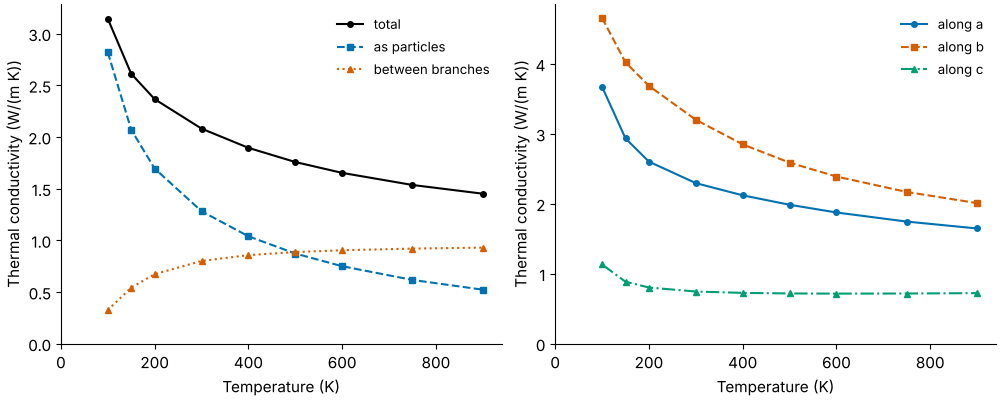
The lattice's thermal conductivity of ordering F1-7, from the first run (on a mesh, with Lorentzian lines), as the mean over directions with its two parts (left), and in total along the conventional cell's axes (right).

#### Which phonons carry it

| Frequency (THz) | Particle conductivity at 300 K (mW/(m K)) |
| --- | --- |
| 0.00 to 1.43 | 316.1 |
| 1.43 to 2.85 | 136.3 |
| 2.85 to 4.28 | 159.9 |
| 4.28 to 5.70 | 93.9 |
| 5.70 to 7.13 | 73.6 |
| 7.13 to 8.55 | 72.4 |
| 8.55 to 9.98 | 115.4 |
| 9.98 to 11.40 | 67.5 |
| 11.40 to 12.83 | 35.6 |
| 12.83 to 14.25 | 16.4 |
| 14.25 to 15.68 | 37.1 |
| 15.68 to 17.11 | 33.7 |
| 17.11 to 18.53 | 24.6 |
| 18.53 to 19.96 | 12.9 |
| 19.96 to 21.38 | 5.0 |
| 21.38 to 22.81 | 15.7 |
| 22.81 to 24.23 | 12.4 |
| 24.23 to 25.66 | 23.0 |
| 25.66 to 27.08 | 21.9 |
| 27.08 to 28.51 | 7.4 |

| Mean free path up to (nm) | Share of the particle conductivity |
| --- | --- |
| 0.24 | 0.3% |
| 0.48 | 2.0% |
| 0.96 | 12.1% |
| 1.9 | 38.6% |
| 3.9 | 62.4% |
| 7.7 | 72.4% |
| 15 | 78.1% |
| 31 | 82.6% |
| 62 | 90.9% |

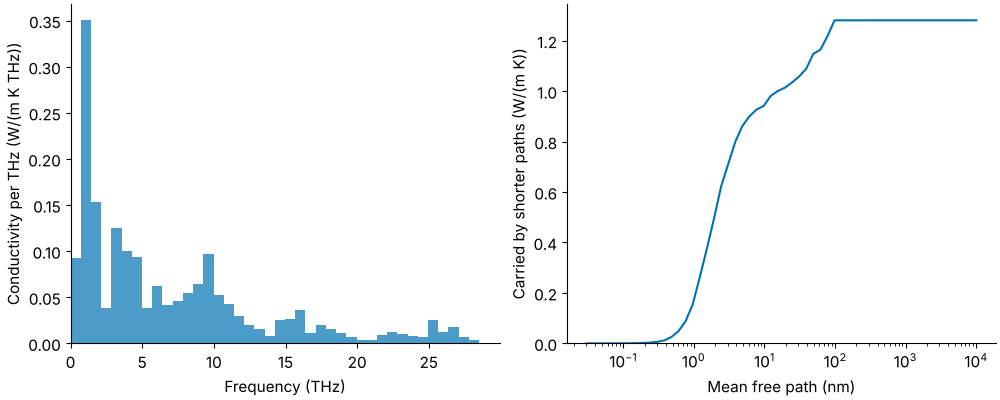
Which phonons of ordering F1-7 carry the particle part of the conductivity at 300 K, by frequency (left) and accumulated over mean free path (right). Half of it comes from under 4.5 THz, and half from paths shorter than 2.5 nm.

Walls a distance L apart add a rate of about v/L to each mode. This is the mean conductivity with them, taking the terms between branches as unchanged, beside that of an isotopically pure crystal.

| T (K) | Large crystal | L = 10 nm | L = 30 nm | L = 100 nm | L = 1,000 nm | No isotopes |
| --- | --- | --- | --- | --- | --- | --- |
| 100 | 3.14 | 1.24 | 1.72 | 2.23 | 2.93 | 3.17 |
| 300 | 2.08 | 1.65 | 1.83 | 1.96 | 2.06 | 2.08 |
| 600 | 1.65 | 1.49 | 1.57 | 1.62 | 1.65 | 1.65 |

#### Convergence

At 300 K, as means over directions in W/(m K):

| Run | Wave vectors | Range of the constants (Å) | As particles | Between branches | Total |
| --- | --- | --- | --- | --- | --- |
| Main | 75 | 5.52 | 1.281 | 0.799 | 2.080 |
| Coarser mesh | 24 | 5.52 | 0.953 | 0.846 | 1.799 |
| Coarser mesh and shorter range | 24 | 4.53 | 0.882 | 0.847 | 1.730 |

The bar below also uses the test against r²SCAN+rVV10 that was made for the thermal expansion, in which the potential's harmonic forces were 1.01 times DFT's, and its anharmonic ones 1.00 times.

The runs' differences give an error bar on the mean at 300 K. Where the finer mesh gives more, what a mesh misses is taken to go as its spacing. The particle part goes as the harmonic constants to the power 3.5, over the square of the cubic ones, and the coherence roughly as the root of the harmonic ones. Scaling each set to match DFT's forces gives the last two rows.

| Source | Arithmetic | Change (W/(m K)) |
| --- | --- | --- |
| Mesh, carried on to an endless one | (2.080 − 1.799)/(∛(75/24) − 1) | 0.608 |
| Range of the constants | 1.730 − 1.799 | −0.069 |
| The potential against DFT, in the particle part | 1.281 × (1.00²/1.01^3.5 − 1) | −0.044 |
| The potential against DFT, in the coherence | 0.799 × (1/√1.01 − 1) | −0.004 |

The root of the sum of their squares is 0.613 W/(m K).

A finite mesh misses the longest sound waves, and relaxation times treat collisions that keep the crystal momentum as if they resisted the flow. Both tend to make the value too low, and leaving out four-phonon scattering and defects makes it too high.

### Ordering F1-2

The structure (60 atoms in the primitive cell) is at rest in the potential, and its harmonic constants come from a supercell of 2760 atoms.

#### How anharmonic it is

Six supercells were drawn at each temperature from the harmonic phonons' own distribution of displacements, with zero-point motion and without modes under 0.3 THz. The measure is the rms of the force that the harmonic constants miss, over the rms of the whole force. The test's supercell is smaller than the phonons', and has harmonic constants of its own. Perturbation theory is taken here to be rough where that passes 0.4.

| T (K) | All atoms | O | K | Rb | Nb | Tl |
| --- | --- | --- | --- | --- | --- | --- |
| 100 | 0.162 | 0.147 | 0.149 | 0.222 | 0.178 | 0.268 |
| 300 | 0.218 | 0.200 | 0.232 | 0.291 | 0.233 | 0.363 |
| 600 | 0.301 | 0.297 | 0.302 | 0.400 | 0.282 | 0.593 |

#### Third-order force constants

Each atom of the primitive cell was moved by ±0.03 Å along each axis, together with each atom within 5.53 Å of it, in a supercell of 180 atoms. That took 103,320 supercells. From the force F on a third atom, Φ = −[F(+,+) − F(+,−) − F(−,+) + F(−,−)]/(4h²), where h is the step. The constants were kept for the 67,752 ordered sets of three atoms, the first in the primitive cell, that all lie within that range of one another. They should not depend on the order of the three, and averaging over the orders changed them by 0.42%. They should also sum to zero over any one atom, since moving the whole crystal costs nothing. The cut-off breaks that rule slightly, and restoring it changed them by 1.59%.

#### Widths

A mode decays into two others, or merges with one, at a rate given by the golden rule, and its width is that rate over 2π. The sum runs over a mesh of 75 wave vectors, of which 38 are distinct, with tetrahedra for the conservation of energy. Natural isotopes add a width that doesn't depend on temperature. Widths here are full widths in THz, and a lifetime is τ = 1/(2π × width). These are the optical modes at Γ. The rule fails for a mode that is wider than its frequency, and overstates the isotopes' width in a flat branch. No separate long-range electric term is added to the phonons, so the splitting of longitudinal from transverse optical modes is missing at Γ and rough near it.

| Mode | THz | Width at 100 K | 300 K | 600 K | From isotopes | Lifetime at 300 K (ps) |
| --- | --- | --- | --- | --- | --- | --- |
| 4 | 1.19 | 0.0047 | 0.0170 | 0.0349 | 0.0001 | 9.31 |
| 5 | 1.22 | 0.0065 | 0.0236 | 0.0484 | 0.0001 | 6.71 |
| 6 | 1.26 | 0.0053 | 0.0190 | 0.0388 | 0.0001 | 8.37 |
| 7 | 1.28 | 0.0050 | 0.0175 | 0.0359 | 0.0001 | 9.03 |
| 8 | 1.31 | 0.0070 | 0.0248 | 0.0507 | 0.0001 | 6.40 |
| 9 | 1.39 | 0.0071 | 0.0256 | 0.0525 | 0.0002 | 6.17 |
| 10 | 1.43 | 0.0059 | 0.0215 | 0.0440 | 0.0001 | 7.36 |
| 11 | 1.48 | 0.0071 | 0.0261 | 0.0536 | 0.0001 | 6.08 |
| 12 | 1.51 | 0.0069 | 0.0259 | 0.0536 | 0.0002 | 6.09 |
| 13 | 1.57 | 0.0056 | 0.0212 | 0.0437 | 0.0000 | 7.51 |
| 14 | 1.65 | 0.0087 | 0.0328 | 0.0676 | 0.0000 | 4.86 |
| 15 | 1.82 | 0.0077 | 0.0287 | 0.0590 | 0.0000 | 5.55 |
| 16 | 1.92 | 0.0119 | 0.0432 | 0.0885 | 0.0000 | 3.68 |
| 17 | 2.12 | 0.0131 | 0.0476 | 0.0975 | 0.0001 | 3.34 |
| 18 | 2.38 | 0.0121 | 0.0434 | 0.0889 | 0.0048 | 3.30 |
| 19 | 2.45 | 0.0148 | 0.0513 | 0.1046 | 0.0040 | 2.88 |
| 20 | 2.51 | 0.0144 | 0.0521 | 0.1069 | 0.0016 | 2.96 |
| 21 | 2.61 | 0.0192 | 0.0699 | 0.1433 | 0.0017 | 2.22 |
| 22 | 2.65 | 0.0183 | 0.0661 | 0.1357 | 0.0009 | 2.37 |
| 23 | 2.76 | 0.0167 | 0.0646 | 0.1334 | 0.0013 | 2.41 |
| 24 | 2.80 | 0.0141 | 0.0521 | 0.1071 | 0.0006 | 3.02 |
| 25 | 2.82 | 0.0152 | 0.0547 | 0.1122 | 0.0006 | 2.88 |
| 26 | 2.83 | 0.0135 | 0.0509 | 0.1053 | 0.0014 | 3.04 |
| 27 | 2.96 | 0.0110 | 0.0444 | 0.0927 | 0.0007 | 3.52 |
| 28 | 3.08 | 0.0183 | 0.0686 | 0.1418 | 0.0002 | 2.31 |
| 29 | 3.26 | 0.0156 | 0.0591 | 0.1219 | 0.0003 | 2.68 |
| 30 | 3.54 | 0.0181 | 0.0648 | 0.1333 | 0.0001 | 2.45 |
| 31 | 3.80 | 0.0512 | 0.1904 | 0.3940 | 0.0001 | 0.836 |
| 32 | 3.83 | 0.0151 | 0.0580 | 0.1208 | 0.0000 | 2.74 |
| 33 | 3.88 | 0.0325 | 0.1135 | 0.2323 | 0.0001 | 1.40 |
| 34 | 3.93 | 0.0312 | 0.1119 | 0.2296 | 0.0001 | 1.42 |
| 35 | 3.98 | 0.0477 | 0.1808 | 0.3760 | 0.0001 | 0.880 |
| 36 | 4.03 | 0.0229 | 0.0855 | 0.1773 | 0.0002 | 1.86 |
| 37 | 4.05 | 0.0279 | 0.1023 | 0.2116 | 0.0001 | 1.55 |
| 38 | 4.10 | 0.0216 | 0.0818 | 0.1700 | 0.0001 | 1.94 |
| 39 | 4.17 | 0.0188 | 0.0769 | 0.1620 | 0.0001 | 2.07 |
| 40 | 4.20 | 0.0237 | 0.0907 | 0.1885 | 0.0002 | 1.75 |
| 41 | 4.21 | 0.0263 | 0.0977 | 0.2026 | 0.0002 | 1.63 |
| 42 | 4.23 | 0.0175 | 0.0750 | 0.1591 | 0.0002 | 2.12 |
| 43 | 4.29 | 0.0217 | 0.0846 | 0.1774 | 0.0001 | 1.88 |
| 44 | 4.41 | 0.0454 | 0.1666 | 0.3466 | 0.0003 | 0.954 |
| 45 | 4.48 | 0.0386 | 0.1402 | 0.2905 | 0.0006 | 1.13 |
| 46 | 4.61 | 0.0374 | 0.1481 | 0.3135 | 0.0008 | 1.07 |
| 47 | 4.71 | 0.0279 | 0.1049 | 0.2179 | 0.0007 | 1.51 |
| 48 | 4.73 | 0.0137 | 0.0549 | 0.1162 | 0.0006 | 2.87 |
| 49 | 4.77 | 0.0178 | 0.0730 | 0.1531 | 0.0018 | 2.13 |
| 50 | 4.83 | 0.0321 | 0.1199 | 0.2485 | 0.0022 | 1.30 |
| 51 | 4.84 | 0.0253 | 0.0907 | 0.1873 | 0.0019 | 1.72 |
| 52 | 4.91 | 0.0340 | 0.1272 | 0.2642 | 0.0018 | 1.23 |
| 53 | 4.95 | 0.0361 | 0.1215 | 0.2486 | 0.0010 | 1.30 |
| 54 | 4.98 | 0.0418 | 0.1554 | 0.3228 | 0.0014 | 1.01 |
| 55 | 5.00 | 0.0460 | 0.1608 | 0.3305 | 0.0009 | 0.984 |
| 56 | 5.10 | 0.0318 | 0.1213 | 0.2533 | 0.0012 | 1.30 |
| 57 | 5.14 | 0.0466 | 0.1629 | 0.3354 | 0.0012 | 0.970 |
| 58 | 5.18 | 0.0158 | 0.0607 | 0.1261 | 0.0028 | 2.51 |
| 59 | 5.39 | 0.0525 | 0.1811 | 0.3721 | 0.0014 | 0.872 |
| 60 | 5.44 | 0.0330 | 0.1180 | 0.2442 | 0.0033 | 1.31 |
| 61 | 5.47 | 0.0274 | 0.0999 | 0.2064 | 0.0025 | 1.55 |
| 62 | 5.53 | 0.0357 | 0.1292 | 0.2684 | 0.0010 | 1.22 |
| 63 | 5.54 | 0.0450 | 0.1567 | 0.3227 | 0.0032 | 0.996 |
| 64 | 5.64 | 0.0494 | 0.1761 | 0.3656 | 0.0012 | 0.897 |
| 65 | 5.69 | 0.0527 | 0.1834 | 0.3780 | 0.0013 | 0.862 |
| 66 | 5.93 | 0.0648 | 0.2157 | 0.4436 | 0.0002 | 0.737 |
| 67 | 6.04 | 0.0512 | 0.1758 | 0.3637 | 0.0006 | 0.902 |
| 68 | 6.16 | 0.0336 | 0.1187 | 0.2465 | 0.0005 | 1.34 |
| 69 | 6.20 | 0.0423 | 0.1408 | 0.2899 | 0.0014 | 1.12 |
| 70 | 6.21 | 0.0346 | 0.1188 | 0.2463 | 0.0017 | 1.32 |
| 71 | 6.37 | 0.0456 | 0.1507 | 0.3098 | 0.0003 | 1.05 |
| 72 | 6.38 | 0.0355 | 0.1242 | 0.2582 | 0.0003 | 1.28 |
| 73 | 6.47 | 0.0592 | 0.1940 | 0.3980 | 0.0004 | 0.819 |
| 74 | 6.53 | 0.0304 | 0.1094 | 0.2297 | 0.0003 | 1.45 |
| 75 | 6.65 | 0.0552 | 0.1872 | 0.3879 | 0.0003 | 0.849 |
| 76 | 6.73 | 0.0529 | 0.1766 | 0.3650 | 0.0004 | 0.899 |
| 77 | 7.08 | 0.0453 | 0.1408 | 0.2892 | 0.0005 | 1.13 |
| 78 | 7.17 | 0.0420 | 0.1464 | 0.3064 | 0.0004 | 1.08 |
| 79 | 7.19 | 0.0410 | 0.1375 | 0.2865 | 0.0004 | 1.15 |
| 80 | 7.22 | 0.0554 | 0.1877 | 0.3919 | 0.0003 | 0.847 |
| 81 | 7.25 | 0.0381 | 0.1447 | 0.3105 | 0.0004 | 1.10 |
| 82 | 7.34 | 0.0439 | 0.1507 | 0.3157 | 0.0004 | 1.05 |
| 83 | 7.37 | 0.0704 | 0.2268 | 0.4681 | 0.0004 | 0.700 |
| 84 | 7.50 | 0.0836 | 0.2610 | 0.5353 | 0.0003 | 0.609 |
| 85 | 7.60 | 0.0620 | 0.1887 | 0.3871 | 0.0005 | 0.842 |
| 86 | 7.62 | 0.0285 | 0.0980 | 0.2079 | 0.0008 | 1.61 |
| 87 | 7.71 | 0.0690 | 0.2096 | 0.4309 | 0.0003 | 0.758 |
| 88 | 7.71 | 0.0364 | 0.1278 | 0.2739 | 0.0007 | 1.24 |
| 89 | 7.93 | 0.0657 | 0.2326 | 0.5022 | 0.0003 | 0.683 |
| 90 | 7.95 | 0.0561 | 0.1937 | 0.4141 | 0.0002 | 0.820 |
| 91 | 7.96 | 0.0517 | 0.1741 | 0.3691 | 0.0003 | 0.913 |
| 92 | 7.98 | 0.0415 | 0.1465 | 0.3171 | 0.0001 | 1.09 |
| 93 | 8.02 | 0.0608 | 0.2042 | 0.4301 | 0.0004 | 0.778 |
| 94 | 8.19 | 0.0637 | 0.1847 | 0.3757 | 0.0006 | 0.859 |
| 95 | 8.33 | 0.0553 | 0.1668 | 0.3451 | 0.0002 | 0.953 |
| 96 | 8.39 | 0.0664 | 0.2138 | 0.4512 | 0.0003 | 0.743 |
| 97 | 8.44 | 0.0601 | 0.1938 | 0.4103 | 0.0002 | 0.820 |
| 98 | 8.51 | 0.0796 | 0.2686 | 0.5721 | 0.0002 | 0.592 |
| 99 | 8.66 | 0.0931 | 0.2925 | 0.6117 | 0.0002 | 0.544 |
| 100 | 8.67 | 0.0410 | 0.1468 | 0.3173 | 0.0003 | 1.08 |
| 101 | 8.75 | 0.0534 | 0.1737 | 0.3656 | 0.0007 | 0.912 |
| 102 | 8.82 | 0.0668 | 0.2096 | 0.4419 | 0.0002 | 0.758 |
| 103 | 8.85 | 0.0685 | 0.2218 | 0.4715 | 0.0001 | 0.717 |
| 104 | 8.92 | 0.0512 | 0.1557 | 0.3260 | 0.0002 | 1.02 |
| 105 | 9.09 | 0.0726 | 0.2300 | 0.4992 | 0.0002 | 0.691 |
| 106 | 9.39 | 0.0783 | 0.2255 | 0.4629 | 0.0002 | 0.705 |
| 107 | 9.53 | 0.0799 | 0.2311 | 0.4753 | 0.0005 | 0.687 |
| 108 | 9.64 | 0.0438 | 0.1178 | 0.2379 | 0.0014 | 1.33 |
| 109 | 9.67 | 0.0685 | 0.1829 | 0.3720 | 0.0007 | 0.867 |
| 110 | 9.70 | 0.0579 | 0.1574 | 0.3216 | 0.0010 | 1.00 |
| 111 | 9.72 | 0.0487 | 0.1346 | 0.2767 | 0.0017 | 1.17 |
| 112 | 9.78 | 0.0720 | 0.1996 | 0.4072 | 0.0012 | 0.793 |
| 113 | 10.14 | 0.0420 | 0.1102 | 0.2215 | 0.0002 | 1.44 |
| 114 | 10.34 | 0.0459 | 0.1310 | 0.2727 | 0.0009 | 1.21 |
| 115 | 10.36 | 0.0407 | 0.1121 | 0.2304 | 0.0011 | 1.41 |
| 116 | 10.44 | 0.0851 | 0.2347 | 0.4788 | 0.0011 | 0.675 |
| 117 | 10.48 | 0.0772 | 0.2084 | 0.4223 | 0.0008 | 0.761 |
| 118 | 10.60 | 0.0718 | 0.1836 | 0.3705 | 0.0010 | 0.862 |
| 119 | 10.61 | 0.0693 | 0.1751 | 0.3509 | 0.0010 | 0.903 |
| 120 | 10.68 | 0.0579 | 0.1517 | 0.3060 | 0.0006 | 1.05 |
| 121 | 10.83 | 0.0688 | 0.1742 | 0.3485 | 0.0007 | 0.910 |
| 122 | 10.99 | 0.0519 | 0.1373 | 0.2792 | 0.0007 | 1.15 |
| 123 | 11.01 | 0.0443 | 0.1206 | 0.2475 | 0.0008 | 1.31 |
| 124 | 11.16 | 0.0835 | 0.2118 | 0.4258 | 0.0009 | 0.748 |
| 125 | 11.21 | 0.0786 | 0.1988 | 0.3984 | 0.0007 | 0.798 |
| 126 | 11.44 | 0.1020 | 0.2631 | 0.5391 | 0.0016 | 0.601 |
| 127 | 11.66 | 0.0646 | 0.1958 | 0.4205 | 0.0008 | 0.810 |
| 128 | 11.74 | 0.0726 | 0.2174 | 0.4609 | 0.0002 | 0.731 |
| 129 | 11.77 | 0.0824 | 0.2055 | 0.4093 | 0.0011 | 0.770 |
| 130 | 11.95 | 0.0805 | 0.1923 | 0.3805 | 0.0015 | 0.821 |
| 131 | 12.03 | 0.0751 | 0.1820 | 0.3613 | 0.0017 | 0.866 |
| 132 | 12.24 | 0.0552 | 0.1291 | 0.2571 | 0.0017 | 1.22 |
| 133 | 12.35 | 0.0491 | 0.1222 | 0.2474 | 0.0020 | 1.28 |
| 134 | 12.43 | 0.0836 | 0.2023 | 0.4054 | 0.0010 | 0.783 |
| 135 | 12.49 | 0.0881 | 0.2122 | 0.4256 | 0.0023 | 0.742 |
| 136 | 12.62 | 0.0858 | 0.2641 | 0.5523 | 0.0003 | 0.602 |
| 137 | 12.78 | 0.0781 | 0.2129 | 0.4447 | 0.0038 | 0.734 |
| 138 | 12.79 | 0.0763 | 0.2152 | 0.4534 | 0.0011 | 0.736 |
| 139 | 12.91 | 0.0876 | 0.2286 | 0.4688 | 0.0011 | 0.693 |
| 140 | 13.25 | 0.1062 | 0.2565 | 0.5194 | 0.0013 | 0.617 |
| 141 | 13.29 | 0.1203 | 0.2878 | 0.5805 | 0.0007 | 0.552 |
| 142 | 13.81 | 0.1285 | 0.3992 | 0.8391 | 0.0003 | 0.398 |
| 143 | 13.97 | 0.1136 | 0.2742 | 0.5524 | 0.0006 | 0.579 |
| 144 | 14.50 | 0.1259 | 0.4584 | 1.0129 | 0.0006 | 0.347 |
| 145 | 15.35 | 0.1838 | 0.4660 | 0.9461 | 0.0018 | 0.340 |
| 146 | 15.39 | 0.2249 | 0.4704 | 0.9021 | 0.0001 | 0.338 |
| 147 | 16.76 | 0.2922 | 0.6284 | 1.2253 | 0.0019 | 0.253 |
| 148 | 16.95 | 0.2765 | 0.6265 | 1.2449 | 0.0009 | 0.254 |
| 149 | 16.97 | 0.3196 | 0.7032 | 1.3860 | 0.0008 | 0.226 |
| 150 | 17.23 | 0.3093 | 0.6814 | 1.3528 | 0.0009 | 0.233 |
| 151 | 17.24 | 0.2970 | 0.6716 | 1.3443 | 0.0012 | 0.237 |
| 152 | 17.63 | 0.3754 | 0.7400 | 1.4196 | 0.0014 | 0.215 |
| 153 | 18.24 | 0.1541 | 0.3469 | 0.6921 | 0.0048 | 0.453 |
| 154 | 18.90 | 0.2567 | 0.5219 | 0.9959 | 0.0051 | 0.302 |
| 155 | 19.00 | 0.2729 | 0.5298 | 1.0023 | 0.0034 | 0.298 |
| 156 | 19.24 | 0.3418 | 0.7095 | 1.3536 | 0.0052 | 0.223 |
| 157 | 19.61 | 0.3278 | 0.5805 | 1.0738 | 0.0020 | 0.273 |
| 158 | 20.10 | 0.1700 | 0.3702 | 0.7173 | 0.0014 | 0.428 |
| 159 | 20.26 | 0.2005 | 0.4058 | 0.7687 | 0.0006 | 0.392 |
| 160 | 20.44 | 0.1922 | 0.3868 | 0.7309 | 0.0049 | 0.406 |
| 161 | 20.57 | 0.1748 | 0.3633 | 0.6972 | 0.0077 | 0.429 |
| 162 | 20.78 | 0.3158 | 0.6066 | 1.1541 | 0.0010 | 0.262 |
| 163 | 21.28 | 0.2537 | 0.4704 | 0.8914 | 0.0295 | 0.318 |
| 164 | 21.29 | 0.1395 | 0.2949 | 0.5760 | 0.0253 | 0.497 |
| 165 | 21.39 | 0.2270 | 0.4246 | 0.7939 | 0.0124 | 0.364 |
| 166 | 21.41 | 0.2578 | 0.4774 | 0.8861 | 0.0111 | 0.326 |
| 167 | 22.07 | 0.1024 | 0.2002 | 0.3781 | 0.0032 | 0.782 |
| 168 | 22.25 | 0.0827 | 0.1567 | 0.2918 | 0.0093 | 0.959 |
| 169 | 22.51 | 0.1478 | 0.3371 | 0.6562 | 0.0025 | 0.469 |
| 170 | 24.42 | 0.5826 | 0.8611 | 1.4786 | 0.0017 | 0.184 |
| 171 | 24.46 | 0.6031 | 0.8843 | 1.5153 | 0.0006 | 0.180 |
| 172 | 24.63 | 0.1076 | 0.2183 | 0.4078 | 0.0012 | 0.725 |
| 173 | 25.64 | 0.1196 | 0.1967 | 0.3461 | 0.0044 | 0.792 |
| 174 | 25.97 | 0.7204 | 0.9870 | 1.6434 | 0.0070 | 0.160 |
| 175 | 26.46 | 0.3600 | 0.5136 | 0.8642 | 0.0077 | 0.305 |
| 176 | 26.49 | 0.3436 | 0.4884 | 0.8208 | 0.0082 | 0.320 |
| 177 | 27.30 | 0.2331 | 0.3487 | 0.5940 | 0.0111 | 0.442 |
| 178 | 27.32 | 0.2512 | 0.3705 | 0.6278 | 0.0127 | 0.415 |
| 179 | 28.22 | 0.2147 | 0.3112 | 0.5226 | 0.0038 | 0.505 |
| 180 | 28.25 | 0.2003 | 0.2903 | 0.4876 | 0.0158 | 0.520 |

Over the whole mesh at 300 K, with the branches numbered by frequency and the means weighted by heat capacity:

| Branch | Mean THz | Heat capacity (kJ/(m³ K)) | Mean speed (km/s) | Mean width (THz) | Particle conductivity (mW/(m K)) |
| --- | --- | --- | --- | --- | --- |
| 1 | 1.00 | 15.2 | 0.822 | 0.0140 | 165.9 |
| 2 | 1.09 | 15.1 | 0.837 | 0.0180 | 102.2 |
| 3 | 1.18 | 15.6 | 0.417 | 0.0201 | 27.0 |
| 4 | 1.25 | 15.8 | 0.355 | 0.0209 | 10.9 |
| 5 | 1.31 | 15.8 | 0.321 | 0.0204 | 8.3 |
| 6 | 1.35 | 15.8 | 0.279 | 0.0224 | 4.6 |
| 7 | 1.39 | 15.8 | 0.211 | 0.0230 | 2.2 |
| 8 | 1.42 | 15.7 | 0.173 | 0.0249 | 1.3 |
| 9 | 1.45 | 15.7 | 0.168 | 0.0252 | 1.3 |
| 10 | 1.49 | 15.7 | 0.186 | 0.0242 | 2.3 |
| 11 | 1.53 | 15.7 | 0.122 | 0.0248 | 0.7 |
| 12 | 1.58 | 15.7 | 0.149 | 0.0243 | 1.0 |
| 13 | 1.85 | 15.7 | 0.974 | 0.0314 | 34.3 |
| 14 | 1.96 | 15.7 | 0.934 | 0.0348 | 26.7 |
| 15 | 2.12 | 15.7 | 0.921 | 0.0383 | 38.3 |
| 16 | 2.24 | 15.6 | 0.594 | 0.0497 | 8.2 |
| 17 | 2.33 | 15.6 | 0.333 | 0.0500 | 2.8 |
| 18 | 2.40 | 15.6 | 0.248 | 0.0522 | 1.4 |
| 19 | 2.45 | 15.6 | 0.303 | 0.0581 | 1.9 |
| 20 | 2.51 | 15.6 | 0.298 | 0.0642 | 1.6 |
| 21 | 2.59 | 15.6 | 0.269 | 0.0742 | 1.0 |
| 22 | 2.66 | 15.6 | 0.371 | 0.0704 | 2.0 |
| 23 | 2.72 | 15.6 | 0.330 | 0.0702 | 1.5 |
| 24 | 2.80 | 15.6 | 0.463 | 0.0761 | 2.6 |
| 25 | 2.87 | 15.5 | 0.658 | 0.0792 | 6.7 |
| 26 | 2.94 | 15.5 | 0.560 | 0.0818 | 4.6 |
| 27 | 3.05 | 15.5 | 0.920 | 0.0756 | 14.7 |
| 28 | 3.21 | 15.5 | 1.523 | 0.0805 | 28.8 |
| 29 | 3.36 | 15.4 | 1.111 | 0.0824 | 13.9 |
| 30 | 3.48 | 15.4 | 1.100 | 0.0878 | 15.3 |
| 31 | 3.58 | 15.4 | 1.015 | 0.1018 | 11.2 |
| 32 | 3.64 | 15.4 | 1.163 | 0.1024 | 13.0 |
| 33 | 3.72 | 15.4 | 0.754 | 0.1172 | 5.3 |
| 34 | 3.80 | 15.3 | 0.832 | 0.1130 | 6.7 |
| 35 | 3.87 | 15.3 | 1.118 | 0.1111 | 11.6 |
| 36 | 3.94 | 15.3 | 0.984 | 0.1061 | 8.9 |
| 37 | 4.01 | 15.3 | 0.806 | 0.1126 | 6.0 |
| 38 | 4.08 | 15.3 | 0.668 | 0.1024 | 4.3 |
| 39 | 4.15 | 15.2 | 0.672 | 0.0987 | 4.8 |
| 40 | 4.21 | 15.2 | 0.722 | 0.1047 | 5.6 |
| 41 | 4.25 | 15.2 | 0.701 | 0.0956 | 5.7 |
| 42 | 4.32 | 15.2 | 0.711 | 0.0973 | 5.3 |
| 43 | 4.38 | 15.2 | 0.677 | 0.1026 | 5.3 |
| 44 | 4.45 | 15.2 | 0.844 | 0.1049 | 6.9 |
| 45 | 4.51 | 15.1 | 1.033 | 0.0987 | 14.0 |
| 46 | 4.58 | 15.1 | 0.952 | 0.0986 | 10.5 |
| 47 | 4.68 | 15.1 | 0.597 | 0.0930 | 4.1 |
| 48 | 4.77 | 15.1 | 0.729 | 0.0991 | 5.7 |
| 49 | 4.83 | 15.1 | 0.853 | 0.1014 | 8.8 |
| 50 | 4.90 | 15.0 | 0.517 | 0.0996 | 2.9 |
| 51 | 4.96 | 15.0 | 0.508 | 0.1077 | 2.6 |
| 52 | 5.02 | 15.0 | 0.521 | 0.1304 | 2.1 |
| 53 | 5.07 | 15.0 | 0.415 | 0.1370 | 1.4 |
| 54 | 5.12 | 15.0 | 0.465 | 0.1309 | 1.6 |
| 55 | 5.16 | 14.9 | 0.412 | 0.1356 | 1.2 |
| 56 | 5.20 | 14.9 | 0.429 | 0.1323 | 1.4 |
| 57 | 5.26 | 14.9 | 0.492 | 0.1452 | 1.7 |
| 58 | 5.30 | 14.9 | 0.640 | 0.1352 | 2.7 |
| 59 | 5.39 | 14.9 | 0.584 | 0.1369 | 2.6 |
| 60 | 5.45 | 14.9 | 0.639 | 0.1390 | 2.8 |
| 61 | 5.51 | 14.8 | 0.672 | 0.1388 | 3.2 |
| 62 | 5.57 | 14.8 | 0.655 | 0.1491 | 2.9 |
| 63 | 5.63 | 14.8 | 0.533 | 0.1358 | 2.0 |
| 64 | 5.69 | 14.8 | 0.500 | 0.1382 | 2.0 |
| 65 | 5.76 | 14.7 | 0.785 | 0.1476 | 5.2 |
| 66 | 5.88 | 14.7 | 0.860 | 0.1496 | 6.5 |
| 67 | 5.98 | 14.7 | 0.785 | 0.1385 | 5.1 |
| 68 | 6.04 | 14.6 | 0.555 | 0.1387 | 2.2 |
| 69 | 6.15 | 14.6 | 0.963 | 0.1445 | 8.5 |
| 70 | 6.25 | 14.6 | 0.695 | 0.1578 | 3.2 |
| 71 | 6.35 | 14.5 | 0.915 | 0.1534 | 9.3 |
| 72 | 6.43 | 14.5 | 0.629 | 0.1786 | 2.3 |
| 73 | 6.51 | 14.5 | 0.738 | 0.1878 | 2.9 |
| 74 | 6.57 | 14.4 | 0.909 | 0.1770 | 7.6 |
| 75 | 6.65 | 14.4 | 0.575 | 0.1708 | 2.3 |
| 76 | 6.71 | 14.4 | 0.687 | 0.1719 | 3.0 |
| 77 | 6.81 | 14.3 | 0.578 | 0.1691 | 1.8 |
| 78 | 6.87 | 14.3 | 0.690 | 0.1750 | 4.1 |
| 79 | 6.95 | 14.3 | 0.665 | 0.2027 | 2.2 |
| 80 | 7.03 | 14.3 | 0.627 | 0.1914 | 2.7 |
| 81 | 7.10 | 14.2 | 0.749 | 0.1816 | 2.9 |
| 82 | 7.20 | 14.2 | 0.847 | 0.1635 | 8.3 |
| 83 | 7.30 | 14.1 | 0.877 | 0.1720 | 4.4 |
| 84 | 7.42 | 14.1 | 0.780 | 0.1740 | 3.4 |
| 85 | 7.52 | 14.0 | 0.874 | 0.1788 | 3.7 |
| 86 | 7.59 | 14.0 | 0.511 | 0.1704 | 1.5 |
| 87 | 7.67 | 14.0 | 0.462 | 0.1673 | 1.3 |
| 88 | 7.71 | 14.0 | 0.625 | 0.1705 | 2.8 |
| 89 | 7.77 | 13.9 | 0.834 | 0.1843 | 3.7 |
| 90 | 7.84 | 13.9 | 0.952 | 0.1804 | 4.4 |
| 91 | 7.89 | 13.9 | 0.814 | 0.1688 | 3.7 |
| 92 | 7.98 | 13.8 | 0.714 | 0.1827 | 2.7 |
| 93 | 8.07 | 13.8 | 0.874 | 0.1767 | 3.9 |
| 94 | 8.15 | 13.8 | 0.896 | 0.1708 | 4.6 |
| 95 | 8.22 | 13.7 | 0.856 | 0.1779 | 4.0 |
| 96 | 8.34 | 13.7 | 1.136 | 0.1845 | 6.5 |
| 97 | 8.43 | 13.6 | 0.843 | 0.1958 | 3.0 |
| 98 | 8.50 | 13.6 | 0.849 | 0.1801 | 4.2 |
| 99 | 8.58 | 13.5 | 1.211 | 0.1775 | 7.6 |
| 100 | 8.64 | 13.5 | 1.286 | 0.1807 | 8.7 |
| 101 | 8.85 | 13.4 | 1.140 | 0.1897 | 6.7 |
| 102 | 9.04 | 13.3 | 2.030 | 0.1830 | 22.3 |
| 103 | 9.22 | 13.2 | 1.678 | 0.1659 | 14.9 |
| 104 | 9.34 | 13.2 | 1.245 | 0.1704 | 10.6 |
| 105 | 9.46 | 13.1 | 1.708 | 0.1848 | 13.2 |
| 106 | 9.54 | 13.1 | 1.509 | 0.1817 | 11.2 |
| 107 | 9.63 | 13.0 | 1.033 | 0.1563 | 6.9 |
| 108 | 9.74 | 13.0 | 0.945 | 0.1730 | 5.3 |
| 109 | 9.82 | 12.9 | 1.030 | 0.1882 | 5.0 |
| 110 | 9.91 | 12.9 | 1.110 | 0.1715 | 7.6 |
| 111 | 9.99 | 12.8 | 1.154 | 0.1789 | 6.1 |
| 112 | 10.07 | 12.8 | 1.116 | 0.1898 | 6.1 |
| 113 | 10.23 | 12.7 | 0.830 | 0.1785 | 4.2 |
| 114 | 10.32 | 12.7 | 0.679 | 0.1802 | 2.4 |
| 115 | 10.40 | 12.6 | 0.783 | 0.1690 | 2.9 |
| 116 | 10.45 | 12.6 | 0.979 | 0.1946 | 5.2 |
| 117 | 10.57 | 12.5 | 0.534 | 0.1996 | 1.6 |
| 118 | 10.65 | 12.5 | 1.061 | 0.1783 | 7.7 |
| 119 | 10.75 | 12.4 | 0.928 | 0.1789 | 5.0 |
| 120 | 10.84 | 12.4 | 0.963 | 0.2023 | 5.0 |
| 121 | 11.00 | 12.3 | 0.958 | 0.1853 | 4.5 |
| 122 | 11.11 | 12.2 | 0.786 | 0.1897 | 3.7 |
| 123 | 11.19 | 12.2 | 1.117 | 0.1822 | 6.5 |
| 124 | 11.29 | 12.1 | 1.054 | 0.1895 | 6.1 |
| 125 | 11.39 | 12.1 | 0.644 | 0.1923 | 2.1 |
| 126 | 11.50 | 12.0 | 0.982 | 0.1889 | 6.0 |
| 127 | 11.64 | 11.9 | 0.860 | 0.1870 | 3.3 |
| 128 | 11.79 | 11.9 | 0.687 | 0.1983 | 1.9 |
| 129 | 11.89 | 11.8 | 0.946 | 0.1889 | 3.6 |
| 130 | 11.98 | 11.8 | 0.975 | 0.1855 | 4.6 |
| 131 | 12.10 | 11.7 | 0.858 | 0.1831 | 3.0 |
| 132 | 12.19 | 11.6 | 0.733 | 0.1772 | 2.4 |
| 133 | 12.26 | 11.6 | 0.878 | 0.1856 | 3.5 |
| 134 | 12.36 | 11.5 | 0.751 | 0.1716 | 2.5 |
| 135 | 12.45 | 11.5 | 0.623 | 0.1925 | 1.6 |
| 136 | 12.55 | 11.4 | 0.692 | 0.2228 | 1.8 |
| 137 | 12.76 | 11.3 | 0.659 | 0.2204 | 1.5 |
| 138 | 12.94 | 11.2 | 0.702 | 0.2491 | 1.4 |
| 139 | 13.11 | 11.1 | 1.018 | 0.2604 | 2.8 |
| 140 | 13.30 | 11.0 | 0.991 | 0.2819 | 2.7 |
| 141 | 13.48 | 10.9 | 1.283 | 0.2684 | 4.2 |
| 142 | 13.68 | 10.8 | 1.001 | 0.3115 | 2.5 |
| 143 | 13.88 | 10.7 | 0.758 | 0.2836 | 1.7 |
| 144 | 14.38 | 10.4 | 2.142 | 0.3916 | 10.9 |
| 145 | 14.95 | 10.0 | 3.465 | 0.4563 | 19.5 |
| 146 | 15.40 | 9.8 | 4.315 | 0.5486 | 21.1 |
| 147 | 16.53 | 9.1 | 3.732 | 0.6269 | 13.5 |
| 148 | 16.90 | 8.9 | 2.830 | 0.6687 | 8.1 |
| 149 | 17.46 | 8.6 | 2.672 | 0.6670 | 8.8 |
| 150 | 17.75 | 8.4 | 1.486 | 0.8573 | 2.1 |
| 151 | 18.11 | 8.2 | 2.748 | 0.5754 | 6.5 |
| 152 | 18.43 | 8.0 | 2.511 | 0.5120 | 6.9 |
| 153 | 18.83 | 7.8 | 1.460 | 0.5239 | 2.4 |
| 154 | 19.07 | 7.7 | 1.212 | 0.5397 | 1.7 |
| 155 | 19.24 | 7.6 | 1.028 | 0.4988 | 1.6 |
| 156 | 19.45 | 7.5 | 0.941 | 0.4923 | 1.3 |
| 157 | 19.80 | 7.3 | 1.194 | 0.4856 | 3.6 |
| 158 | 20.06 | 7.1 | 0.904 | 0.4334 | 1.0 |
| 159 | 20.37 | 7.0 | 0.693 | 0.4083 | 0.6 |
| 160 | 20.59 | 6.9 | 0.458 | 0.4169 | 0.3 |
| 161 | 21.01 | 6.7 | 0.915 | 0.4086 | 1.3 |
| 162 | 21.20 | 6.6 | 0.760 | 0.3794 | 1.0 |
| 163 | 21.28 | 6.5 | 0.326 | 0.4212 | 0.1 |
| 164 | 21.39 | 6.5 | 0.314 | 0.4128 | 0.1 |
| 165 | 21.55 | 6.4 | 0.630 | 0.3484 | 0.6 |
| 166 | 22.04 | 6.1 | 1.365 | 0.2473 | 6.1 |
| 167 | 22.33 | 6.0 | 0.541 | 0.1780 | 0.6 |
| 168 | 22.69 | 5.8 | 2.528 | 0.2232 | 12.3 |
| 169 | 24.29 | 5.1 | 3.948 | 0.3311 | 17.0 |
| 170 | 24.78 | 4.9 | 3.041 | 0.5832 | 5.7 |
| 171 | 25.29 | 4.7 | 2.717 | 0.5702 | 4.4 |
| 172 | 25.56 | 4.6 | 2.546 | 0.4389 | 5.9 |
| 173 | 25.99 | 4.4 | 1.272 | 0.5211 | 0.9 |
| 174 | 26.16 | 4.3 | 2.034 | 0.4266 | 4.2 |
| 175 | 26.36 | 4.3 | 2.274 | 0.4769 | 7.7 |
| 176 | 26.68 | 4.2 | 2.129 | 0.5585 | 7.8 |
| 177 | 26.92 | 4.1 | 1.628 | 0.3659 | 2.2 |
| 178 | 27.31 | 3.9 | 1.857 | 0.3985 | 2.8 |
| 179 | 27.75 | 3.8 | 1.688 | 0.3851 | 2.0 |
| 180 | 28.21 | 3.6 | 1.432 | 0.2587 | 2.4 |

The heat capacity comes to 2.26 MJ/(m³ K), and the last column to 1.28 W/(m K). The mean mode moves at 0.88 km/s and has a width of 0.17 THz, against a mean spacing between branches of 28.50/180 = 0.16 THz. Weighted by the particle conductivity, the median speed is 1.95 km/s, the median lifetime 1.5 ps and the median mean free path 2.6 nm.

#### The conductivity

Conductivities are in W/(m K). x, y and z are the Cartesian axes in which the conventional cell's unit vectors are a = (1.000, 0.000, 0.000), b = (0.459, 0.889, 0.000), c = (0.096, 0.278, 0.956).

| T (K) | xx | yy | zz | yz | xz | xy | Mean as particles | Mean between branches | Mean in total | Width ÷ frequency, capped at 100%, mean by heat capacity |
| --- | --- | --- | --- | --- | --- | --- | --- | --- | --- | --- |
| 50 | 7.070 | 8.850 | 2.019 | −0.078 | −0.039 | −0.345 | 5.919 | 0.061 | 5.980 | 0.2% |
| 100 | 3.687 | 4.967 | 0.813 | −0.008 | 0.001 | −0.061 | 2.832 | 0.324 | 3.156 | 0.6% |
| 150 | 2.940 | 4.309 | 0.595 | 0.000 | −0.006 | −0.020 | 2.074 | 0.540 | 2.615 | 1.0% |
| 200 | 2.607 | 3.961 | 0.533 | 0.000 | −0.012 | −0.008 | 1.697 | 0.670 | 2.367 | 1.4% |
| 300 | 2.301 | 3.426 | 0.517 | −0.001 | −0.018 | −0.001 | 1.284 | 0.797 | 2.081 | 2.2% |
| 400 | 2.126 | 3.029 | 0.529 | −0.002 | −0.020 | 0.001 | 1.042 | 0.853 | 1.895 | 3.0% |
| 500 | 1.990 | 2.736 | 0.545 | −0.002 | −0.021 | 0.001 | 0.875 | 0.882 | 1.757 | 3.7% |
| 600 | 1.878 | 2.514 | 0.561 | −0.002 | −0.020 | 0.002 | 0.752 | 0.899 | 1.651 | 4.4% |
| 750 | 1.746 | 2.270 | 0.583 | −0.002 | −0.019 | 0.002 | 0.619 | 0.914 | 1.533 | 5.6% |
| 900 | 1.646 | 2.095 | 0.603 | −0.001 | −0.017 | 0.002 | 0.525 | 0.924 | 1.448 | 6.7% |

At 300 K the principal values are 0.517, 2.30 and 3.43, and the terms between branches give 38% of the mean. From 300 to 600 K the mean goes as T to the power −0.33, where particles with a classical heat capacity would give −1. The value at 50 K hangs on few modes, and is the least sure.

With the heat capacity C, the mean conductivity gives the diffusivity κ/C, which sets how fast a change of temperature spreads, and the effusivity √(κC), which sets how much heat a surface takes up.

| T (K) | κ (W/(m K)) | C (MJ/(m³ K)) | Diffusivity (mm²/s) | Effusivity (W √s/(m² K)) |
| --- | --- | --- | --- | --- |
| 100 | 3.16 | 1.12 | 2.81 | 1880 |
| 300 | 2.08 | 2.26 | 0.922 | 2170 |
| 600 | 1.65 | 2.65 | 0.623 | 2090 |

#### Which phonons carry it

| Frequency (THz) | Particle conductivity at 300 K (mW/(m K)) |
| --- | --- |
| 0.00 to 1.43 | 322.1 |
| 1.43 to 2.85 | 128.3 |
| 2.85 to 4.28 | 166.7 |
| 4.28 to 5.70 | 93.2 |
| 5.70 to 7.13 | 71.4 |
| 7.13 to 8.55 | 70.5 |
| 8.55 to 9.98 | 119.2 |
| 9.98 to 11.40 | 66.2 |
| 11.40 to 12.83 | 36.3 |
| 12.83 to 14.25 | 16.3 |
| 14.25 to 15.68 | 37.5 |
| 15.68 to 17.10 | 31.7 |
| 17.10 to 18.53 | 25.0 |
| 18.53 to 19.95 | 11.7 |
| 19.95 to 21.38 | 5.3 |
| 21.38 to 22.80 | 15.1 |
| 22.80 to 24.23 | 13.0 |
| 24.23 to 25.65 | 23.0 |
| 25.65 to 27.08 | 24.2 |
| 27.08 to 28.50 | 7.3 |

| Mean free path up to (nm) | Share of the particle conductivity |
| --- | --- |
| 0.24 | 0.3% |
| 0.48 | 1.9% |
| 0.96 | 12.2% |
| 1.9 | 38.0% |
| 3.9 | 61.8% |
| 7.7 | 72.5% |
| 15 | 78.9% |
| 31 | 82.5% |
| 62 | 92.6% |

Walls a distance L apart add a rate of about v/L to each mode. This is the mean conductivity with them, taking the terms between branches as unchanged, beside that of an isotopically pure crystal.

| T (K) | Large crystal | L = 10 nm | L = 30 nm | L = 100 nm | L = 1,000 nm | No isotopes |
| --- | --- | --- | --- | --- | --- | --- |
| 100 | 3.16 | 1.25 | 1.73 | 2.24 | 2.94 | 3.18 |
| 300 | 2.08 | 1.65 | 1.83 | 1.96 | 2.06 | 2.09 |
| 600 | 1.65 | 1.49 | 1.57 | 1.62 | 1.65 | 1.65 |

#### Convergence

At 300 K, as means over directions in W/(m K):

| Run | Wave vectors | Range of the constants (Å) | As particles | Between branches | Total |
| --- | --- | --- | --- | --- | --- |
| Main | 75 | 5.53 | 1.284 | 0.797 | 2.081 |
| Coarser mesh | 24 | 5.53 | 0.946 | 0.843 | 1.789 |
| Coarser mesh and shorter range | 24 | 4.53 | 0.882 | 0.843 | 1.725 |

The bar below also uses the test against r²SCAN+rVV10 that was made for the thermal expansion, in which the potential's harmonic forces were 1.01 times DFT's, and its anharmonic ones 1.00 times.

The runs' differences give an error bar on the mean at 300 K. Where the finer mesh gives more, what a mesh misses is taken to go as its spacing. The particle part goes as the harmonic constants to the power 3.5, over the square of the cubic ones, and the coherence roughly as the root of the harmonic ones. Scaling each set to match DFT's forces gives the last two rows.

| Source | Arithmetic | Change (W/(m K)) |
| --- | --- | --- |
| Mesh, carried on to an endless one | (2.081 − 1.789)/(∛(75/24) − 1) | 0.632 |
| Range of the constants | 1.725 − 1.789 | −0.064 |
| The potential against DFT, in the particle part | 1.284 × (1.00²/1.01^3.5 − 1) | −0.044 |
| The potential against DFT, in the coherence | 0.797 × (1/√1.01 − 1) | −0.004 |

The root of the sum of their squares is 0.637 W/(m K).

A finite mesh misses the longest sound waves, and relaxation times treat collisions that keep the crystal momentum as if they resisted the flow. Both tend to make the value too low, and leaving out four-phonon scattering and defects makes it too high.

### Ordering F1-1

The structure (15 atoms in the primitive cell) is at rest in the potential, and its harmonic constants come from a supercell of 2265 atoms.

#### How anharmonic it is

Six supercells were drawn at each temperature from the harmonic phonons' own distribution of displacements, with zero-point motion and without modes under 0.3 THz. The measure is the rms of the force that the harmonic constants miss, over the rms of the whole force. The test's supercell is smaller than the phonons', and has harmonic constants of its own. Perturbation theory is taken here to be rough where that passes 0.4.

| T (K) | All atoms | O | K | Rb | Nb | Tl |
| --- | --- | --- | --- | --- | --- | --- |
| 100 | 0.179 | 0.162 | 0.180 | 0.201 | 0.198 | 0.269 |
| 300 | 0.239 | 0.225 | 0.234 | 0.293 | 0.247 | 0.415 |
| 600 | 0.308 | 0.295 | 0.309 | 0.424 | 0.294 | 0.595 |

#### Third-order force constants

Each atom of the primitive cell was moved by ±0.03 Å along each axis, together with each atom within 5.39 Å of it, in a supercell of 135 atoms. That took 25,452 supercells. From the force F on a third atom, Φ = −[F(+,+) − F(+,−) − F(−,+) + F(−,−)]/(4h²), where h is the step. The constants were kept for the 17,247 ordered sets of three atoms, the first in the primitive cell, that all lie within that range of one another. They should not depend on the order of the three, and averaging over the orders changed them by 0.40%. They should also sum to zero over any one atom, since moving the whole crystal costs nothing. The cut-off breaks that rule slightly, and restoring it changed them by 1.85%.

#### Widths

A mode decays into two others, or merges with one, at a rate given by the golden rule, and its width is that rate over 2π. The sum runs over a mesh of 576 wave vectors, of which 182 are distinct, with tetrahedra for the conservation of energy. Natural isotopes add a width that doesn't depend on temperature. Widths here are full widths in THz, and a lifetime is τ = 1/(2π × width). These are the optical modes at Γ. The rule fails for a mode that is wider than its frequency, and overstates the isotopes' width in a flat branch. No separate long-range electric term is added to the phonons, so the splitting of longitudinal from transverse optical modes is missing at Γ and rough near it.

| Mode | THz | Width at 100 K | 300 K | 600 K | From isotopes | Lifetime at 300 K (ps) |
| --- | --- | --- | --- | --- | --- | --- |
| 4 | 1.22 | 0.0073 | 0.0279 | 0.0574 | 0.0001 | 5.70 |
| 5 | 1.34 | 0.0034 | 0.0122 | 0.0250 | 0.0001 | 13.0 |
| 6 | 1.71 | 0.0074 | 0.0266 | 0.0545 | 0.0000 | 5.99 |
| 7 | 2.02 | 0.0179 | 0.0610 | 0.1242 | 0.0000 | 2.61 |
| 8 | 2.09 | 0.0197 | 0.0687 | 0.1399 | 0.0000 | 2.31 |
| 9 | 2.82 | 0.0184 | 0.0638 | 0.1302 | 0.0004 | 2.48 |
| 10 | 2.83 | 0.0335 | 0.1189 | 0.2433 | 0.0004 | 1.33 |
| 11 | 3.10 | 0.0165 | 0.0560 | 0.1140 | 0.0000 | 2.84 |
| 12 | 3.59 | 0.0183 | 0.0653 | 0.1342 | 0.0001 | 2.43 |
| 13 | 3.74 | 0.0925 | 0.3519 | 0.7319 | 0.0000 | 0.452 |
| 14 | 4.21 | 0.0320 | 0.1108 | 0.2275 | 0.0000 | 1.44 |
| 15 | 4.42 | 0.0333 | 0.1305 | 0.2746 | 0.0001 | 1.22 |
| 16 | 5.18 | 0.0149 | 0.0570 | 0.1183 | 0.0040 | 2.61 |
| 17 | 5.49 | 0.0250 | 0.0908 | 0.1876 | 0.0034 | 1.69 |
| 18 | 5.51 | 0.0214 | 0.0823 | 0.1716 | 0.0037 | 1.85 |
| 19 | 6.58 | 0.0262 | 0.0930 | 0.1964 | 0.0004 | 1.70 |
| 20 | 6.60 | 0.0776 | 0.2333 | 0.4721 | 0.0005 | 0.681 |
| 21 | 7.00 | 0.1415 | 0.4147 | 0.8346 | 0.0005 | 0.383 |
| 22 | 7.25 | 0.0974 | 0.3045 | 0.6222 | 0.0003 | 0.522 |
| 23 | 7.40 | 0.0316 | 0.1296 | 0.2808 | 0.0004 | 1.22 |
| 24 | 7.93 | 0.0668 | 0.2072 | 0.4326 | 0.0004 | 0.767 |
| 25 | 7.96 | 0.0670 | 0.2340 | 0.4972 | 0.0001 | 0.680 |
| 26 | 8.26 | 0.0600 | 0.1734 | 0.3530 | 0.0004 | 0.916 |
| 27 | 8.72 | 0.0491 | 0.1588 | 0.3325 | 0.0011 | 0.995 |
| 28 | 8.97 | 0.0480 | 0.1456 | 0.3054 | 0.0003 | 1.09 |
| 29 | 9.06 | 0.1002 | 0.3040 | 0.6352 | 0.0003 | 0.523 |
| 30 | 9.76 | 0.0518 | 0.1473 | 0.3049 | 0.0016 | 1.07 |
| 31 | 10.21 | 0.0352 | 0.0931 | 0.1886 | 0.0005 | 1.70 |
| 32 | 10.44 | 0.0452 | 0.1239 | 0.2555 | 0.0009 | 1.28 |
| 33 | 10.90 | 0.0676 | 0.1717 | 0.3432 | 0.0007 | 0.923 |
| 34 | 11.69 | 0.0912 | 0.2296 | 0.4579 | 0.0008 | 0.691 |
| 35 | 13.92 | 0.1096 | 0.2652 | 0.5345 | 0.0011 | 0.598 |
| 36 | 14.45 | 0.1263 | 0.4504 | 0.9897 | 0.0003 | 0.353 |
| 37 | 15.33 | 0.2028 | 0.4860 | 0.9734 | 0.0014 | 0.327 |
| 38 | 15.56 | 0.2089 | 0.4334 | 0.8299 | 0.0001 | 0.367 |
| 39 | 17.83 | 0.2285 | 0.4954 | 0.9711 | 0.0019 | 0.320 |
| 40 | 18.21 | 0.2482 | 0.5211 | 1.0138 | 0.0042 | 0.303 |
| 41 | 20.45 | 0.2325 | 0.4680 | 0.8921 | 0.0010 | 0.339 |
| 42 | 21.36 | 0.1648 | 0.3655 | 0.7180 | 0.0020 | 0.433 |
| 43 | 22.34 | 0.1363 | 0.3231 | 0.6407 | 0.0007 | 0.492 |
| 44 | 24.49 | 0.1140 | 0.2405 | 0.4538 | 0.0007 | 0.660 |
| 45 | 25.73 | 0.1365 | 0.2201 | 0.3849 | 0.0040 | 0.710 |

Over the whole mesh at 300 K, with the branches numbered by frequency and the means weighted by heat capacity:

| Branch | Mean THz | Heat capacity (kJ/(m³ K)) | Mean speed (km/s) | Mean width (THz) | Particle conductivity (mW/(m K)) |
| --- | --- | --- | --- | --- | --- |
| 1 | 1.22 | 62.4 | 0.606 | 0.0178 | 680.6 |
| 2 | 1.33 | 62.9 | 0.471 | 0.0232 | 193.1 |
| 3 | 1.46 | 62.8 | 0.400 | 0.0272 | 78.8 |
| 4 | 2.20 | 62.6 | 0.735 | 0.0415 | 142.2 |
| 5 | 2.43 | 62.4 | 0.908 | 0.0506 | 114.7 |
| 6 | 2.68 | 62.3 | 0.809 | 0.0580 | 79.7 |
| 7 | 3.18 | 61.9 | 1.532 | 0.1270 | 86.1 |
| 8 | 3.45 | 61.6 | 1.440 | 0.1199 | 87.9 |
| 9 | 3.71 | 61.4 | 1.462 | 0.1040 | 84.0 |
| 10 | 4.03 | 61.1 | 1.368 | 0.1139 | 72.1 |
| 11 | 4.30 | 60.8 | 1.090 | 0.1073 | 51.8 |
| 12 | 4.60 | 60.4 | 0.967 | 0.1113 | 46.0 |
| 13 | 4.85 | 60.1 | 1.017 | 0.1271 | 38.4 |
| 14 | 5.09 | 59.8 | 0.847 | 0.1369 | 29.5 |
| 15 | 5.36 | 59.5 | 0.859 | 0.1513 | 20.4 |
| 16 | 5.67 | 59.1 | 0.934 | 0.1373 | 29.6 |
| 17 | 6.04 | 58.5 | 1.280 | 0.1203 | 62.7 |
| 18 | 6.26 | 58.2 | 1.363 | 0.1673 | 49.8 |
| 19 | 6.61 | 57.6 | 1.110 | 0.1617 | 40.7 |
| 20 | 6.90 | 57.2 | 0.661 | 0.2013 | 9.2 |
| 21 | 7.23 | 56.6 | 1.116 | 0.2029 | 26.0 |
| 22 | 7.57 | 56.0 | 0.659 | 0.1815 | 11.4 |
| 23 | 7.88 | 55.5 | 1.083 | 0.1732 | 32.5 |
| 24 | 8.29 | 54.7 | 1.152 | 0.1983 | 27.3 |
| 25 | 8.86 | 53.6 | 1.685 | 0.1926 | 61.9 |
| 26 | 9.13 | 53.0 | 1.915 | 0.2009 | 65.3 |
| 27 | 9.47 | 52.4 | 1.348 | 0.1965 | 32.8 |
| 28 | 9.88 | 51.5 | 1.213 | 0.1800 | 29.2 |
| 29 | 10.16 | 50.9 | 1.297 | 0.1862 | 36.2 |
| 30 | 10.61 | 50.0 | 1.334 | 0.1706 | 34.4 |
| 31 | 11.12 | 48.9 | 1.094 | 0.1863 | 27.7 |
| 32 | 11.62 | 47.8 | 1.197 | 0.1872 | 29.4 |
| 33 | 11.96 | 47.0 | 1.186 | 0.1664 | 27.4 |
| 34 | 12.30 | 46.2 | 1.168 | 0.2046 | 21.9 |
| 35 | 13.22 | 44.1 | 0.985 | 0.2432 | 11.7 |
| 36 | 13.71 | 42.9 | 1.759 | 0.3171 | 28.7 |
| 37 | 16.57 | 36.1 | 3.045 | 0.6463 | 47.5 |
| 38 | 17.31 | 34.4 | 3.333 | 0.6821 | 46.9 |
| 39 | 18.87 | 31.1 | 1.494 | 0.4732 | 15.3 |
| 40 | 19.94 | 28.8 | 1.485 | 0.5061 | 12.9 |
| 41 | 21.11 | 26.4 | 0.713 | 0.4691 | 2.4 |
| 42 | 22.44 | 23.8 | 1.590 | 0.1983 | 25.3 |
| 43 | 25.35 | 18.6 | 2.676 | 0.4895 | 26.4 |
| 44 | 26.11 | 17.4 | 2.377 | 0.4365 | 18.1 |
| 45 | 27.17 | 15.8 | 2.519 | 0.4164 | 27.6 |

The heat capacity comes to 2.26 MJ/(m³ K), and the last column to 2.72 W/(m K). The mean mode moves at 1.21 km/s and has a width of 0.18 THz, against a mean spacing between branches of 28.61/45 = 0.64 THz. Weighted by the particle conductivity, the median speed is 2.51 km/s, the median lifetime 2.2 ps and the median mean free path 4.4 nm.

#### The conductivity

Conductivities are in W/(m K). x, y and z are the Cartesian axes in which the conventional cell's unit vectors are a = (−1.000, 0.000, 0.000), b = (0.000, 1.000, 0.000), c = (0.098, 0.000, −0.995).

| T (K) | xx | yy | zz | yz | xz | xy | Mean as particles | Mean between branches | Mean in total | Width ÷ frequency, capped at 100%, mean by heat capacity |
| --- | --- | --- | --- | --- | --- | --- | --- | --- | --- | --- |
| 50 | 29.006 | 15.299 | 5.561 | 0.000 | 0.773 | 0.000 | 16.606 | 0.016 | 16.622 | 0.2% |
| 100 | 11.393 | 8.209 | 1.967 | 0.000 | 0.210 | 0.000 | 7.100 | 0.089 | 7.190 | 0.7% |
| 150 | 7.558 | 6.338 | 1.272 | 0.000 | 0.124 | 0.000 | 4.876 | 0.179 | 5.056 | 1.1% |
| 200 | 5.886 | 5.341 | 1.010 | 0.000 | 0.094 | 0.000 | 3.816 | 0.263 | 4.079 | 1.5% |
| 300 | 4.357 | 4.181 | 0.820 | 0.000 | 0.072 | 0.000 | 2.724 | 0.396 | 3.119 | 2.3% |
| 400 | 3.611 | 3.508 | 0.755 | 0.000 | 0.062 | 0.000 | 2.136 | 0.489 | 2.625 | 3.1% |
| 500 | 3.144 | 3.069 | 0.727 | 0.000 | 0.056 | 0.000 | 1.758 | 0.555 | 2.313 | 3.9% |
| 600 | 2.818 | 2.759 | 0.715 | 0.000 | 0.051 | 0.000 | 1.492 | 0.605 | 2.097 | 4.7% |
| 750 | 2.477 | 2.437 | 0.710 | 0.000 | 0.045 | 0.000 | 1.214 | 0.660 | 1.875 | 5.8% |
| 900 | 2.240 | 2.215 | 0.712 | 0.000 | 0.041 | 0.000 | 1.022 | 0.700 | 1.723 | 7.0% |

At 300 K the principal values are 0.818, 4.18 and 4.36, and the terms between branches give 13% of the mean. From 300 to 600 K the mean goes as T to the power −0.57, where particles with a classical heat capacity would give −1. The value at 50 K hangs on few modes, and is the least sure.

With the heat capacity C, the mean conductivity gives the diffusivity κ/C, which sets how fast a change of temperature spreads, and the effusivity √(κC), which sets how much heat a surface takes up.

| T (K) | κ (W/(m K)) | C (MJ/(m³ K)) | Diffusivity (mm²/s) | Effusivity (W √s/(m² K)) |
| --- | --- | --- | --- | --- |
| 100 | 7.19 | 1.12 | 6.40 | 2840 |
| 300 | 3.12 | 2.26 | 1.38 | 2650 |
| 600 | 2.10 | 2.65 | 0.791 | 2360 |

#### Which phonons carry it

| Frequency (THz) | Particle conductivity at 300 K (mW/(m K)) |
| --- | --- |
| 0.00 to 1.43 | 974.0 |
| 1.43 to 2.86 | 341.1 |
| 2.86 to 4.30 | 359.7 |
| 4.30 to 5.73 | 162.7 |
| 5.73 to 7.16 | 160.0 |
| 7.16 to 8.59 | 130.3 |
| 8.59 to 10.02 | 172.9 |
| 10.02 to 11.46 | 102.6 |
| 11.46 to 12.89 | 59.2 |
| 12.89 to 14.32 | 30.9 |
| 14.32 to 15.75 | 41.7 |
| 15.75 to 17.18 | 39.5 |
| 17.18 to 18.62 | 24.7 |
| 18.62 to 20.05 | 23.0 |
| 20.05 to 21.48 | 4.5 |
| 21.48 to 22.91 | 21.5 |
| 22.91 to 24.34 | 13.2 |
| 24.34 to 25.78 | 21.9 |
| 25.78 to 27.21 | 25.3 |
| 27.21 to 28.64 | 15.0 |

| Mean free path up to (nm) | Share of the particle conductivity |
| --- | --- |
| 0.48 | 0.8% |
| 0.96 | 5.1% |
| 1.9 | 22.9% |
| 3.9 | 45.7% |
| 7.7 | 58.6% |
| 15 | 65.8% |
| 31 | 70.9% |
| 62 | 73.2% |
| 124 | 78.3% |

Walls a distance L apart add a rate of about v/L to each mode. This is the mean conductivity with them, taking the terms between branches as unchanged, beside that of an isotopically pure crystal.

| T (K) | Large crystal | L = 10 nm | L = 30 nm | L = 100 nm | L = 1,000 nm | No isotopes |
| --- | --- | --- | --- | --- | --- | --- |
| 100 | 7.19 | 1.74 | 2.75 | 3.89 | 5.98 | 7.24 |
| 300 | 3.12 | 1.86 | 2.23 | 2.57 | 3.00 | 3.13 |
| 600 | 2.10 | 1.59 | 1.76 | 1.91 | 2.07 | 2.10 |

#### Convergence

At 300 K, as means over directions in W/(m K):

| Run | Wave vectors | Range of the constants (Å) | As particles | Between branches | Total |
| --- | --- | --- | --- | --- | --- |
| Main | 576 | 5.39 | 2.724 | 0.396 | 3.119 |
| Coarser mesh | 243 | 5.39 | 2.591 | 0.390 | 2.981 |
| Coarser mesh and shorter range | 243 | 4.41 | 2.363 | 0.398 | 2.761 |

The bar below also uses the test against r²SCAN+rVV10 that was made for the thermal expansion, in which the potential's harmonic forces were 1.02 times DFT's, and its anharmonic ones 1.00 times.

The runs' differences give an error bar on the mean at 300 K. Where the finer mesh gives more, what a mesh misses is taken to go as its spacing. The particle part goes as the harmonic constants to the power 3.5, over the square of the cubic ones, and the coherence roughly as the root of the harmonic ones. Scaling each set to match DFT's forces gives the last two rows.

| Source | Arithmetic | Change (W/(m K)) |
| --- | --- | --- |
| Mesh, carried on to an endless one | (3.119 − 2.981)/(∛(576/243) − 1) | 0.414 |
| Range of the constants | 2.761 − 2.981 | −0.220 |
| The potential against DFT, in the particle part | 2.724 × (1.00²/1.02^3.5 − 1) | −0.182 |
| The potential against DFT, in the coherence | 0.396 × (1/√1.02 − 1) | −0.004 |

The root of the sum of their squares is 0.503 W/(m K).

A finite mesh misses the longest sound waves, and relaxation times treat collisions that keep the crystal momentum as if they resisted the flow. Both tend to make the value too low, and leaving out four-phonon scattering and defects makes it too high.

### Ordering F1-20

The structure (15 atoms in the primitive cell) is at rest in the potential, and its harmonic constants come from a supercell of 2265 atoms.

#### How anharmonic it is

Six supercells were drawn at each temperature from the harmonic phonons' own distribution of displacements, with zero-point motion and without modes under 0.3 THz. The measure is the rms of the force that the harmonic constants miss, over the rms of the whole force. The test's supercell is smaller than the phonons', and has harmonic constants of its own. Perturbation theory is taken here to be rough where that passes 0.4.

| T (K) | All atoms | O | K | Rb | Nb | Tl |
| --- | --- | --- | --- | --- | --- | --- |
| 100 | 0.169 | 0.153 | 0.146 | 0.184 | 0.188 | 0.250 |
| 300 | 0.219 | 0.209 | 0.233 | 0.281 | 0.221 | 0.405 |
| 600 | 0.289 | 0.279 | 0.304 | 0.384 | 0.281 | 0.515 |

#### Third-order force constants

Each atom of the primitive cell was moved by ±0.03 Å along each axis, together with each atom within 5.51 Å of it, in a supercell of 135 atoms. That took 25,812 supercells. From the force F on a third atom, Φ = −[F(+,+) − F(+,−) − F(−,+) + F(−,−)]/(4h²), where h is the step. The constants were kept for the 17,751 ordered sets of three atoms, the first in the primitive cell, that all lie within that range of one another. They should not depend on the order of the three, and averaging over the orders changed them by 0.45%. They should also sum to zero over any one atom, since moving the whole crystal costs nothing. The cut-off breaks that rule slightly, and restoring it changed them by 1.81%.

#### Widths

A mode decays into two others, or merges with one, at a rate given by the golden rule, and its width is that rate over 2π. The sum runs over a mesh of 576 wave vectors, of which 182 are distinct, with tetrahedra for the conservation of energy. Natural isotopes add a width that doesn't depend on temperature. Widths here are full widths in THz, and a lifetime is τ = 1/(2π × width). These are the optical modes at Γ. The rule fails for a mode that is wider than its frequency, and overstates the isotopes' width in a flat branch. No separate long-range electric term is added to the phonons, so the splitting of longitudinal from transverse optical modes is missing at Γ and rough near it.

| Mode | THz | Width at 100 K | 300 K | 600 K | From isotopes | Lifetime at 300 K (ps) |
| --- | --- | --- | --- | --- | --- | --- |
| 4 | 1.30 | 0.0038 | 0.0137 | 0.0280 | 0.0000 | 11.6 |
| 5 | 1.30 | 0.0107 | 0.0383 | 0.0782 | 0.0000 | 4.15 |
| 6 | 1.76 | 0.0131 | 0.0491 | 0.1008 | 0.0000 | 3.24 |
| 7 | 1.84 | 0.0080 | 0.0271 | 0.0554 | 0.0000 | 5.86 |
| 8 | 2.15 | 0.0228 | 0.0760 | 0.1539 | 0.0000 | 2.09 |
| 9 | 2.64 | 0.0362 | 0.1144 | 0.2307 | 0.0004 | 1.39 |
| 10 | 3.10 | 0.0249 | 0.0808 | 0.1636 | 0.0002 | 1.97 |
| 11 | 3.37 | 0.0172 | 0.0660 | 0.1361 | 0.0003 | 2.40 |
| 12 | 3.71 | 0.0158 | 0.0545 | 0.1115 | 0.0001 | 2.91 |
| 13 | 4.01 | 0.0323 | 0.1297 | 0.2755 | 0.0001 | 1.23 |
| 14 | 4.01 | 0.0432 | 0.1420 | 0.2913 | 0.0001 | 1.12 |
| 15 | 4.92 | 0.0469 | 0.1929 | 0.4117 | 0.0008 | 0.822 |
| 16 | 5.20 | 0.0117 | 0.0477 | 0.1000 | 0.0027 | 3.15 |
| 17 | 5.40 | 0.1312 | 0.4202 | 0.8529 | 0.0001 | 0.379 |
| 18 | 5.52 | 0.0169 | 0.0707 | 0.1490 | 0.0023 | 2.18 |
| 19 | 5.79 | 0.0550 | 0.2413 | 0.5188 | 0.0011 | 0.657 |
| 20 | 6.30 | 0.0309 | 0.1171 | 0.2492 | 0.0003 | 1.35 |
| 21 | 6.76 | 0.0358 | 0.1458 | 0.3171 | 0.0002 | 1.09 |
| 22 | 7.39 | 0.0227 | 0.0955 | 0.2083 | 0.0006 | 1.66 |
| 23 | 7.57 | 0.0458 | 0.1681 | 0.3541 | 0.0005 | 0.944 |
| 24 | 7.77 | 0.0939 | 0.2796 | 0.5672 | 0.0008 | 0.568 |
| 25 | 8.30 | 0.0810 | 0.2618 | 0.5399 | 0.0006 | 0.606 |
| 26 | 8.51 | 0.1257 | 0.4324 | 0.9211 | 0.0008 | 0.367 |
| 27 | 8.79 | 0.0397 | 0.1235 | 0.2573 | 0.0002 | 1.29 |
| 28 | 8.88 | 0.0455 | 0.1525 | 0.3276 | 0.0019 | 1.03 |
| 29 | 9.34 | 0.0576 | 0.1785 | 0.4011 | 0.0002 | 0.891 |
| 30 | 9.38 | 0.0476 | 0.1293 | 0.2627 | 0.0009 | 1.22 |
| 31 | 9.84 | 0.0456 | 0.1337 | 0.2779 | 0.0006 | 1.19 |
| 32 | 10.19 | 0.0255 | 0.0739 | 0.1547 | 0.0012 | 2.12 |
| 33 | 10.77 | 0.0551 | 0.1411 | 0.2852 | 0.0006 | 1.12 |
| 34 | 12.11 | 0.0764 | 0.1887 | 0.3746 | 0.0008 | 0.840 |
| 35 | 13.81 | 0.1914 | 0.4516 | 0.8926 | 0.0033 | 0.350 |
| 36 | 14.56 | 0.1404 | 0.4666 | 1.0124 | 0.0007 | 0.341 |
| 37 | 15.25 | 0.2380 | 0.4920 | 0.9403 | 0.0001 | 0.323 |
| 38 | 15.31 | 0.1467 | 0.4240 | 0.9350 | 0.0012 | 0.374 |
| 39 | 17.18 | 0.4856 | 0.9170 | 1.7278 | 0.0022 | 0.173 |
| 40 | 18.32 | 0.1453 | 0.3539 | 0.7177 | 0.0042 | 0.444 |
| 41 | 20.39 | 0.1567 | 0.3381 | 0.6603 | 0.0009 | 0.469 |
| 42 | 21.09 | 0.1268 | 0.2629 | 0.5149 | 0.0043 | 0.596 |
| 43 | 22.54 | 0.1880 | 0.4423 | 0.8657 | 0.0007 | 0.359 |
| 44 | 24.38 | 0.1039 | 0.1837 | 0.3313 | 0.0005 | 0.864 |
| 45 | 26.12 | 0.0878 | 0.1432 | 0.2506 | 0.0069 | 1.06 |

Over the whole mesh at 300 K, with the branches numbered by frequency and the means weighted by heat capacity:

| Branch | Mean THz | Heat capacity (kJ/(m³ K)) | Mean speed (km/s) | Mean width (THz) | Particle conductivity (mW/(m K)) |
| --- | --- | --- | --- | --- | --- |
| 1 | 1.22 | 62.5 | 0.517 | 0.0191 | 568.6 |
| 2 | 1.34 | 63.0 | 0.468 | 0.0246 | 165.2 |
| 3 | 1.51 | 62.9 | 0.457 | 0.0269 | 89.6 |
| 4 | 2.25 | 62.6 | 0.818 | 0.0417 | 142.6 |
| 5 | 2.48 | 62.5 | 1.051 | 0.0479 | 137.1 |
| 6 | 2.76 | 62.3 | 0.984 | 0.0583 | 114.8 |
| 7 | 3.24 | 61.9 | 1.708 | 0.1272 | 107.6 |
| 8 | 3.47 | 61.7 | 1.477 | 0.1020 | 97.9 |
| 9 | 3.71 | 61.5 | 1.320 | 0.0933 | 83.6 |
| 10 | 4.06 | 61.1 | 1.303 | 0.1046 | 82.6 |
| 11 | 4.33 | 60.9 | 0.943 | 0.0998 | 41.3 |
| 12 | 4.56 | 60.6 | 1.011 | 0.0999 | 50.9 |
| 13 | 4.82 | 60.3 | 1.057 | 0.1157 | 52.9 |
| 14 | 5.09 | 59.9 | 1.015 | 0.1186 | 47.2 |
| 15 | 5.42 | 59.5 | 0.795 | 0.1273 | 21.1 |
| 16 | 5.69 | 59.1 | 0.998 | 0.1450 | 27.5 |
| 17 | 5.95 | 58.7 | 1.206 | 0.1461 | 47.1 |
| 18 | 6.18 | 58.4 | 1.147 | 0.1614 | 37.7 |
| 19 | 6.46 | 58.0 | 1.166 | 0.1579 | 46.0 |
| 20 | 6.82 | 57.4 | 1.143 | 0.1514 | 43.5 |
| 21 | 7.31 | 56.6 | 0.941 | 0.1636 | 22.5 |
| 22 | 7.65 | 56.0 | 0.940 | 0.1630 | 22.1 |
| 23 | 7.88 | 55.6 | 1.091 | 0.1670 | 30.8 |
| 24 | 8.24 | 54.9 | 1.160 | 0.2145 | 25.2 |
| 25 | 8.93 | 53.5 | 1.728 | 0.1850 | 69.3 |
| 26 | 9.22 | 52.9 | 1.607 | 0.1931 | 54.2 |
| 27 | 9.66 | 52.1 | 1.411 | 0.1835 | 38.0 |
| 28 | 10.01 | 51.3 | 1.371 | 0.1635 | 42.7 |
| 29 | 10.31 | 50.7 | 1.267 | 0.1909 | 27.9 |
| 30 | 10.56 | 50.2 | 1.305 | 0.1965 | 29.3 |
| 31 | 11.06 | 49.1 | 1.137 | 0.1973 | 29.4 |
| 32 | 11.54 | 48.0 | 1.096 | 0.1987 | 30.2 |
| 33 | 11.94 | 47.1 | 1.128 | 0.1880 | 26.9 |
| 34 | 12.39 | 46.1 | 0.895 | 0.2110 | 13.0 |
| 35 | 13.06 | 44.6 | 0.980 | 0.3078 | 12.1 |
| 36 | 13.68 | 43.1 | 1.512 | 0.3260 | 21.8 |
| 37 | 16.30 | 36.9 | 2.664 | 0.6855 | 40.1 |
| 38 | 17.27 | 34.5 | 3.566 | 0.5298 | 58.1 |
| 39 | 19.09 | 30.6 | 1.849 | 0.4779 | 23.2 |
| 40 | 20.57 | 27.5 | 1.220 | 0.3837 | 12.5 |
| 41 | 21.29 | 26.1 | 0.896 | 0.3259 | 6.7 |
| 42 | 21.94 | 24.8 | 1.425 | 0.3337 | 17.3 |
| 43 | 25.26 | 18.7 | 2.935 | 0.5159 | 27.9 |
| 44 | 26.14 | 17.4 | 2.390 | 0.4429 | 22.8 |
| 45 | 27.16 | 15.9 | 1.975 | 0.3916 | 18.0 |

The heat capacity comes to 2.26 MJ/(m³ K), and the last column to 2.73 W/(m K). The mean mode moves at 1.21 km/s and has a width of 0.17 THz, against a mean spacing between branches of 28.41/45 = 0.63 THz. Weighted by the particle conductivity, the median speed is 2.43 km/s, the median lifetime 2.2 ps and the median mean free path 4.3 nm.

#### The conductivity

Conductivities are in W/(m K). x, y and z are the Cartesian axes in which the conventional cell's unit vectors are a = (−1.000, 0.000, 0.000), b = (0.000, 1.000, 0.000), c = (0.099, 0.000, −0.995).

| T (K) | xx | yy | zz | yz | xz | xy | Mean as particles | Mean between branches | Mean in total | Width ÷ frequency, capped at 100%, mean by heat capacity |
| --- | --- | --- | --- | --- | --- | --- | --- | --- | --- | --- |
| 50 | 28.341 | 15.834 | 3.762 | 0.000 | 1.136 | 0.000 | 15.961 | 0.018 | 15.979 | 0.2% |
| 100 | 11.252 | 8.747 | 1.466 | 0.000 | 0.289 | 0.000 | 7.062 | 0.093 | 7.155 | 0.6% |
| 150 | 7.517 | 6.696 | 0.984 | 0.000 | 0.163 | 0.000 | 4.885 | 0.180 | 5.066 | 1.0% |
| 200 | 5.863 | 5.589 | 0.805 | 0.000 | 0.119 | 0.000 | 3.826 | 0.260 | 4.086 | 1.4% |
| 300 | 4.323 | 4.326 | 0.686 | 0.000 | 0.085 | 0.000 | 2.726 | 0.385 | 3.112 | 2.2% |
| 400 | 3.566 | 3.603 | 0.652 | 0.000 | 0.070 | 0.000 | 2.134 | 0.474 | 2.607 | 3.0% |
| 500 | 3.096 | 3.135 | 0.640 | 0.000 | 0.061 | 0.000 | 1.753 | 0.537 | 2.290 | 3.7% |
| 600 | 2.770 | 2.807 | 0.637 | 0.000 | 0.054 | 0.000 | 1.486 | 0.585 | 2.071 | 4.5% |
| 750 | 2.432 | 2.466 | 0.639 | 0.000 | 0.045 | 0.000 | 1.208 | 0.638 | 1.846 | 5.6% |
| 900 | 2.200 | 2.232 | 0.644 | 0.000 | 0.039 | 0.000 | 1.016 | 0.676 | 1.692 | 6.7% |

At 300 K the principal values are 0.684, 4.33 and 4.33, and the terms between branches give 12% of the mean. From 300 to 600 K the mean goes as T to the power −0.59, where particles with a classical heat capacity would give −1. The value at 50 K hangs on few modes, and is the least sure.

With the heat capacity C, the mean conductivity gives the diffusivity κ/C, which sets how fast a change of temperature spreads, and the effusivity √(κC), which sets how much heat a surface takes up.

| T (K) | κ (W/(m K)) | C (MJ/(m³ K)) | Diffusivity (mm²/s) | Effusivity (W √s/(m² K)) |
| --- | --- | --- | --- | --- |
| 100 | 7.16 | 1.12 | 6.37 | 2830 |
| 300 | 3.11 | 2.26 | 1.38 | 2650 |
| 600 | 2.07 | 2.65 | 0.780 | 2340 |

#### Which phonons carry it

| Frequency (THz) | Particle conductivity at 300 K (mW/(m K)) |
| --- | --- |
| 0.00 to 1.42 | 817.7 |
| 1.42 to 2.84 | 423.8 |
| 2.84 to 4.26 | 376.1 |
| 4.26 to 5.67 | 200.2 |
| 5.67 to 7.09 | 180.5 |
| 7.09 to 8.51 | 118.2 |
| 8.51 to 9.93 | 161.8 |
| 9.93 to 11.35 | 144.6 |
| 11.35 to 12.77 | 42.9 |
| 12.77 to 14.19 | 25.6 |
| 14.19 to 15.61 | 33.2 |
| 15.61 to 17.02 | 49.3 |
| 17.02 to 18.44 | 25.9 |
| 18.44 to 19.86 | 27.4 |
| 19.86 to 21.28 | 11.4 |
| 21.28 to 22.70 | 16.2 |
| 22.70 to 24.12 | 10.3 |
| 24.12 to 25.54 | 26.0 |
| 25.54 to 26.95 | 20.9 |
| 26.95 to 28.37 | 14.2 |

| Mean free path up to (nm) | Share of the particle conductivity |
| --- | --- |
| 0.48 | 0.7% |
| 0.96 | 4.8% |
| 1.9 | 22.1% |
| 3.9 | 46.6% |
| 7.7 | 62.2% |
| 15 | 68.6% |
| 31 | 74.7% |
| 62 | 78.1% |
| 124 | 83.4% |

Walls a distance L apart add a rate of about v/L to each mode. This is the mean conductivity with them, taking the terms between branches as unchanged, beside that of an isotopically pure crystal.

| T (K) | Large crystal | L = 10 nm | L = 30 nm | L = 100 nm | L = 1,000 nm | No isotopes |
| --- | --- | --- | --- | --- | --- | --- |
| 100 | 7.16 | 1.85 | 2.95 | 4.13 | 6.06 | 7.22 |
| 300 | 3.11 | 1.92 | 2.30 | 2.62 | 3.01 | 3.12 |
| 600 | 2.07 | 1.60 | 1.77 | 1.91 | 2.05 | 2.07 |

#### Convergence

At 300 K, as means over directions in W/(m K):

| Run | Wave vectors | Range of the constants (Å) | As particles | Between branches | Total |
| --- | --- | --- | --- | --- | --- |
| Main | 576 | 5.51 | 2.726 | 0.385 | 3.112 |
| Coarser mesh | 243 | 5.51 | 2.583 | 0.390 | 2.974 |
| Coarser mesh and shorter range | 243 | 4.52 | 2.469 | 0.397 | 2.866 |

The bar below also uses the test against r²SCAN+rVV10 that was made for the thermal expansion, in which the potential's harmonic forces were 1.01 times DFT's, and its anharmonic ones 1.00 times.

The runs' differences give an error bar on the mean at 300 K. Where the finer mesh gives more, what a mesh misses is taken to go as its spacing. The particle part goes as the harmonic constants to the power 3.5, over the square of the cubic ones, and the coherence roughly as the root of the harmonic ones. Scaling each set to match DFT's forces gives the last two rows.

| Source | Arithmetic | Change (W/(m K)) |
| --- | --- | --- |
| Mesh, carried on to an endless one | (3.112 − 2.974)/(∛(576/243) − 1) | 0.414 |
| Range of the constants | 2.866 − 2.974 | −0.108 |
| The potential against DFT, in the particle part | 2.726 × (1.00²/1.01^3.5 − 1) | −0.093 |
| The potential against DFT, in the coherence | 0.385 × (1/√1.01 − 1) | −0.002 |

The root of the sum of their squares is 0.438 W/(m K).

A finite mesh misses the longest sound waves, and relaxation times treat collisions that keep the crystal momentum as if they resisted the flow. Both tend to make the value too low, and leaving out four-phonon scattering and defects makes it too high.

### The polymorph's values

| T (K) | Mean over directions (W/(m K)) | Share from coherence between branches | Spread among orderings |
| --- | --- | --- | --- |
| 100 | 3.67 | 8% | 1.3 |
| 200 | 2.59 | 24% | 0.57 |
| 300 | 2.21 | 34% | 0.35 |
| 600 | 1.71 | 50% | 0.15 |
| 900 | 1.48 | 60% | 0.088 |

At 300 K the mean is 2.2 ± 0.6 W/(m K). That bar is the mean's alone, and covers the mesh and the range of the third-order constants, and the potential's difference from DFT. It doesn't cover the harmonic supercell's size, four-phonon scattering, the shift of frequencies with temperature or defects, which may matter more.

At 300 K ordering F1-7 conducts 2.29, 3.20 and 0.744 W/(m K) along its conventional axes a, b and c. Half of its particle part comes from mean free paths under 2.5 nm, and grains of 30 nm would bring the average over the orderings down to 1.88 W/(m K).

The error bar is the weighted mean of the orderings' own, which are 0.613 for ordering F1-7, 0.637 for ordering F1-2, 0.503 for ordering F1-1 and 0.438 for ordering F1-20. In ordering F1-7 a coarser mesh changes the value at 300 K by −14%, so it isn't converged to better than that. In ordering F1-2 a coarser mesh changes the value at 300 K by −14%, so it isn't converged to better than that. With the force constants interpolated between the supercell's own wave vectors, ordering F1-7 has imaginary modes down to 0.36i THz, which are left out of any sum that meets them. At q = (0, 0, 1/4) in the conventional cell's reciprocal axes, interpolation gives 0.36i THz, and a supercell that holds that wave vector gives 0.28 THz. So that mode is an artefact of the interpolation. False softness tends to overstate the atoms' thermal motion, and makes other values that hang on the lowest modes less sure. With the force constants interpolated between the supercell's own wave vectors, ordering F1-2 has imaginary modes down to 0.35i THz, which are left out of any sum that meets them. At q = (0, 0, 1/4) in the conventional cell's reciprocal axes, interpolation gives 0.35i THz, and a supercell that holds that wave vector gives 0.28 THz. So that mode is an artefact of the interpolation. False softness tends to overstate the atoms' thermal motion, and makes other values that hang on the lowest modes less sure. With the force constants interpolated between the supercell's own wave vectors, ordering F1-1 has imaginary modes down to 0.80i THz, which are left out of any sum that meets them. At q = (0, 0, 1/2) in the conventional cell's reciprocal axes, interpolation gives 0.80i THz, and a supercell that holds that wave vector gives 0.43 THz. So that mode is an artefact of the interpolation. False softness tends to overstate the atoms' thermal motion, and makes other values that hang on the lowest modes less sure. With the force constants interpolated between the supercell's own wave vectors, ordering F1-20 has imaginary modes down to 0.66i THz, which are left out of any sum that meets them. At q = (0, 0, 1/3) in the conventional cell's reciprocal axes, interpolation gives 0.66i THz, and a supercell that holds that wave vector gives 0.35 THz. So that mode is an artefact of the interpolation. False softness tends to overstate the atoms' thermal motion, and makes other values that hang on the lowest modes less sure. For Tl in ordering F1-7 40% of the rms force isn't harmonic at 300 K, so that element's motion is rough from there. For Tl in ordering F1-2 59% of the rms force isn't harmonic at 600 K, so that element's motion is rough from there. For Tl in ordering F1-1 41% of the rms force isn't harmonic at 300 K, so that element's motion is rough from there. For Tl in ordering F1-20 40% of the rms force isn't harmonic at 300 K, so that element's motion is rough from there. No separate long-range electric term is added to the phonons, so the splitting of longitudinal from transverse optical modes is missing at Γ and rough near it. The values are for a perfect crystal, and assume that the phase survives at each temperature.



## Inelastic neutron scattering of polymorph F1

The phonons here are calculated in the learned interatomic potential that was used for the structure search.

A neutron that creates a phonon loses that phonon's energy, so the scattering at each momentum transfer Q maps the spectrum. For one mode of angular frequency ω and eigenvector e, the strength is |Σ b·exp(−Q·U·Q/2)·(Q·e)/√m|²·(n + 1)·ħ/(2ω). Σ runs over the primitive cell's N atoms, b is the natural element's coherent scattering length in pymatgen's table, U the atom's mean square displacement, m its mass and n the mode's occupation. The dynamical matrix is taken at Q with the atoms' positions in its phases, so e already holds the phase factor through which the atoms interfere. S(Q, E) is the sum of the strengths in an energy bin, averaged over the directions of Q, and divided by N and by the bin's width. Modes under 0.1 THz are left out.

Polymorph F1 is an ensemble of orderings. This covers ordering F1-7 (P1, 60 atoms), ordering F1-2 (P1, 60 atoms), ordering F1-1 (Pm, 15 atoms) and ordering F1-20 (Pm, 15 atoms), which stand for 51%, 36%, 8% and 5% of its weight at 300 K, each for itself and for any uncalculated orderings that are assigned to it.

### Ordering F1-7

The phonons are the learned potential's, from a supercell of 2760 atoms. In each of 40 shells of Q, 0.25 1/Å thick, 100 vectors were drawn at random. The table gives S(Q, E) in thousandths of fm² per meV and atom, averaged over ranges of Q in 1/Å. Empty rows are skipped. Below the optical modes the scattering comes from few of the vectors, and is the least sure. Warming fills the low modes, but its thermal factor also weakens every one-phonon line, so the warm spectrum can lie under the cold one at high energies.

| Energy (meV) | 20 K, Q 0 to 2 | 20 K, Q 2 to 4 | 20 K, Q 4 to 6 | 20 K, Q 6 to 8 | 20 K, Q 8 to 10 | 300 K, Q 2 to 10 |
| --- | --- | --- | --- | --- | --- | --- |
| 0.0 to 2.6 | 0.2 | 1.8 | 10.5 | 19.8 | 35.2 | 115.4 |
| 2.6 to 5.2 | 1.7 | 18.4 | 48.9 | 79.6 | 123.5 | 215.3 |
| 5.2 to 7.8 | 3.6 | 28.6 | 76.4 | 142.5 | 205.9 | 264.3 |
| 7.8 to 10.4 | 1.8 | 20.0 | 52.1 | 95.0 | 135.1 | 155.3 |
| 10.4 to 13.0 | 1.9 | 19.9 | 51.3 | 95.3 | 140.6 | 137.6 |
| 13.0 to 15.7 | 1.7 | 16.4 | 41.7 | 76.8 | 117.1 | 105.1 |
| 15.7 to 18.3 | 2.1 | 24.3 | 64.9 | 123.2 | 163.8 | 143.3 |
| 18.3 to 20.9 | 1.7 | 17.4 | 50.2 | 86.9 | 121.5 | 94.9 |
| 20.9 to 23.5 | 2.0 | 21.0 | 59.2 | 101.2 | 147.2 | 103.0 |
| 23.5 to 26.1 | 1.6 | 14.5 | 40.9 | 74.2 | 98.4 | 66.8 |
| 26.1 to 28.7 | 2.1 | 19.1 | 48.4 | 85.7 | 121.8 | 75.9 |
| 28.7 to 31.3 | 1.9 | 15.4 | 40.7 | 70.2 | 110.0 | 61.6 |
| 31.3 to 33.9 | 1.7 | 18.5 | 45.2 | 82.1 | 124.6 | 68.2 |
| 33.9 to 36.5 | 1.2 | 12.2 | 29.6 | 53.4 | 78.0 | 43.2 |
| 36.5 to 39.1 | 0.9 | 7.8 | 18.1 | 34.4 | 51.8 | 26.9 |
| 39.1 to 41.7 | 1.9 | 12.2 | 28.5 | 51.5 | 80.2 | 40.3 |
| 41.7 to 44.3 | 1.8 | 12.1 | 30.6 | 59.0 | 80.4 | 41.3 |
| 44.3 to 47.0 | 1.5 | 8.9 | 22.6 | 41.3 | 59.2 | 29.3 |
| 47.0 to 49.6 | 1.9 | 8.6 | 19.8 | 41.0 | 58.9 | 27.4 |
| 49.6 to 52.2 | 2.1 | 8.9 | 22.7 | 41.4 | 58.7 | 28.2 |
| 52.2 to 54.8 | 1.0 | 5.2 | 13.5 | 23.5 | 32.2 | 16.3 |
| 54.8 to 57.4 | 0.8 | 4.5 | 11.1 | 20.8 | 30.8 | 14.8 |
| 57.4 to 60.0 | 0.3 | 2.1 | 5.3 | 8.1 | 15.3 | 6.8 |
| 60.0 to 62.6 | 0.2 | 1.2 | 3.6 | 5.2 | 8.8 | 4.1 |
| 62.6 to 65.2 | 0.2 | 1.1 | 2.2 | 4.8 | 6.4 | 3.1 |
| 65.2 to 67.8 | 0.1 | 1.1 | 2.4 | 3.8 | 6.6 | 3.0 |
| 67.8 to 70.4 | 0.3 | 1.6 | 3.8 | 7.1 | 9.3 | 4.6 |
| 70.4 to 73.0 | 0.2 | 1.6 | 4.6 | 7.9 | 11.2 | 5.3 |
| 73.0 to 75.7 | 0.3 | 1.9 | 5.8 | 7.8 | 13.3 | 6.1 |
| 75.7 to 78.3 | 0.3 | 1.7 | 4.7 | 8.2 | 15.0 | 6.2 |
| 78.3 to 80.9 | 0.4 | 2.5 | 7.7 | 14.2 | 22.2 | 9.6 |
| 80.9 to 83.5 | 0.3 | 1.8 | 5.2 | 9.0 | 15.0 | 6.2 |
| 83.5 to 86.1 | 0.3 | 1.9 | 5.2 | 9.5 | 14.1 | 5.9 |
| 86.1 to 88.7 | 0.5 | 3.5 | 9.5 | 16.3 | 27.2 | 11.4 |
| 88.7 to 91.3 | 0.1 | 1.2 | 3.1 | 4.8 | 8.7 | 3.5 |
| 91.3 to 93.9 | 0.2 | 1.6 | 4.2 | 7.3 | 11.3 | 4.7 |
| 93.9 to 96.5 | 0.0 | 0.4 | 0.9 | 1.7 | 3.2 | 1.2 |
| 96.5 to 99.1 | 0.1 | 0.4 | 1.1 | 1.4 | 2.2 | 1.0 |
| 99.1 to 101.7 | 0.2 | 0.8 | 1.1 | 2.5 | 4.4 | 1.7 |
| 101.7 to 104.3 | 0.2 | 0.7 | 1.5 | 3.4 | 5.5 | 2.2 |
| 104.3 to 107.0 | 0.3 | 1.4 | 3.1 | 6.5 | 8.6 | 3.9 |
| 107.0 to 109.6 | 0.7 | 2.2 | 5.5 | 10.0 | 14.8 | 6.4 |
| 109.6 to 112.2 | 0.4 | 1.5 | 3.9 | 6.0 | 11.1 | 4.4 |
| 112.2 to 114.8 | 0.3 | 1.1 | 2.7 | 4.8 | 7.4 | 3.2 |
| 114.8 to 117.4 | 0.2 | 0.9 | 2.4 | 4.7 | 6.3 | 2.9 |
| 117.4 to 120.0 | 0.0 | 0.1 | 0.6 | 0.6 | 0.9 | 0.5 |

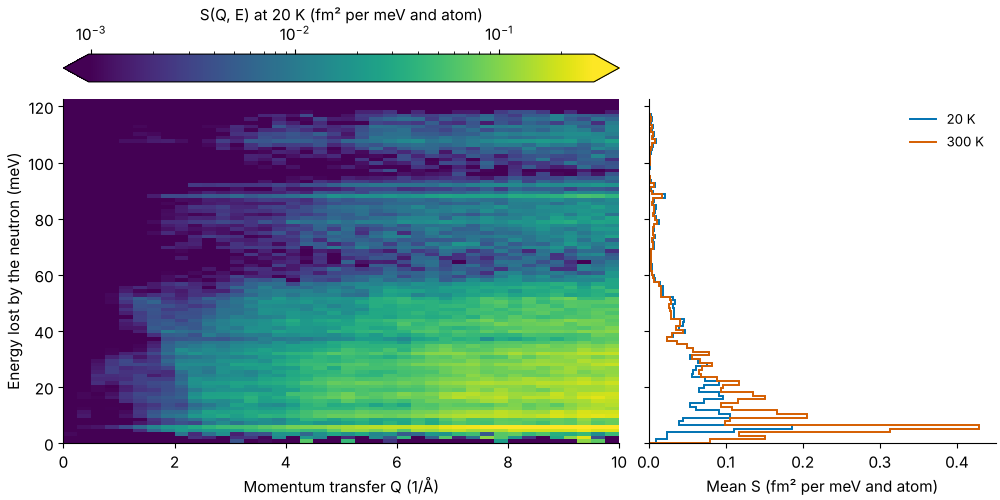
The coherent one-phonon scattering by a powder of ordering F1-7 at 20 K (left, on a logarithmic scale), and its mean over Q from 2 to 10 1/Å at two temperatures (right). The speckle comes from sampling 100 vectors in each shell of Q.

These are the peaks of the mean spectrum at 20 K. A peak is a bin, 1.30 meV wide, that stands over three combined standard errors above the dip between it and any higher one. The search starts after the first bin that lies wholly above 0.1 THz, and at most the ten highest are listed.

| Energy (meV) | THz | S (fm² per meV and atom) | Standard error of S over ten batches of directions |
| --- | --- | --- | --- |
| 5.9 | 1.42 | 0.1865 | ±0.0015 |
| 9.8 | 2.37 | 0.1059 | ±0.0013 |
| 16.3 | 3.94 | 0.0967 | ±0.0020 |
| 21.5 | 5.20 | 0.0912 | ±0.0015 |
| 28.0 | 6.78 | 0.0762 | ±0.0011 |
| 32.0 | 7.73 | 0.0778 | ±0.0025 |
| 39.8 | 9.62 | 0.0472 | ±0.0013 |
| 43.7 | 10.57 | 0.0461 | ±0.0017 |
| 78.9 | 19.08 | 0.0134 | ±0.0005 |
| 88.0 | 21.29 | 0.0214 | ±0.0004 |

### Ordering F1-2

The phonons are the learned potential's, from a supercell of 2760 atoms. In each of 40 shells of Q, 0.25 1/Å thick, 100 vectors were drawn at random. The table gives S(Q, E) in thousandths of fm² per meV and atom, averaged over ranges of Q in 1/Å. Empty rows are skipped. Below the optical modes the scattering comes from few of the vectors, and is the least sure. Warming fills the low modes, but its thermal factor also weakens every one-phonon line, so the warm spectrum can lie under the cold one at high energies.

| Energy (meV) | 20 K, Q 0 to 2 | 20 K, Q 2 to 4 | 20 K, Q 4 to 6 | 20 K, Q 6 to 8 | 20 K, Q 8 to 10 | 300 K, Q 2 to 10 |
| --- | --- | --- | --- | --- | --- | --- |
| 0.0 to 2.6 | 0.2 | 2.1 | 12.9 | 21.5 | 28.1 | 112.4 |
| 2.6 to 5.2 | 1.5 | 17.3 | 45.7 | 76.4 | 120.9 | 210.4 |
| 5.2 to 7.8 | 3.6 | 29.1 | 79.4 | 142.1 | 210.6 | 271.2 |
| 7.8 to 10.4 | 1.8 | 20.6 | 51.8 | 98.1 | 138.4 | 157.1 |
| 10.4 to 13.0 | 1.9 | 19.3 | 50.1 | 91.3 | 137.9 | 133.2 |
| 13.0 to 15.7 | 1.7 | 16.7 | 41.7 | 77.7 | 116.1 | 105.4 |
| 15.7 to 18.3 | 2.2 | 24.2 | 65.5 | 123.9 | 165.6 | 144.0 |
| 18.3 to 20.9 | 1.6 | 17.3 | 49.8 | 87.2 | 121.5 | 94.6 |
| 20.9 to 23.5 | 2.0 | 21.3 | 59.9 | 101.8 | 147.5 | 103.3 |
| 23.5 to 26.1 | 1.6 | 14.3 | 40.4 | 73.0 | 97.2 | 65.7 |
| 26.1 to 28.7 | 2.1 | 19.1 | 48.5 | 85.4 | 121.9 | 75.7 |
| 28.7 to 31.3 | 1.9 | 15.5 | 41.4 | 71.1 | 110.4 | 62.1 |
| 31.3 to 33.9 | 1.8 | 18.5 | 44.5 | 81.6 | 125.4 | 67.7 |
| 33.9 to 36.5 | 1.2 | 12.2 | 29.7 | 52.8 | 77.0 | 42.7 |
| 36.5 to 39.1 | 0.9 | 7.8 | 18.1 | 34.7 | 51.9 | 27.0 |
| 39.1 to 41.7 | 2.0 | 12.2 | 28.6 | 51.7 | 80.1 | 40.2 |
| 41.7 to 44.3 | 1.7 | 12.2 | 30.6 | 58.7 | 79.9 | 41.0 |
| 44.3 to 47.0 | 1.5 | 8.8 | 22.5 | 41.2 | 59.2 | 29.2 |
| 47.0 to 49.6 | 1.9 | 8.7 | 19.9 | 41.8 | 59.6 | 27.7 |
| 49.6 to 52.2 | 2.1 | 8.8 | 22.6 | 41.1 | 58.2 | 27.9 |
| 52.2 to 54.8 | 1.0 | 5.2 | 13.4 | 22.9 | 32.0 | 16.0 |
| 54.8 to 57.4 | 0.9 | 4.5 | 11.3 | 21.0 | 30.9 | 14.9 |
| 57.4 to 60.0 | 0.3 | 2.1 | 5.2 | 8.3 | 14.7 | 6.7 |
| 60.0 to 62.6 | 0.2 | 1.2 | 3.6 | 5.2 | 9.4 | 4.2 |
| 62.6 to 65.2 | 0.2 | 1.1 | 2.2 | 4.7 | 6.2 | 3.0 |
| 65.2 to 67.8 | 0.1 | 1.0 | 2.4 | 3.8 | 6.7 | 2.9 |
| 67.8 to 70.4 | 0.3 | 1.5 | 3.5 | 6.6 | 8.4 | 4.2 |
| 70.4 to 73.0 | 0.2 | 1.6 | 4.7 | 8.0 | 11.5 | 5.4 |
| 73.0 to 75.6 | 0.3 | 1.9 | 5.9 | 8.1 | 13.7 | 6.2 |
| 75.6 to 78.3 | 0.3 | 1.7 | 4.9 | 8.5 | 15.3 | 6.4 |
| 78.3 to 80.9 | 0.4 | 2.5 | 7.7 | 14.1 | 22.3 | 9.6 |
| 80.9 to 83.5 | 0.3 | 1.7 | 5.0 | 8.7 | 14.5 | 5.9 |
| 83.5 to 86.1 | 0.3 | 1.9 | 5.3 | 9.5 | 14.4 | 6.0 |
| 86.1 to 88.7 | 0.6 | 3.4 | 9.2 | 16.0 | 26.4 | 11.1 |
| 88.7 to 91.3 | 0.1 | 1.0 | 2.8 | 4.1 | 8.2 | 3.2 |
| 91.3 to 93.9 | 0.2 | 1.8 | 4.7 | 8.3 | 12.4 | 5.2 |
| 93.9 to 96.5 | 0.0 | 0.4 | 0.9 | 1.7 | 3.3 | 1.2 |
| 96.5 to 99.1 | 0.1 | 0.3 | 1.1 | 1.5 | 2.2 | 1.0 |
| 99.1 to 101.7 | 0.2 | 0.8 | 1.1 | 2.5 | 4.4 | 1.7 |
| 101.7 to 104.3 | 0.2 | 0.7 | 1.5 | 3.4 | 5.5 | 2.1 |
| 104.3 to 106.9 | 0.3 | 1.4 | 3.1 | 6.5 | 8.6 | 3.9 |
| 106.9 to 109.6 | 0.7 | 2.2 | 5.4 | 10.1 | 14.7 | 6.4 |
| 109.6 to 112.2 | 0.4 | 1.5 | 4.0 | 6.0 | 11.0 | 4.4 |
| 112.2 to 114.8 | 0.3 | 1.1 | 2.7 | 4.9 | 7.4 | 3.2 |
| 114.8 to 117.4 | 0.2 | 0.9 | 2.4 | 4.7 | 6.3 | 2.9 |
| 117.4 to 120.0 | 0.0 | 0.2 | 0.6 | 0.6 | 0.9 | 0.5 |

These are the peaks of the mean spectrum at 20 K. A peak is a bin, 1.30 meV wide, that stands over three combined standard errors above the dip between it and any higher one. The search starts after the first bin that lies wholly above 0.1 THz, and at most the ten highest are listed.

| Energy (meV) | THz | S (fm² per meV and atom) | Standard error of S over ten batches of directions |
| --- | --- | --- | --- |
| 5.9 | 1.42 | 0.1863 | ±0.0017 |
| 9.8 | 2.37 | 0.1065 | ±0.0010 |
| 16.3 | 3.94 | 0.0972 | ±0.0017 |
| 21.5 | 5.20 | 0.0908 | ±0.0015 |
| 28.0 | 6.78 | 0.0722 | ±0.0011 |
| 32.0 | 7.73 | 0.0759 | ±0.0024 |
| 39.8 | 9.62 | 0.0469 | ±0.0013 |
| 43.7 | 10.56 | 0.0463 | ±0.0016 |
| 80.2 | 19.39 | 0.0117 | ±0.0004 |
| 88.0 | 21.29 | 0.0217 | ±0.0003 |

### Ordering F1-1

The phonons are the learned potential's, from a supercell of 2265 atoms. In each of 40 shells of Q, 0.25 1/Å thick, 100 vectors were drawn at random. The table gives S(Q, E) in thousandths of fm² per meV and atom, averaged over ranges of Q in 1/Å. Empty rows are skipped. Below the optical modes the scattering comes from few of the vectors, and is the least sure. Warming fills the low modes, but its thermal factor also weakens every one-phonon line, so the warm spectrum can lie under the cold one at high energies.

| Energy (meV) | 20 K, Q 0 to 2 | 20 K, Q 2 to 4 | 20 K, Q 4 to 6 | 20 K, Q 6 to 8 | 20 K, Q 8 to 10 | 300 K, Q 2 to 10 |
| --- | --- | --- | --- | --- | --- | --- |
| 0.0 to 2.6 | 0.2 | 3.1 | 17.0 | 12.5 | 32.9 | 120.9 |
| 2.6 to 5.2 | 1.6 | 17.7 | 46.9 | 65.9 | 120.0 | 214.3 |
| 5.2 to 7.9 | 3.5 | 30.7 | 85.0 | 154.6 | 230.9 | 301.4 |
| 7.9 to 10.5 | 1.7 | 17.9 | 46.7 | 87.8 | 127.8 | 142.6 |
| 10.5 to 13.1 | 2.2 | 20.9 | 55.6 | 102.8 | 148.9 | 147.6 |
| 13.1 to 15.7 | 1.9 | 18.9 | 48.9 | 95.3 | 132.3 | 122.8 |
| 15.7 to 18.3 | 2.0 | 22.8 | 59.9 | 112.9 | 157.2 | 135.8 |
| 18.3 to 20.9 | 1.7 | 16.9 | 49.7 | 82.7 | 121.7 | 94.5 |
| 20.9 to 23.6 | 1.9 | 20.7 | 55.7 | 101.0 | 141.6 | 100.9 |
| 23.6 to 26.2 | 1.5 | 13.2 | 38.7 | 67.7 | 98.1 | 64.5 |
| 26.2 to 28.8 | 1.9 | 19.1 | 49.7 | 86.4 | 123.0 | 78.0 |
| 28.8 to 31.4 | 2.2 | 17.3 | 44.6 | 80.8 | 121.0 | 69.8 |
| 31.4 to 34.0 | 1.6 | 17.0 | 41.8 | 76.3 | 113.9 | 64.2 |
| 34.0 to 36.7 | 1.0 | 12.4 | 29.5 | 53.5 | 83.6 | 45.2 |
| 36.7 to 39.3 | 0.9 | 8.4 | 20.0 | 37.2 | 49.8 | 28.1 |
| 39.3 to 41.9 | 2.3 | 12.7 | 30.1 | 55.6 | 84.3 | 43.2 |
| 41.9 to 44.5 | 1.6 | 10.1 | 28.2 | 51.5 | 71.2 | 36.9 |
| 44.5 to 47.1 | 1.5 | 9.8 | 22.3 | 41.5 | 61.2 | 30.5 |
| 47.1 to 49.7 | 1.9 | 9.5 | 22.3 | 43.5 | 60.6 | 29.3 |
| 49.7 to 52.4 | 2.1 | 7.9 | 19.3 | 36.3 | 52.0 | 25.1 |
| 52.4 to 55.0 | 1.0 | 4.7 | 13.7 | 24.0 | 36.0 | 17.3 |
| 55.0 to 57.6 | 0.8 | 4.5 | 10.9 | 19.6 | 30.2 | 14.5 |
| 57.6 to 60.2 | 0.3 | 1.9 | 4.7 | 7.3 | 12.1 | 5.9 |
| 60.2 to 62.8 | 0.2 | 1.2 | 3.5 | 6.1 | 9.5 | 4.5 |
| 62.8 to 65.5 | 0.2 | 1.2 | 2.4 | 4.6 | 7.0 | 3.3 |
| 65.5 to 68.1 | 0.1 | 0.9 | 2.0 | 3.5 | 6.9 | 2.8 |
| 68.1 to 70.7 | 0.2 | 1.3 | 3.6 | 6.2 | 8.5 | 4.2 |
| 70.7 to 73.3 | 0.2 | 1.6 | 5.1 | 7.5 | 12.6 | 5.6 |
| 73.3 to 75.9 | 0.4 | 2.4 | 6.7 | 11.0 | 16.2 | 7.8 |
| 75.9 to 78.5 | 0.5 | 2.2 | 6.6 | 11.4 | 20.4 | 8.6 |
| 78.5 to 81.2 | 0.3 | 2.0 | 6.3 | 11.4 | 17.7 | 7.8 |
| 81.2 to 83.8 | 0.4 | 2.9 | 8.3 | 14.6 | 21.8 | 9.4 |
| 83.8 to 86.4 | 0.1 | 0.8 | 1.7 | 3.8 | 4.8 | 2.2 |
| 86.4 to 89.0 | 0.5 | 3.3 | 9.3 | 14.8 | 25.1 | 10.9 |
| 89.0 to 91.6 | 0.1 | 0.5 | 1.2 | 2.0 | 3.2 | 1.4 |
| 91.6 to 94.3 | 0.2 | 1.8 | 5.0 | 8.4 | 13.2 | 5.5 |
| 94.3 to 96.9 | 0.1 | 0.8 | 1.7 | 3.1 | 5.2 | 2.1 |
| 96.9 to 99.5 | 0.1 | 0.4 | 0.8 | 1.3 | 2.3 | 0.9 |
| 99.5 to 102.1 | 0.1 | 0.7 | 1.1 | 2.4 | 3.6 | 1.6 |
| 102.1 to 104.7 | 0.2 | 0.9 | 1.6 | 4.0 | 5.3 | 2.4 |
| 104.7 to 107.3 | 0.5 | 1.9 | 4.1 | 7.9 | 13.4 | 5.4 |
| 107.3 to 110.0 | 0.6 | 1.8 | 5.2 | 9.0 | 12.9 | 5.8 |
| 110.0 to 112.6 | 0.4 | 1.4 | 3.4 | 6.0 | 9.0 | 4.0 |
| 112.6 to 115.2 | 0.3 | 1.0 | 2.2 | 4.0 | 6.8 | 2.8 |
| 115.2 to 117.8 | 0.2 | 0.9 | 2.6 | 4.1 | 6.3 | 2.8 |
| 117.8 to 120.4 | 0.0 | 0.1 | 0.1 | 0.4 | 0.3 | 0.2 |

These are the peaks of the mean spectrum at 20 K. A peak is a bin, 1.31 meV wide, that stands over three combined standard errors above the dip between it and any higher one. The search starts after the first bin that lies wholly above 0.1 THz, and at most the ten highest are listed.

| Energy (meV) | THz | S (fm² per meV and atom) | Standard error of S over ten batches of directions |
| --- | --- | --- | --- |
| 5.9 | 1.42 | 0.2177 | ±0.0027 |
| 9.8 | 2.37 | 0.1075 | ±0.0025 |
| 16.4 | 3.96 | 0.0897 | ±0.0023 |
| 21.6 | 5.22 | 0.0860 | ±0.0018 |
| 28.1 | 6.81 | 0.0847 | ±0.0022 |
| 39.9 | 9.65 | 0.0526 | ±0.0019 |
| 42.5 | 10.29 | 0.0456 | ±0.0013 |
| 54.3 | 13.14 | 0.0213 | ±0.0007 |
| 83.1 | 20.10 | 0.0135 | ±0.0006 |
| 87.1 | 21.05 | 0.0151 | ±0.0003 |

### Ordering F1-20

The phonons are the learned potential's, from a supercell of 2265 atoms. In each of 40 shells of Q, 0.25 1/Å thick, 100 vectors were drawn at random. The table gives S(Q, E) in thousandths of fm² per meV and atom, averaged over ranges of Q in 1/Å. Empty rows are skipped. Below the optical modes the scattering comes from few of the vectors, and is the least sure. Warming fills the low modes, but its thermal factor also weakens every one-phonon line, so the warm spectrum can lie under the cold one at high energies.

| Energy (meV) | 20 K, Q 0 to 2 | 20 K, Q 2 to 4 | 20 K, Q 4 to 6 | 20 K, Q 6 to 8 | 20 K, Q 8 to 10 | 300 K, Q 2 to 10 |
| --- | --- | --- | --- | --- | --- | --- |
| 0.0 to 2.6 | 0.3 | 2.8 | 8.3 | 22.2 | 32.7 | 132.6 |
| 2.6 to 5.2 | 1.3 | 16.5 | 46.6 | 62.5 | 109.9 | 206.2 |
| 5.2 to 7.8 | 3.6 | 30.8 | 84.3 | 150.5 | 230.0 | 299.3 |
| 7.8 to 10.4 | 1.6 | 16.7 | 43.0 | 82.9 | 120.6 | 139.2 |
| 10.4 to 13.0 | 2.2 | 21.5 | 57.4 | 108.4 | 155.7 | 159.5 |
| 13.0 to 15.6 | 1.9 | 18.7 | 46.5 | 88.1 | 127.3 | 119.5 |
| 15.6 to 18.2 | 2.2 | 22.3 | 59.5 | 110.8 | 153.8 | 135.5 |
| 18.2 to 20.8 | 1.7 | 18.4 | 51.4 | 89.6 | 125.7 | 100.8 |
| 20.8 to 23.4 | 1.8 | 18.6 | 53.8 | 95.3 | 138.6 | 98.7 |
| 23.4 to 26.0 | 1.8 | 18.0 | 49.6 | 89.0 | 130.9 | 85.1 |
| 26.0 to 28.6 | 2.2 | 16.9 | 44.7 | 81.1 | 109.9 | 72.0 |
| 28.6 to 31.2 | 1.4 | 15.4 | 37.1 | 66.3 | 99.8 | 59.9 |
| 31.2 to 33.8 | 1.6 | 16.8 | 45.9 | 81.9 | 124.1 | 70.8 |
| 33.8 to 36.4 | 1.3 | 12.7 | 30.0 | 51.8 | 83.8 | 45.5 |
| 36.4 to 39.0 | 0.7 | 8.0 | 19.0 | 36.4 | 50.0 | 28.6 |
| 39.0 to 41.6 | 1.9 | 12.3 | 26.9 | 49.0 | 71.4 | 38.8 |
| 41.6 to 44.2 | 2.0 | 12.3 | 33.3 | 62.0 | 87.8 | 45.6 |
| 44.2 to 46.8 | 1.5 | 9.4 | 23.6 | 43.0 | 64.9 | 31.9 |
| 46.8 to 49.4 | 1.9 | 8.7 | 20.4 | 39.9 | 55.2 | 27.7 |
| 49.4 to 52.0 | 2.2 | 9.8 | 23.1 | 43.8 | 62.6 | 30.7 |
| 52.0 to 54.6 | 1.1 | 5.3 | 14.3 | 25.4 | 36.4 | 18.2 |
| 54.6 to 57.2 | 0.9 | 4.8 | 12.1 | 21.5 | 34.1 | 16.3 |
| 57.2 to 59.8 | 0.3 | 1.8 | 4.8 | 7.2 | 11.9 | 5.9 |
| 59.8 to 62.4 | 0.2 | 1.1 | 3.3 | 5.4 | 8.4 | 4.1 |
| 62.4 to 65.0 | 0.2 | 1.1 | 2.2 | 4.8 | 7.2 | 3.4 |
| 65.0 to 67.6 | 0.2 | 1.4 | 2.6 | 4.9 | 9.2 | 4.0 |
| 67.6 to 70.2 | 0.3 | 1.7 | 5.0 | 8.4 | 12.7 | 6.1 |
| 70.2 to 72.8 | 0.1 | 1.7 | 5.6 | 8.1 | 12.5 | 6.1 |
| 72.8 to 75.4 | 0.2 | 0.9 | 2.9 | 4.6 | 7.1 | 3.4 |
| 75.4 to 78.0 | 0.3 | 1.7 | 4.7 | 7.9 | 13.7 | 6.1 |
| 78.0 to 80.6 | 0.3 | 2.1 | 7.1 | 11.8 | 19.1 | 8.5 |
| 80.6 to 83.2 | 0.2 | 1.0 | 2.9 | 5.0 | 9.1 | 3.8 |
| 83.2 to 85.8 | 0.3 | 2.1 | 4.5 | 8.7 | 12.5 | 5.5 |
| 85.8 to 88.4 | 0.5 | 3.6 | 9.8 | 17.3 | 27.6 | 11.6 |
| 88.4 to 91.0 | 0.3 | 2.8 | 8.6 | 14.9 | 21.5 | 9.7 |
| 91.0 to 93.6 | 0.1 | 1.5 | 3.4 | 6.0 | 9.9 | 4.3 |
| 93.6 to 96.2 | 0.0 | 0.4 | 0.7 | 1.1 | 1.6 | 0.7 |
| 96.2 to 98.8 | 0.1 | 0.5 | 1.0 | 1.5 | 3.1 | 1.2 |
| 98.8 to 101.4 | 0.1 | 0.6 | 0.8 | 2.1 | 3.1 | 1.4 |
| 101.4 to 104.0 | 0.2 | 0.6 | 1.5 | 3.3 | 5.2 | 2.1 |
| 104.0 to 106.6 | 0.2 | 0.7 | 1.9 | 3.0 | 4.5 | 2.1 |
| 106.6 to 109.2 | 0.6 | 2.5 | 5.4 | 11.4 | 17.4 | 7.5 |
| 109.2 to 111.8 | 0.5 | 1.9 | 5.2 | 8.8 | 12.9 | 5.9 |
| 111.8 to 114.4 | 0.3 | 1.1 | 2.7 | 4.5 | 7.4 | 3.1 |
| 114.4 to 117.0 | 0.2 | 0.9 | 2.5 | 4.1 | 6.1 | 2.8 |
| 117.0 to 119.6 | 0.0 | 0.1 | 0.2 | 0.5 | 0.8 | 0.3 |

These are the peaks of the mean spectrum at 20 K. A peak is a bin, 1.30 meV wide, that stands over three combined standard errors above the dip between it and any higher one. The search starts after the first bin that lies wholly above 0.1 THz, and at most the ten highest are listed.

| Energy (meV) | THz | S (fm² per meV and atom) | Standard error of S over ten batches of directions |
| --- | --- | --- | --- |
| 5.8 | 1.41 | 0.1805 | ±0.0019 |
| 9.7 | 2.36 | 0.1054 | ±0.0030 |
| 14.9 | 3.61 | 0.0910 | ±0.0030 |
| 31.8 | 7.70 | 0.0740 | ±0.0031 |
| 42.2 | 10.22 | 0.0519 | ±0.0018 |
| 47.4 | 11.47 | 0.0393 | ±0.0007 |
| 50.0 | 12.10 | 0.0382 | ±0.0008 |
| 56.5 | 13.67 | 0.0193 | ±0.0009 |
| 86.4 | 20.90 | 0.0164 | ±0.0003 |
| 108.5 | 26.25 | 0.0128 | ±0.0006 |

### Limits

As a test, six supercells were drawn from the harmonic phonons' own distribution of displacements, with zero-point motion. This is the rms force that the harmonic constants miss in them, as a share of the whole, at the first of 100, 300 and 600 K where it passes 40%. The test's supercell is smaller than the phonons', and has harmonic constants of its own. A large share need not shift an element's mean frequency much.

| T (K) | All atoms of ordering F1-7 | O | K | Rb | Nb | Tl |
| --- | --- | --- | --- | --- | --- | --- |
| 300 | 23% | 21% | 23% | 30% | 24% | 40% |

| T (K) | All atoms of ordering F1-2 | O | K | Rb | Nb | Tl |
| --- | --- | --- | --- | --- | --- | --- |
| 600 | 30% | 30% | 30% | 40% | 28% | 59% |

| T (K) | All atoms of ordering F1-1 | O | K | Rb | Nb | Tl |
| --- | --- | --- | --- | --- | --- | --- |
| 300 | 24% | 23% | 23% | 29% | 25% | 41% |

| T (K) | All atoms of ordering F1-20 | O | K | Rb | Nb | Tl |
| --- | --- | --- | --- | --- | --- | --- |
| 300 | 22% | 21% | 23% | 28% | 22% | 40% |

The bars cover the sampling alone. Incoherent scattering, absorption, scattering by several phonons and the modes' widths are left out, as is which Q and E an instrument can reach. With the force constants interpolated between the supercell's own wave vectors, ordering F1-7 has imaginary modes down to 0.36i THz, which are left out of any sum that meets them. At q = (0, 0, 1/4) in the conventional cell's reciprocal axes, interpolation gives 0.36i THz, and a supercell that holds that wave vector gives 0.28 THz. So that mode is an artefact of the interpolation. False softness tends to overstate the atoms' thermal motion, and makes other values that hang on the lowest modes less sure. With the force constants interpolated between the supercell's own wave vectors, ordering F1-2 has imaginary modes down to 0.35i THz, which are left out of any sum that meets them. At q = (0, 0, 1/4) in the conventional cell's reciprocal axes, interpolation gives 0.35i THz, and a supercell that holds that wave vector gives 0.28 THz. So that mode is an artefact of the interpolation. False softness tends to overstate the atoms' thermal motion, and makes other values that hang on the lowest modes less sure. With the force constants interpolated between the supercell's own wave vectors, ordering F1-1 has imaginary modes down to 0.80i THz, which are left out of any sum that meets them. At q = (0, 0, 1/2) in the conventional cell's reciprocal axes, interpolation gives 0.80i THz, and a supercell that holds that wave vector gives 0.43 THz. So that mode is an artefact of the interpolation. False softness tends to overstate the atoms' thermal motion, and makes other values that hang on the lowest modes less sure. With the force constants interpolated between the supercell's own wave vectors, ordering F1-20 has imaginary modes down to 0.66i THz, which are left out of any sum that meets them. At q = (0, 0, 1/3) in the conventional cell's reciprocal axes, interpolation gives 0.66i THz, and a supercell that holds that wave vector gives 0.35 THz. So that mode is an artefact of the interpolation. False softness tends to overstate the atoms' thermal motion, and makes other values that hang on the lowest modes less sure. For Tl in ordering F1-7 40% of the rms force isn't harmonic at 300 K, so that element's motion is rough from there. For Tl in ordering F1-2 59% of the rms force isn't harmonic at 600 K, so that element's motion is rough from there. For Tl in ordering F1-1 41% of the rms force isn't harmonic at 300 K, so that element's motion is rough from there. For Tl in ordering F1-20 40% of the rms force isn't harmonic at 300 K, so that element's motion is rough from there. No separate long-range electric term is added to the phonons, so the splitting of longitudinal from transverse optical modes is missing at Γ and rough near it.

## Local structure and the atoms' vibrations of polymorph F1

The phonons here are calculated in the learned interatomic potential that was used for the structure search.

Total scattering and X-ray absorption fine structure see distances between atoms, blurred by vibration. Neighbours tend to move together, so the blur is less than their separate motions would give. For two atoms joined by the unit vector d, the mean square relative displacement is σ² = d·U₁·d + d·U₂·d − 2⟨(d·u₁)(d·u₂)⟩, where U is an atom's own mean square displacement and the last term is summed over all the phonons with their phases.

Polymorph F1 is an ensemble of orderings. This covers ordering F1-7 (P1, 60 atoms), ordering F1-2 (P1, 60 atoms), ordering F1-1 (Pm, 15 atoms) and ordering F1-20 (Pm, 15 atoms), which stand for 51%, 36%, 8% and 5% of its weight at 300 K, each for itself and for any uncalculated orderings that are assigned to it.

### Ordering F1-7

The phonons are the learned potential's, from a supercell of 2760 atoms and a mesh of 8×8×4 wave vectors. Distances are those of its static structure, with no thermal expansion.

#### Near contacts

Each row is a set of contacts that symmetry makes equal, in the first shell of its two elements. Two elements are listed if their shortest distance is within 1.25 times the larger of their nearest-neighbour distances. A shell ends at the widest gap in their distances that begins within 1.35 times the shortest. σ² is in Å². The last column is the share of the two atoms' separate motion at 300 K that their moving together removes.

| Pair | Length (Å) | In the primitive cell | σ² at 20 K | σ² at 100 K | σ² at 200 K | σ² at 300 K | σ² at 450 K | σ² at 600 K | Correlation |
| --- | --- | --- | --- | --- | --- | --- | --- | --- | --- |
| K–O | 2.682 | 1 | 0.0058 | 0.0064 | 0.0089 | 0.0120 | 0.0171 | 0.0223 | 36% |
| K–O | 2.684 | 1 | 0.0058 | 0.0064 | 0.0089 | 0.0120 | 0.0171 | 0.0224 | 36% |
| K–O | 2.685 | 1 | 0.0058 | 0.0065 | 0.0090 | 0.0121 | 0.0172 | 0.0225 | 36% |
| K–O | 2.692 | 1 | 0.0058 | 0.0066 | 0.0091 | 0.0123 | 0.0176 | 0.0230 | 35% |
| K–O | 2.751 | 1 | 0.0060 | 0.0067 | 0.0094 | 0.0128 | 0.0182 | 0.0239 | 29% |
| K–O | 2.753 | 1 | 0.0060 | 0.0068 | 0.0094 | 0.0128 | 0.0183 | 0.0239 | 29% |
| K–O | 2.753 | 1 | 0.0060 | 0.0068 | 0.0094 | 0.0128 | 0.0183 | 0.0239 | 28% |
| K–O | 2.754 | 1 | 0.0060 | 0.0068 | 0.0094 | 0.0128 | 0.0183 | 0.0239 | 29% |
| K–O | 2.754 | 1 | 0.0061 | 0.0068 | 0.0095 | 0.0129 | 0.0184 | 0.0241 | 29% |
| K–O | 2.755 | 1 | 0.0060 | 0.0068 | 0.0095 | 0.0129 | 0.0184 | 0.0241 | 29% |
| K–O | 2.757 | 1 | 0.0061 | 0.0068 | 0.0095 | 0.0129 | 0.0185 | 0.0242 | 28% |
| K–O | 2.758 | 1 | 0.0061 | 0.0068 | 0.0095 | 0.0130 | 0.0185 | 0.0242 | 28% |
| K–O | 2.764 | 1 | 0.0062 | 0.0070 | 0.0099 | 0.0135 | 0.0193 | 0.0253 | 32% |
| K–O | 2.767 | 1 | 0.0062 | 0.0070 | 0.0100 | 0.0136 | 0.0195 | 0.0255 | 30% |
| K–O | 2.768 | 1 | 0.0064 | 0.0073 | 0.0104 | 0.0142 | 0.0204 | 0.0267 | 32% |
| K–O | 2.769 | 1 | 0.0063 | 0.0073 | 0.0104 | 0.0142 | 0.0204 | 0.0267 | 31% |
| K–O | 2.772 | 1 | 0.0064 | 0.0073 | 0.0105 | 0.0144 | 0.0206 | 0.0270 | 29% |
| K–O | 2.772 | 1 | 0.0064 | 0.0073 | 0.0104 | 0.0143 | 0.0204 | 0.0268 | 29% |
| K–O | 2.776 | 1 | 0.0064 | 0.0073 | 0.0105 | 0.0144 | 0.0206 | 0.0270 | 32% |
| K–O | 2.777 | 1 | 0.0064 | 0.0073 | 0.0104 | 0.0143 | 0.0205 | 0.0269 | 30% |
| K–O | 2.813 | 1 | 0.0063 | 0.0071 | 0.0101 | 0.0138 | 0.0197 | 0.0258 | 27% |
| K–O | 2.813 | 1 | 0.0063 | 0.0071 | 0.0101 | 0.0137 | 0.0197 | 0.0258 | 30% |
| K–O | 2.815 | 1 | 0.0063 | 0.0072 | 0.0101 | 0.0138 | 0.0198 | 0.0259 | 27% |
| K–O | 2.817 | 1 | 0.0063 | 0.0072 | 0.0102 | 0.0139 | 0.0199 | 0.0260 | 29% |
| K–O | 2.817 | 1 | 0.0063 | 0.0072 | 0.0102 | 0.0139 | 0.0199 | 0.0260 | 29% |
| K–O | 2.817 | 1 | 0.0063 | 0.0072 | 0.0102 | 0.0139 | 0.0199 | 0.0260 | 27% |
| K–O | 2.822 | 1 | 0.0064 | 0.0072 | 0.0103 | 0.0141 | 0.0201 | 0.0264 | 26% |
| K–O | 2.824 | 1 | 0.0064 | 0.0073 | 0.0103 | 0.0141 | 0.0202 | 0.0265 | 29% |
| K–O | 2.848 | 1 | 0.0068 | 0.0080 | 0.0118 | 0.0163 | 0.0235 | 0.0308 | 25% |
| K–O | 2.855 | 1 | 0.0071 | 0.0085 | 0.0127 | 0.0177 | 0.0255 | 0.0336 | 22% |
| K–O | 2.860 | 1 | 0.0071 | 0.0085 | 0.0127 | 0.0176 | 0.0255 | 0.0335 | 23% |
| K–O | 2.862 | 1 | 0.0071 | 0.0085 | 0.0127 | 0.0177 | 0.0256 | 0.0337 | 23% |
| K–O | 2.894 | 1 | 0.0064 | 0.0073 | 0.0105 | 0.0144 | 0.0206 | 0.0270 | 21% |
| K–O | 2.900 | 1 | 0.0064 | 0.0074 | 0.0106 | 0.0145 | 0.0208 | 0.0272 | 18% |
| K–O | 2.900 | 1 | 0.0064 | 0.0074 | 0.0106 | 0.0145 | 0.0209 | 0.0274 | 18% |
| K–O | 2.901 | 1 | 0.0064 | 0.0074 | 0.0106 | 0.0145 | 0.0208 | 0.0273 | 20% |
| K–O | 2.902 | 1 | 0.0064 | 0.0073 | 0.0105 | 0.0145 | 0.0207 | 0.0272 | 18% |
| K–O | 2.905 | 1 | 0.0064 | 0.0074 | 0.0106 | 0.0146 | 0.0209 | 0.0274 | 18% |
| K–O | 2.908 | 1 | 0.0064 | 0.0074 | 0.0106 | 0.0146 | 0.0209 | 0.0274 | 20% |
| K–O | 2.911 | 1 | 0.0064 | 0.0074 | 0.0107 | 0.0147 | 0.0211 | 0.0277 | 19% |
| K–O | 2.983 | 1 | 0.0064 | 0.0075 | 0.0109 | 0.0151 | 0.0217 | 0.0284 | 18% |
| K–O | 2.988 | 1 | 0.0064 | 0.0075 | 0.0110 | 0.0151 | 0.0217 | 0.0285 | 18% |
| K–O | 2.990 | 1 | 0.0064 | 0.0076 | 0.0111 | 0.0152 | 0.0219 | 0.0288 | 18% |
| K–O | 2.995 | 1 | 0.0064 | 0.0076 | 0.0111 | 0.0153 | 0.0220 | 0.0289 | 17% |
| K–O | 3.222 | 1 | 0.0059 | 0.0069 | 0.0100 | 0.0136 | 0.0195 | 0.0256 | 16% |
| K–O | 3.223 | 1 | 0.0059 | 0.0069 | 0.0100 | 0.0136 | 0.0195 | 0.0256 | 16% |
| K–O | 3.224 | 1 | 0.0059 | 0.0069 | 0.0099 | 0.0136 | 0.0195 | 0.0255 | 16% |
| K–O | 3.232 | 1 | 0.0060 | 0.0069 | 0.0100 | 0.0136 | 0.0195 | 0.0256 | 16% |
| Rb–O | 2.777 | 1 | 0.0053 | 0.0063 | 0.0091 | 0.0125 | 0.0180 | 0.0236 | 47% |
| Rb–O | 2.785 | 1 | 0.0056 | 0.0066 | 0.0097 | 0.0135 | 0.0194 | 0.0255 | 49% |
| Rb–O | 2.789 | 1 | 0.0055 | 0.0066 | 0.0096 | 0.0133 | 0.0191 | 0.0251 | 47% |
| Rb–O | 2.790 | 1 | 0.0056 | 0.0067 | 0.0099 | 0.0138 | 0.0199 | 0.0261 | 48% |
| Rb–O | 2.792 | 1 | 0.0054 | 0.0065 | 0.0095 | 0.0132 | 0.0190 | 0.0249 | 45% |
| Rb–O | 2.799 | 1 | 0.0055 | 0.0066 | 0.0098 | 0.0135 | 0.0195 | 0.0256 | 45% |
| Rb–O | 2.805 | 1 | 0.0057 | 0.0069 | 0.0104 | 0.0144 | 0.0208 | 0.0274 | 45% |
| Rb–O | 2.839 | 1 | 0.0057 | 0.0070 | 0.0106 | 0.0148 | 0.0213 | 0.0281 | 40% |
| Rb–O | 2.892 | 1 | 0.0058 | 0.0074 | 0.0113 | 0.0157 | 0.0228 | 0.0300 | 34% |
| Rb–O | 2.900 | 1 | 0.0061 | 0.0076 | 0.0117 | 0.0164 | 0.0237 | 0.0313 | 37% |
| Rb–O | 2.904 | 1 | 0.0062 | 0.0078 | 0.0120 | 0.0168 | 0.0244 | 0.0321 | 36% |
| Rb–O | 2.906 | 1 | 0.0060 | 0.0076 | 0.0117 | 0.0165 | 0.0239 | 0.0315 | 32% |
| Rb–O | 2.913 | 1 | 0.0060 | 0.0076 | 0.0117 | 0.0164 | 0.0238 | 0.0313 | 32% |
| Rb–O | 2.925 | 1 | 0.0045 | 0.0068 | 0.0113 | 0.0160 | 0.0233 | 0.0307 | 22% |
| Rb–O | 2.937 | 1 | 0.0045 | 0.0070 | 0.0115 | 0.0164 | 0.0238 | 0.0314 | 21% |
| Rb–O | 2.939 | 1 | 0.0060 | 0.0077 | 0.0118 | 0.0166 | 0.0241 | 0.0317 | 31% |
| Rb–O | 2.943 | 1 | 0.0045 | 0.0069 | 0.0114 | 0.0163 | 0.0237 | 0.0312 | 20% |
| Rb–O | 2.957 | 1 | 0.0066 | 0.0086 | 0.0135 | 0.0191 | 0.0278 | 0.0367 | 28% |
| Rb–O | 2.966 | 1 | 0.0066 | 0.0085 | 0.0134 | 0.0189 | 0.0275 | 0.0363 | 27% |
| Rb–O | 3.002 | 1 | 0.0046 | 0.0071 | 0.0118 | 0.0168 | 0.0245 | 0.0324 | 15% |
| Rb–O | 3.026 | 1 | 0.0065 | 0.0089 | 0.0142 | 0.0202 | 0.0294 | 0.0389 | 15% |
| Rb–O | 3.029 | 1 | 0.0066 | 0.0090 | 0.0145 | 0.0206 | 0.0301 | 0.0398 | 16% |
| Rb–O | 3.041 | 1 | 0.0067 | 0.0093 | 0.0151 | 0.0215 | 0.0314 | 0.0415 | 14% |
| Rb–O | 3.058 | 1 | 0.0068 | 0.0095 | 0.0155 | 0.0221 | 0.0323 | 0.0427 | 14% |
| Rb–O | 3.063 | 1 | 0.0067 | 0.0095 | 0.0154 | 0.0219 | 0.0321 | 0.0424 | 15% |
| Rb–O | 3.066 | 1 | 0.0068 | 0.0098 | 0.0160 | 0.0228 | 0.0334 | 0.0441 | 11% |
| Rb–O | 3.072 | 1 | 0.0068 | 0.0096 | 0.0157 | 0.0223 | 0.0327 | 0.0432 | 9% |
| Rb–O | 3.075 | 1 | 0.0064 | 0.0090 | 0.0145 | 0.0206 | 0.0301 | 0.0397 | 14% |
| Rb–O | 3.075 | 1 | 0.0064 | 0.0091 | 0.0146 | 0.0208 | 0.0304 | 0.0402 | 12% |
| Rb–O | 3.245 | 1 | 0.0060 | 0.0088 | 0.0142 | 0.0202 | 0.0296 | 0.0390 | 9% |
| Rb–O | 3.254 | 1 | 0.0065 | 0.0097 | 0.0160 | 0.0228 | 0.0334 | 0.0442 | 5% |
| Rb–O | 3.272 | 1 | 0.0061 | 0.0089 | 0.0146 | 0.0207 | 0.0303 | 0.0400 | 7% |
| Rb–O | 3.301 | 1 | 0.0062 | 0.0091 | 0.0149 | 0.0213 | 0.0312 | 0.0412 | 7% |
| Rb–O | 3.474 | 1 | 0.0055 | 0.0078 | 0.0124 | 0.0176 | 0.0256 | 0.0337 | 12% |
| Rb–O | 3.483 | 1 | 0.0055 | 0.0079 | 0.0128 | 0.0181 | 0.0264 | 0.0348 | 12% |
| Rb–O | 3.502 | 1 | 0.0055 | 0.0079 | 0.0128 | 0.0181 | 0.0264 | 0.0349 | 12% |
| Nb–O | 1.795 | 1 | 0.0016 | 0.0016 | 0.0016 | 0.0017 | 0.0019 | 0.0023 | 80% |
| Nb–O | 1.795 | 1 | 0.0016 | 0.0016 | 0.0016 | 0.0017 | 0.0019 | 0.0023 | 81% |
| Nb–O | 1.795 | 1 | 0.0016 | 0.0016 | 0.0016 | 0.0017 | 0.0019 | 0.0023 | 81% |
| Nb–O | 1.795 | 1 | 0.0016 | 0.0016 | 0.0016 | 0.0017 | 0.0019 | 0.0023 | 81% |
| Nb–O | 1.801 | 1 | 0.0016 | 0.0016 | 0.0016 | 0.0017 | 0.0020 | 0.0023 | 82% |
| Nb–O | 1.803 | 1 | 0.0016 | 0.0016 | 0.0016 | 0.0018 | 0.0020 | 0.0024 | 82% |
| Nb–O | 1.808 | 1 | 0.0016 | 0.0016 | 0.0017 | 0.0018 | 0.0020 | 0.0024 | 85% |
| Nb–O | 1.810 | 1 | 0.0016 | 0.0016 | 0.0017 | 0.0018 | 0.0021 | 0.0025 | 81% |
| Nb–O | 1.810 | 1 | 0.0016 | 0.0017 | 0.0017 | 0.0018 | 0.0021 | 0.0024 | 85% |
| Nb–O | 1.812 | 1 | 0.0016 | 0.0016 | 0.0017 | 0.0018 | 0.0021 | 0.0025 | 81% |
| Nb–O | 1.821 | 1 | 0.0017 | 0.0017 | 0.0018 | 0.0019 | 0.0022 | 0.0026 | 84% |
| Nb–O | 1.821 | 1 | 0.0017 | 0.0018 | 0.0018 | 0.0020 | 0.0023 | 0.0027 | 84% |
| Nb–O | 1.823 | 1 | 0.0018 | 0.0018 | 0.0019 | 0.0020 | 0.0024 | 0.0029 | 84% |
| Nb–O | 1.829 | 1 | 0.0017 | 0.0017 | 0.0018 | 0.0019 | 0.0022 | 0.0026 | 83% |
| Nb–O | 1.837 | 1 | 0.0018 | 0.0018 | 0.0019 | 0.0021 | 0.0025 | 0.0030 | 82% |
| Nb–O | 1.839 | 1 | 0.0018 | 0.0019 | 0.0020 | 0.0021 | 0.0026 | 0.0031 | 82% |
| Nb–O | 1.846 | 1 | 0.0018 | 0.0018 | 0.0019 | 0.0020 | 0.0024 | 0.0028 | 80% |
| Nb–O | 1.848 | 1 | 0.0018 | 0.0018 | 0.0019 | 0.0020 | 0.0024 | 0.0029 | 79% |
| Nb–O | 1.849 | 1 | 0.0018 | 0.0018 | 0.0019 | 0.0020 | 0.0024 | 0.0029 | 79% |
| Nb–O | 1.849 | 1 | 0.0018 | 0.0018 | 0.0019 | 0.0020 | 0.0024 | 0.0029 | 79% |
| Nb–O | 1.871 | 1 | 0.0020 | 0.0020 | 0.0022 | 0.0024 | 0.0030 | 0.0036 | 75% |
| Nb–O | 1.871 | 1 | 0.0020 | 0.0020 | 0.0022 | 0.0024 | 0.0030 | 0.0036 | 75% |
| Nb–O | 1.880 | 1 | 0.0020 | 0.0021 | 0.0022 | 0.0025 | 0.0031 | 0.0038 | 74% |
| Nb–O | 1.881 | 1 | 0.0020 | 0.0021 | 0.0022 | 0.0025 | 0.0032 | 0.0039 | 74% |
| Nb–O | 1.972 | 1 | 0.0026 | 0.0029 | 0.0036 | 0.0045 | 0.0061 | 0.0078 | 54% |
| Nb–O | 1.976 | 1 | 0.0026 | 0.0029 | 0.0036 | 0.0045 | 0.0061 | 0.0078 | 54% |
| Nb–O | 1.979 | 1 | 0.0026 | 0.0029 | 0.0037 | 0.0046 | 0.0062 | 0.0080 | 53% |
| Nb–O | 1.981 | 1 | 0.0026 | 0.0029 | 0.0036 | 0.0045 | 0.0061 | 0.0078 | 54% |
| Nb–O | 1.986 | 1 | 0.0027 | 0.0029 | 0.0037 | 0.0046 | 0.0063 | 0.0080 | 54% |
| Nb–O | 1.986 | 1 | 0.0027 | 0.0030 | 0.0037 | 0.0047 | 0.0063 | 0.0081 | 54% |
| Nb–O | 1.988 | 1 | 0.0027 | 0.0030 | 0.0037 | 0.0047 | 0.0063 | 0.0081 | 53% |
| Nb–O | 2.000 | 1 | 0.0027 | 0.0030 | 0.0038 | 0.0049 | 0.0066 | 0.0085 | 52% |
| Nb–O | 2.014 | 1 | 0.0024 | 0.0025 | 0.0028 | 0.0033 | 0.0042 | 0.0053 | 63% |
| Nb–O | 2.014 | 1 | 0.0024 | 0.0025 | 0.0028 | 0.0033 | 0.0042 | 0.0053 | 63% |
| Nb–O | 2.014 | 1 | 0.0024 | 0.0025 | 0.0028 | 0.0033 | 0.0042 | 0.0053 | 62% |
| Nb–O | 2.016 | 1 | 0.0024 | 0.0025 | 0.0028 | 0.0033 | 0.0043 | 0.0053 | 62% |
| Nb–O | 2.017 | 1 | 0.0024 | 0.0025 | 0.0028 | 0.0033 | 0.0043 | 0.0053 | 62% |
| Nb–O | 2.019 | 1 | 0.0024 | 0.0025 | 0.0028 | 0.0033 | 0.0043 | 0.0054 | 63% |
| Nb–O | 2.020 | 1 | 0.0024 | 0.0025 | 0.0028 | 0.0033 | 0.0043 | 0.0054 | 61% |
| Nb–O | 2.020 | 1 | 0.0024 | 0.0025 | 0.0028 | 0.0033 | 0.0043 | 0.0054 | 63% |
| Nb–O | 2.026 | 1 | 0.0024 | 0.0025 | 0.0028 | 0.0033 | 0.0042 | 0.0053 | 64% |
| Nb–O | 2.026 | 1 | 0.0024 | 0.0025 | 0.0028 | 0.0033 | 0.0042 | 0.0053 | 65% |
| Nb–O | 2.027 | 1 | 0.0024 | 0.0025 | 0.0028 | 0.0033 | 0.0042 | 0.0053 | 64% |
| Nb–O | 2.027 | 1 | 0.0024 | 0.0025 | 0.0028 | 0.0033 | 0.0042 | 0.0053 | 64% |
| Nb–O | 2.027 | 1 | 0.0024 | 0.0025 | 0.0028 | 0.0033 | 0.0042 | 0.0053 | 65% |
| Nb–O | 2.030 | 1 | 0.0024 | 0.0025 | 0.0028 | 0.0033 | 0.0042 | 0.0053 | 65% |
| Nb–O | 2.031 | 1 | 0.0024 | 0.0025 | 0.0028 | 0.0033 | 0.0043 | 0.0054 | 64% |
| Nb–O | 2.033 | 1 | 0.0024 | 0.0025 | 0.0028 | 0.0033 | 0.0043 | 0.0054 | 65% |
| Nb–O | 2.173 | 1 | 0.0032 | 0.0034 | 0.0041 | 0.0051 | 0.0069 | 0.0089 | 55% |
| Nb–O | 2.177 | 1 | 0.0033 | 0.0035 | 0.0042 | 0.0053 | 0.0072 | 0.0092 | 54% |
| Nb–O | 2.177 | 1 | 0.0033 | 0.0035 | 0.0042 | 0.0053 | 0.0071 | 0.0091 | 55% |
| Nb–O | 2.181 | 1 | 0.0033 | 0.0035 | 0.0042 | 0.0052 | 0.0071 | 0.0091 | 55% |
| Nb–O | 2.185 | 1 | 0.0029 | 0.0033 | 0.0043 | 0.0055 | 0.0076 | 0.0098 | 42% |
| Nb–O | 2.186 | 1 | 0.0029 | 0.0033 | 0.0043 | 0.0055 | 0.0076 | 0.0097 | 42% |
| Nb–O | 2.193 | 1 | 0.0029 | 0.0033 | 0.0043 | 0.0055 | 0.0076 | 0.0097 | 41% |
| Nb–O | 2.198 | 1 | 0.0029 | 0.0033 | 0.0043 | 0.0056 | 0.0077 | 0.0099 | 41% |
| Nb–O | 2.225 | 1 | 0.0035 | 0.0037 | 0.0046 | 0.0058 | 0.0080 | 0.0103 | 52% |
| Nb–O | 2.236 | 1 | 0.0035 | 0.0037 | 0.0046 | 0.0058 | 0.0080 | 0.0103 | 52% |
| Nb–O | 2.240 | 1 | 0.0036 | 0.0038 | 0.0046 | 0.0059 | 0.0081 | 0.0104 | 52% |
| Nb–O | 2.243 | 1 | 0.0036 | 0.0039 | 0.0048 | 0.0062 | 0.0086 | 0.0111 | 49% |
| Nb–O | 2.243 | 1 | 0.0029 | 0.0034 | 0.0046 | 0.0060 | 0.0084 | 0.0108 | 46% |
| Nb–O | 2.245 | 1 | 0.0030 | 0.0035 | 0.0047 | 0.0062 | 0.0086 | 0.0111 | 44% |
| Nb–O | 2.246 | 1 | 0.0027 | 0.0031 | 0.0041 | 0.0053 | 0.0073 | 0.0094 | 45% |
| Nb–O | 2.249 | 1 | 0.0027 | 0.0031 | 0.0041 | 0.0054 | 0.0074 | 0.0095 | 45% |
| Nb–O | 2.251 | 1 | 0.0030 | 0.0035 | 0.0047 | 0.0062 | 0.0087 | 0.0112 | 43% |
| Nb–O | 2.252 | 1 | 0.0027 | 0.0031 | 0.0041 | 0.0054 | 0.0074 | 0.0095 | 44% |
| Nb–O | 2.256 | 1 | 0.0027 | 0.0031 | 0.0042 | 0.0054 | 0.0075 | 0.0097 | 44% |
| Nb–O | 2.260 | 1 | 0.0027 | 0.0030 | 0.0039 | 0.0051 | 0.0069 | 0.0089 | 42% |
| Nb–O | 2.261 | 1 | 0.0027 | 0.0030 | 0.0039 | 0.0051 | 0.0070 | 0.0089 | 42% |
| Nb–O | 2.262 | 1 | 0.0027 | 0.0030 | 0.0039 | 0.0051 | 0.0070 | 0.0089 | 42% |
| Nb–O | 2.262 | 1 | 0.0027 | 0.0030 | 0.0039 | 0.0051 | 0.0070 | 0.0089 | 42% |
| Nb–O | 2.267 | 1 | 0.0030 | 0.0035 | 0.0048 | 0.0063 | 0.0088 | 0.0114 | 43% |
| Tl–O | 2.676 | 1 | 0.0064 | 0.0096 | 0.0160 | 0.0229 | 0.0336 | 0.0445 | 32% |
| Tl–O | 2.698 | 1 | 0.0062 | 0.0096 | 0.0159 | 0.0229 | 0.0336 | 0.0444 | 28% |
| Tl–O | 2.699 | 1 | 0.0061 | 0.0093 | 0.0154 | 0.0220 | 0.0323 | 0.0427 | 27% |
| Tl–O | 2.711 | 1 | 0.0061 | 0.0095 | 0.0158 | 0.0226 | 0.0332 | 0.0440 | 27% |
| Tl–O | 2.717 | 1 | 0.0066 | 0.0102 | 0.0171 | 0.0246 | 0.0362 | 0.0480 | 25% |
| Tl–O | 2.742 | 1 | 0.0068 | 0.0110 | 0.0186 | 0.0268 | 0.0395 | 0.0523 | 25% |
| Tl–O | 2.757 | 1 | 0.0068 | 0.0109 | 0.0186 | 0.0268 | 0.0394 | 0.0522 | 24% |
| Tl–O | 2.758 | 1 | 0.0064 | 0.0103 | 0.0173 | 0.0249 | 0.0366 | 0.0484 | 20% |
| Tl–O | 2.901 | 1 | 0.0067 | 0.0116 | 0.0201 | 0.0291 | 0.0429 | 0.0569 | 0% |
| Tl–O | 2.906 | 1 | 0.0066 | 0.0113 | 0.0193 | 0.0278 | 0.0410 | 0.0543 | 14% |
| Tl–O | 2.938 | 1 | 0.0069 | 0.0124 | 0.0216 | 0.0314 | 0.0464 | 0.0615 | −1% |
| Tl–O | 2.943 | 1 | 0.0062 | 0.0106 | 0.0180 | 0.0260 | 0.0383 | 0.0508 | 5% |
| Tl–O | 2.949 | 1 | 0.0072 | 0.0124 | 0.0214 | 0.0311 | 0.0459 | 0.0609 | 12% |
| Tl–O | 2.955 | 1 | 0.0071 | 0.0119 | 0.0204 | 0.0296 | 0.0436 | 0.0578 | 11% |
| Tl–O | 2.955 | 1 | 0.0067 | 0.0111 | 0.0190 | 0.0274 | 0.0403 | 0.0534 | 10% |
| Tl–O | 2.967 | 1 | 0.0070 | 0.0129 | 0.0225 | 0.0327 | 0.0484 | 0.0642 | −4% |
| Tl–O | 2.968 | 1 | 0.0063 | 0.0109 | 0.0187 | 0.0270 | 0.0398 | 0.0527 | 7% |
| Tl–O | 2.970 | 1 | 0.0068 | 0.0122 | 0.0211 | 0.0306 | 0.0451 | 0.0598 | 2% |
| Tl–O | 2.975 | 1 | 0.0065 | 0.0108 | 0.0183 | 0.0264 | 0.0389 | 0.0515 | 15% |
| Tl–O | 2.978 | 1 | 0.0063 | 0.0111 | 0.0191 | 0.0276 | 0.0408 | 0.0540 | 5% |
| Tl–O | 2.987 | 1 | 0.0069 | 0.0126 | 0.0221 | 0.0320 | 0.0473 | 0.0628 | 4% |
| Tl–O | 2.989 | 1 | 0.0065 | 0.0118 | 0.0205 | 0.0297 | 0.0438 | 0.0581 | 3% |
| Tl–O | 2.990 | 1 | 0.0062 | 0.0108 | 0.0185 | 0.0267 | 0.0394 | 0.0522 | 4% |
| Tl–O | 3.002 | 1 | 0.0072 | 0.0122 | 0.0210 | 0.0305 | 0.0450 | 0.0596 | 10% |
| Tl–O | 3.002 | 1 | 0.0067 | 0.0113 | 0.0193 | 0.0280 | 0.0412 | 0.0546 | 11% |
| Tl–O | 3.007 | 1 | 0.0073 | 0.0122 | 0.0211 | 0.0306 | 0.0452 | 0.0599 | 10% |
| Tl–O | 3.032 | 1 | 0.0046 | 0.0100 | 0.0179 | 0.0261 | 0.0385 | 0.0510 | 5% |
| Tl–O | 3.034 | 1 | 0.0064 | 0.0115 | 0.0200 | 0.0289 | 0.0427 | 0.0565 | 5% |
| Tl–O | 3.144 | 1 | 0.0044 | 0.0091 | 0.0162 | 0.0235 | 0.0346 | 0.0458 | 3% |
| Tl–O | 3.146 | 1 | 0.0045 | 0.0093 | 0.0167 | 0.0242 | 0.0357 | 0.0473 | 3% |
| Tl–O | 3.160 | 1 | 0.0043 | 0.0088 | 0.0157 | 0.0227 | 0.0335 | 0.0443 | 4% |
| Tl–O | 3.183 | 1 | 0.0060 | 0.0106 | 0.0183 | 0.0264 | 0.0388 | 0.0514 | 5% |
| Tl–O | 3.196 | 1 | 0.0058 | 0.0108 | 0.0187 | 0.0270 | 0.0398 | 0.0527 | 6% |
| Tl–O | 3.212 | 1 | 0.0061 | 0.0109 | 0.0188 | 0.0272 | 0.0401 | 0.0532 | 4% |
| Tl–O | 3.230 | 1 | 0.0061 | 0.0111 | 0.0193 | 0.0279 | 0.0411 | 0.0545 | 5% |
| Tl–O | 3.459 | 1 | 0.0050 | 0.0090 | 0.0154 | 0.0221 | 0.0325 | 0.0429 | 13% |

Where a shell is narrow, a measurement sees its thermal σ² and the static variance of its lengths added together. By kind, and split at any gap of over 0.2 Å, these are:

| Pair | Contacts in the primitive cell | Mean length (Å) | Static variance (Å²) | Thermal σ² at 20 K (Å²) | At 300 K | Range of lengths (Å) | Range of σ² at 300 K |
| --- | --- | --- | --- | --- | --- | --- | --- |
| K–O from 2.68 Å | 44 | 2.820 | 0.0068 | 0.0063 | 0.0141 | 2.682 to 2.995 | 0.0120 to 0.0177 |
| K–O from 3.22 Å | 4 | 3.225 | 0.0000 | 0.0059 | 0.0136 | 3.222 to 3.232 | 0.0136 to 0.0136 |
| Rb–O | 36 | 3.017 | 0.0394 | 0.0059 | 0.0178 | 2.777 to 3.502 | 0.0125 to 0.0228 |
| Nb–O | 72 | 2.022 | 0.0274 | 0.0024 | 0.0038 | 1.795 to 2.267 | 0.0017 to 0.0063 |
| Tl–O from 2.68 Å | 35 | 2.956 | 0.0241 | 0.0063 | 0.0272 | 2.676 to 3.230 | 0.0220 to 0.0327 |
| Tl–O from 3.46 Å | 1 | 3.459 | 0.0000 | 0.0050 | 0.0221 | 3.459 to 3.459 | 0.0221 to 0.0221 |

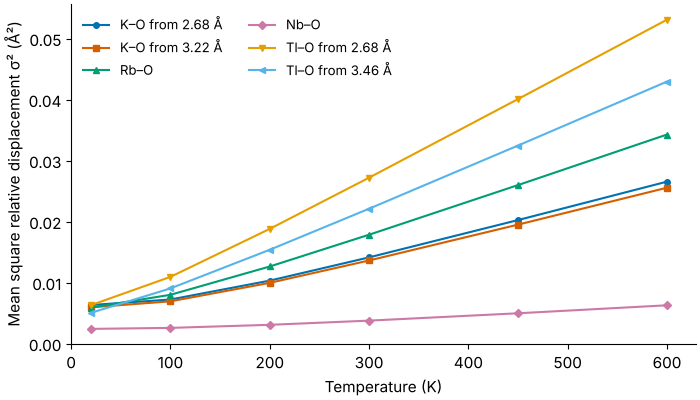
The mean σ² of each kind of near contact in ordering F1-7. A stiff bond has a small value that rises slowly.

#### Pair distribution

Every pair within 13.5 Å adds a Gaussian of variance σ² at its distance. With ρᵢⱼ(r) the pairs of two elements per Å and per atom, each counted from both of its atoms, ρ the atoms per Å³ and w an element's weight, G(r) = Σ wᵢ·wⱼ·ρᵢⱼ(r)/(⟨w⟩²·r) − 4πr·ρ. Here ρ = 1/14.539. For X-rays w is taken as the atomic number, and for neutrons it is the natural element's scattering length in pymatgen's table. At 300 K, in 1/Å²:

| r (Å) | X-rays | neutrons |
| --- | --- | --- |
| 1.20 | −1.04 | −1.04 |
| 1.30 | −1.12 | −1.12 |
| 1.40 | −1.21 | −1.21 |
| 1.50 | −1.30 | −1.30 |
| 1.60 | −1.38 | −1.38 |
| 1.70 | −1.39 | −1.34 |
| 1.80 | 0.54 | 1.78 |
| 1.90 | −0.44 | 0.27 |
| 2.00 | −0.04 | 0.96 |
| 2.10 | −0.85 | −0.28 |
| 2.20 | −0.77 | −0.11 |
| 2.30 | −1.19 | −0.73 |
| 2.40 | −1.90 | −1.83 |
| 2.50 | −1.94 | −1.83 |
| 2.60 | −1.58 | −0.79 |
| 2.70 | −0.86 | 1.66 |
| 2.80 | −0.21 | 4.09 |
| 2.90 | −0.25 | 3.71 |
| 3.00 | −0.82 | 1.34 |
| 3.10 | −1.42 | −0.46 |
| 3.20 | −1.32 | −1.23 |
| 3.30 | 0.76 | −0.97 |
| 3.40 | 1.43 | −1.08 |
| 3.50 | 3.50 | −0.38 |
| 3.60 | 3.33 | −0.48 |
| 3.70 | 1.63 | −1.33 |
| 3.80 | 1.32 | −1.41 |
| 3.90 | 3.67 | 0.30 |
| 4.00 | 4.22 | 1.28 |
| 4.10 | 2.45 | 0.49 |
| 4.20 | −0.32 | −0.40 |
| 4.30 | −0.86 | 0.17 |
| 4.40 | −1.41 | −0.15 |
| 4.50 | −1.66 | −0.37 |
| 4.60 | −1.54 | −0.61 |
| 4.70 | −0.76 | 0.42 |
| 4.80 | −0.36 | 2.21 |
| 4.90 | −0.51 | 2.64 |
| 5.00 | −1.03 | 1.65 |
| 5.10 | −1.60 | 0.32 |
| 5.20 | −2.16 | −0.90 |
| 5.30 | −2.66 | −1.94 |
| 5.40 | −2.81 | −2.62 |
| 5.50 | −2.00 | −2.14 |
| 5.60 | 1.07 | −0.10 |
| 5.70 | 2.61 | 0.91 |
| 5.80 | 0.31 | 0.27 |
| 5.90 | −1.06 | 0.02 |
| 6.00 | −1.78 | −0.78 |
| 6.10 | −1.52 | −0.55 |
| 6.20 | −0.47 | 0.79 |
| 6.30 | 0.36 | 1.60 |
| 6.40 | 1.40 | 1.41 |
| 6.50 | 3.04 | 1.16 |
| 6.60 | 3.99 | 0.47 |
| 6.70 | 4.09 | −0.40 |
| 6.80 | 3.22 | −0.88 |
| 6.90 | 2.41 | −0.72 |
| 7.00 | 1.07 | −0.51 |
| 7.10 | −1.35 | −1.33 |
| 7.20 | −1.98 | −1.49 |
| 7.30 | −1.06 | 0.20 |
| 7.40 | −0.49 | 1.84 |
| 7.50 | −0.34 | 2.03 |
| 7.60 | −0.85 | 0.88 |
| 7.70 | −1.79 | −0.63 |
| 7.80 | −1.95 | −1.29 |
| 7.90 | −1.78 | −1.34 |
| 8.00 | −1.36 | −0.72 |

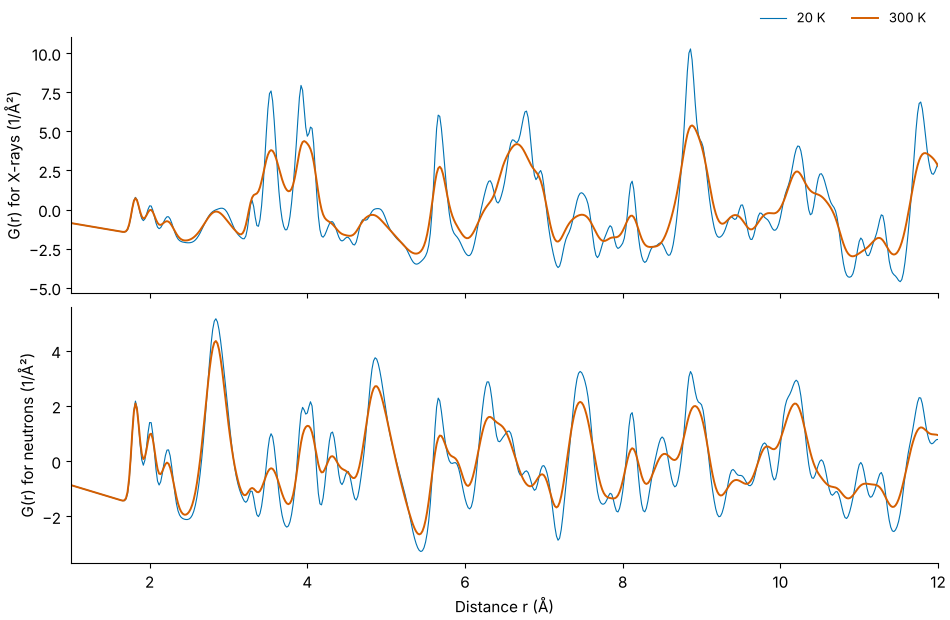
The reduced pair distribution function of ordering F1-7 at 20 and 300 K, weighted for X-rays and for neutrons. The peaks' widths come from harmonic vibration alone, with no instrument's blur.

#### Kinetic energies and isotopes

An atom's kinetic energy K is half of its share of every mode's energy, and its mean force constant is its mass times its mean square angular frequency. K exceeds the classical 3kT/2 by an amount that, when hot, goes as the force constant over the mass, so among one element's sites the stiffest draws the heavy isotopes most. Modes too soft to count elsewhere are given their classical energy here. For a nominal isotope one unit heavier than the element's mean mass m, whether or not it has one, ln β = (K/kT − 3/2)/(m + 1), to first order in the mass. For the first site below at 300 K that is (52.609/25.852 − 1.5)/(16.00 + 1) = 31.47×10⁻³. Between two phases at equilibrium the difference of their 1000 ln β is the vibrational part of the fractionation, per thousand. In the heaviest elements the nucleus's size matters more.

| Element | Atoms | Nearest neighbour (Å) | K at 20 K (meV) | K at 300 K | K at 600 K | Force constant (N/m) | 1000 ln β at 300 K | At 600 K |
| --- | --- | --- | --- | --- | --- | --- | --- | --- |
| O | 1 | 1.881 | 37.999 | 52.609 | 85.172 | 201 | 31.47 | 8.67 |
| O | 1 | 1.979 | 37.590 | 52.226 | 84.930 | 194 | 30.60 | 8.39 |
| O | 1 | 1.839 | 35.308 | 51.541 | 84.601 | 186 | 29.04 | 8.02 |
| O | 1 | 1.801 | 40.262 | 54.952 | 86.721 | 245 | 36.80 | 10.43 |
| O | 1 | 1.808 | 37.754 | 53.203 | 85.623 | 214 | 32.83 | 9.18 |
| O | 1 | 2.027 | 41.289 | 53.875 | 85.769 | 215 | 34.35 | 9.35 |
| O | 1 | 1.795 | 41.182 | 55.362 | 86.957 | 251 | 37.74 | 10.70 |
| O | 1 | 2.014 | 40.810 | 53.648 | 85.664 | 213 | 33.84 | 9.22 |
| O | 1 | 1.846 | 39.867 | 53.868 | 85.935 | 222 | 34.34 | 9.53 |
| O | 1 | 1.880 | 37.974 | 52.595 | 85.163 | 201 | 31.44 | 8.66 |
| O | 1 | 1.976 | 37.442 | 52.109 | 84.858 | 192 | 30.34 | 8.31 |
| O | 1 | 1.837 | 35.274 | 51.573 | 84.626 | 187 | 29.12 | 8.04 |
| O | 1 | 1.810 | 39.633 | 54.528 | 86.457 | 238 | 35.84 | 10.13 |
| O | 1 | 1.821 | 36.927 | 52.595 | 85.239 | 203 | 31.44 | 8.74 |
| O | 1 | 2.027 | 41.246 | 53.862 | 85.762 | 215 | 34.32 | 9.34 |
| O | 1 | 1.795 | 41.150 | 55.359 | 86.958 | 251 | 37.73 | 10.70 |
| O | 1 | 2.020 | 40.928 | 53.687 | 85.679 | 213 | 33.93 | 9.24 |
| O | 1 | 1.849 | 39.842 | 53.839 | 85.916 | 221 | 34.27 | 9.51 |
| O | 1 | 1.871 | 38.625 | 53.026 | 85.422 | 208 | 32.42 | 8.95 |
| O | 1 | 1.972 | 37.820 | 52.318 | 84.982 | 196 | 30.81 | 8.45 |
| O | 1 | 1.823 | 35.723 | 51.895 | 84.828 | 192 | 29.85 | 8.27 |
| O | 1 | 1.812 | 39.415 | 54.379 | 86.366 | 235 | 35.50 | 10.02 |
| O | 1 | 1.829 | 36.731 | 52.438 | 85.140 | 201 | 31.08 | 8.63 |
| O | 1 | 2.026 | 41.533 | 54.063 | 85.880 | 218 | 34.78 | 9.47 |
| O | 1 | 1.795 | 41.127 | 55.331 | 86.938 | 251 | 37.67 | 10.68 |
| O | 1 | 2.014 | 40.838 | 53.690 | 85.692 | 214 | 33.93 | 9.26 |
| O | 1 | 1.848 | 39.882 | 53.866 | 85.932 | 222 | 34.33 | 9.53 |
| O | 1 | 1.871 | 38.589 | 52.996 | 85.404 | 207 | 32.35 | 8.93 |
| O | 1 | 1.981 | 37.518 | 52.164 | 84.893 | 193 | 30.46 | 8.35 |
| O | 1 | 1.821 | 36.109 | 52.210 | 85.024 | 198 | 30.56 | 8.50 |
| O | 1 | 1.803 | 40.207 | 54.902 | 86.689 | 244 | 36.69 | 10.39 |
| O | 1 | 1.810 | 37.737 | 53.161 | 85.591 | 213 | 32.73 | 9.14 |
| O | 1 | 2.026 | 41.298 | 53.903 | 85.787 | 216 | 34.42 | 9.36 |
| O | 1 | 1.795 | 41.117 | 55.338 | 86.945 | 251 | 37.68 | 10.68 |
| O | 1 | 2.016 | 40.812 | 53.628 | 85.648 | 212 | 33.79 | 9.21 |
| O | 1 | 1.849 | 39.735 | 53.789 | 85.889 | 221 | 34.16 | 9.48 |
| K | 1 | 2.685 | 16.036 | 41.087 | 78.726 | 73 | 2.23 | 0.56 |
| K | 1 | 2.692 | 16.010 | 41.077 | 78.721 | 73 | 2.22 | 0.56 |
| K | 1 | 2.684 | 16.046 | 41.090 | 78.727 | 73 | 2.23 | 0.56 |
| K | 1 | 2.682 | 16.001 | 41.076 | 78.720 | 73 | 2.22 | 0.56 |
| Rb | 1 | 2.777 | 8.907 | 39.533 | 77.936 | 52 | 0.34 | 0.09 |
| Rb | 1 | 2.790 | 8.873 | 39.527 | 77.933 | 51 | 0.34 | 0.08 |
| Rb | 1 | 2.785 | 9.095 | 39.572 | 77.956 | 54 | 0.36 | 0.09 |
| Rb | 1 | 2.805 | 8.732 | 39.498 | 77.918 | 49 | 0.32 | 0.08 |
| Nb | 1 | 1.839 | 23.671 | 45.066 | 80.915 | 508 | 2.59 | 0.69 |
| Nb | 1 | 1.808 | 24.636 | 45.763 | 81.347 | 577 | 2.88 | 0.78 |
| Nb | 1 | 1.795 | 25.253 | 45.840 | 81.372 | 580 | 2.91 | 0.79 |
| Nb | 1 | 1.837 | 23.666 | 45.077 | 80.922 | 509 | 2.59 | 0.69 |
| Nb | 1 | 1.803 | 24.747 | 45.796 | 81.362 | 579 | 2.89 | 0.78 |
| Nb | 1 | 1.795 | 25.269 | 45.836 | 81.369 | 580 | 2.91 | 0.79 |
| Nb | 1 | 1.823 | 23.521 | 45.022 | 80.895 | 505 | 2.57 | 0.69 |
| Nb | 1 | 1.801 | 24.682 | 45.759 | 81.341 | 576 | 2.88 | 0.78 |
| Nb | 1 | 1.795 | 25.278 | 45.846 | 81.374 | 580 | 2.91 | 0.79 |
| Nb | 1 | 1.821 | 23.529 | 45.060 | 80.920 | 509 | 2.59 | 0.69 |
| Nb | 1 | 1.810 | 24.657 | 45.767 | 81.349 | 578 | 2.88 | 0.78 |
| Nb | 1 | 1.795 | 25.279 | 45.838 | 81.369 | 580 | 2.91 | 0.79 |
| Tl | 1 | 2.717 | 5.027 | 39.025 | 77.681 | 41 | 0.05 | 0.01 |
| Tl | 1 | 2.676 | 5.145 | 39.040 | 77.689 | 43 | 0.05 | 0.01 |
| Tl | 1 | 2.698 | 4.900 | 39.004 | 77.671 | 37 | 0.04 | 0.01 |
| Tl | 1 | 2.699 | 5.057 | 39.029 | 77.683 | 41 | 0.05 | 0.01 |

### Ordering F1-2

The phonons are the learned potential's, from a supercell of 2760 atoms and a mesh of 8×8×4 wave vectors. Distances are those of its static structure, with no thermal expansion.

#### Near contacts

Each row is a set of contacts that symmetry makes equal, in the first shell of its two elements. Two elements are listed if their shortest distance is within 1.25 times the larger of their nearest-neighbour distances. A shell ends at the widest gap in their distances that begins within 1.35 times the shortest. σ² is in Å². The last column is the share of the two atoms' separate motion at 300 K that their moving together removes.

| Pair | Length (Å) | In the primitive cell | σ² at 20 K | σ² at 100 K | σ² at 200 K | σ² at 300 K | σ² at 450 K | σ² at 600 K | Correlation |
| --- | --- | --- | --- | --- | --- | --- | --- | --- | --- |
| K–O | 2.681 | 1 | 0.0058 | 0.0064 | 0.0089 | 0.0120 | 0.0171 | 0.0223 | 37% |
| K–O | 2.683 | 1 | 0.0058 | 0.0065 | 0.0089 | 0.0120 | 0.0171 | 0.0224 | 37% |
| K–O | 2.684 | 1 | 0.0058 | 0.0065 | 0.0089 | 0.0121 | 0.0171 | 0.0224 | 37% |
| K–O | 2.691 | 1 | 0.0058 | 0.0065 | 0.0091 | 0.0123 | 0.0175 | 0.0229 | 35% |
| K–O | 2.748 | 1 | 0.0060 | 0.0067 | 0.0094 | 0.0127 | 0.0181 | 0.0237 | 29% |
| K–O | 2.750 | 1 | 0.0060 | 0.0067 | 0.0094 | 0.0127 | 0.0182 | 0.0238 | 30% |
| K–O | 2.754 | 1 | 0.0060 | 0.0068 | 0.0095 | 0.0129 | 0.0184 | 0.0241 | 30% |
| K–O | 2.754 | 1 | 0.0061 | 0.0068 | 0.0095 | 0.0129 | 0.0184 | 0.0241 | 29% |
| K–O | 2.756 | 1 | 0.0061 | 0.0068 | 0.0095 | 0.0129 | 0.0184 | 0.0241 | 29% |
| K–O | 2.757 | 1 | 0.0061 | 0.0068 | 0.0095 | 0.0130 | 0.0185 | 0.0242 | 29% |
| K–O | 2.757 | 1 | 0.0061 | 0.0068 | 0.0095 | 0.0130 | 0.0185 | 0.0242 | 29% |
| K–O | 2.758 | 1 | 0.0061 | 0.0068 | 0.0095 | 0.0130 | 0.0185 | 0.0242 | 29% |
| K–O | 2.765 | 1 | 0.0062 | 0.0070 | 0.0099 | 0.0135 | 0.0194 | 0.0254 | 33% |
| K–O | 2.765 | 1 | 0.0062 | 0.0070 | 0.0100 | 0.0136 | 0.0195 | 0.0255 | 30% |
| K–O | 2.765 | 1 | 0.0063 | 0.0072 | 0.0103 | 0.0141 | 0.0203 | 0.0266 | 33% |
| K–O | 2.770 | 1 | 0.0064 | 0.0073 | 0.0104 | 0.0142 | 0.0204 | 0.0267 | 32% |
| K–O | 2.773 | 1 | 0.0064 | 0.0073 | 0.0104 | 0.0143 | 0.0205 | 0.0268 | 29% |
| K–O | 2.774 | 1 | 0.0064 | 0.0073 | 0.0104 | 0.0142 | 0.0204 | 0.0267 | 30% |
| K–O | 2.774 | 1 | 0.0064 | 0.0073 | 0.0104 | 0.0143 | 0.0205 | 0.0269 | 32% |
| K–O | 2.775 | 1 | 0.0064 | 0.0073 | 0.0105 | 0.0144 | 0.0207 | 0.0271 | 29% |
| K–O | 2.812 | 1 | 0.0063 | 0.0071 | 0.0101 | 0.0138 | 0.0197 | 0.0258 | 27% |
| K–O | 2.814 | 1 | 0.0063 | 0.0071 | 0.0101 | 0.0138 | 0.0198 | 0.0259 | 30% |
| K–O | 2.815 | 1 | 0.0063 | 0.0071 | 0.0101 | 0.0138 | 0.0197 | 0.0258 | 30% |
| K–O | 2.815 | 1 | 0.0063 | 0.0071 | 0.0101 | 0.0138 | 0.0198 | 0.0259 | 27% |
| K–O | 2.818 | 1 | 0.0064 | 0.0072 | 0.0102 | 0.0139 | 0.0199 | 0.0261 | 27% |
| K–O | 2.819 | 1 | 0.0064 | 0.0072 | 0.0102 | 0.0139 | 0.0200 | 0.0262 | 30% |
| K–O | 2.822 | 1 | 0.0064 | 0.0072 | 0.0103 | 0.0140 | 0.0201 | 0.0264 | 30% |
| K–O | 2.822 | 1 | 0.0064 | 0.0072 | 0.0103 | 0.0140 | 0.0201 | 0.0264 | 27% |
| K–O | 2.853 | 1 | 0.0069 | 0.0081 | 0.0119 | 0.0165 | 0.0238 | 0.0313 | 24% |
| K–O | 2.855 | 1 | 0.0071 | 0.0085 | 0.0127 | 0.0176 | 0.0255 | 0.0336 | 23% |
| K–O | 2.860 | 1 | 0.0071 | 0.0085 | 0.0127 | 0.0176 | 0.0255 | 0.0336 | 24% |
| K–O | 2.865 | 1 | 0.0071 | 0.0085 | 0.0127 | 0.0177 | 0.0257 | 0.0338 | 23% |
| K–O | 2.896 | 1 | 0.0064 | 0.0073 | 0.0105 | 0.0144 | 0.0207 | 0.0271 | 19% |
| K–O | 2.897 | 1 | 0.0064 | 0.0073 | 0.0105 | 0.0144 | 0.0207 | 0.0271 | 21% |
| K–O | 2.900 | 1 | 0.0064 | 0.0073 | 0.0105 | 0.0144 | 0.0207 | 0.0272 | 20% |
| K–O | 2.900 | 1 | 0.0064 | 0.0074 | 0.0106 | 0.0145 | 0.0208 | 0.0273 | 19% |
| K–O | 2.906 | 1 | 0.0064 | 0.0074 | 0.0106 | 0.0146 | 0.0209 | 0.0274 | 19% |
| K–O | 2.908 | 1 | 0.0064 | 0.0074 | 0.0107 | 0.0147 | 0.0210 | 0.0276 | 20% |
| K–O | 2.909 | 1 | 0.0064 | 0.0074 | 0.0107 | 0.0147 | 0.0211 | 0.0276 | 18% |
| K–O | 2.912 | 1 | 0.0064 | 0.0074 | 0.0107 | 0.0146 | 0.0210 | 0.0276 | 20% |
| K–O | 2.980 | 1 | 0.0064 | 0.0075 | 0.0109 | 0.0150 | 0.0215 | 0.0282 | 18% |
| K–O | 2.990 | 1 | 0.0064 | 0.0076 | 0.0110 | 0.0152 | 0.0219 | 0.0287 | 18% |
| K–O | 2.992 | 1 | 0.0064 | 0.0076 | 0.0111 | 0.0153 | 0.0220 | 0.0288 | 18% |
| K–O | 2.993 | 1 | 0.0065 | 0.0076 | 0.0111 | 0.0153 | 0.0220 | 0.0289 | 18% |
| K–O | 3.224 | 1 | 0.0059 | 0.0069 | 0.0099 | 0.0135 | 0.0193 | 0.0253 | 17% |
| K–O | 3.225 | 1 | 0.0059 | 0.0069 | 0.0099 | 0.0136 | 0.0195 | 0.0255 | 17% |
| K–O | 3.226 | 1 | 0.0060 | 0.0070 | 0.0100 | 0.0137 | 0.0196 | 0.0257 | 16% |
| K–O | 3.232 | 1 | 0.0060 | 0.0070 | 0.0100 | 0.0137 | 0.0196 | 0.0256 | 17% |
| Rb–O | 2.777 | 1 | 0.0055 | 0.0065 | 0.0095 | 0.0131 | 0.0189 | 0.0248 | 48% |
| Rb–O | 2.798 | 1 | 0.0056 | 0.0066 | 0.0098 | 0.0135 | 0.0195 | 0.0256 | 47% |
| Rb–O | 2.798 | 1 | 0.0055 | 0.0066 | 0.0097 | 0.0135 | 0.0194 | 0.0255 | 46% |
| Rb–O | 2.809 | 1 | 0.0056 | 0.0068 | 0.0101 | 0.0140 | 0.0203 | 0.0267 | 44% |
| Rb–O | 2.812 | 1 | 0.0057 | 0.0069 | 0.0103 | 0.0143 | 0.0207 | 0.0272 | 46% |
| Rb–O | 2.813 | 1 | 0.0057 | 0.0069 | 0.0104 | 0.0144 | 0.0209 | 0.0274 | 44% |
| Rb–O | 2.824 | 1 | 0.0057 | 0.0070 | 0.0105 | 0.0147 | 0.0212 | 0.0279 | 43% |
| Rb–O | 2.825 | 1 | 0.0056 | 0.0068 | 0.0101 | 0.0140 | 0.0202 | 0.0265 | 42% |
| Rb–O | 2.893 | 1 | 0.0059 | 0.0074 | 0.0112 | 0.0157 | 0.0227 | 0.0299 | 34% |
| Rb–O | 2.896 | 1 | 0.0061 | 0.0076 | 0.0117 | 0.0164 | 0.0237 | 0.0313 | 37% |
| Rb–O | 2.899 | 1 | 0.0061 | 0.0078 | 0.0120 | 0.0169 | 0.0246 | 0.0324 | 37% |
| Rb–O | 2.911 | 1 | 0.0059 | 0.0075 | 0.0114 | 0.0159 | 0.0230 | 0.0303 | 31% |
| Rb–O | 2.913 | 1 | 0.0060 | 0.0076 | 0.0117 | 0.0163 | 0.0237 | 0.0312 | 32% |
| Rb–O | 2.929 | 1 | 0.0045 | 0.0069 | 0.0114 | 0.0163 | 0.0237 | 0.0312 | 22% |
| Rb–O | 2.933 | 1 | 0.0061 | 0.0079 | 0.0122 | 0.0172 | 0.0249 | 0.0329 | 31% |
| Rb–O | 2.936 | 1 | 0.0045 | 0.0069 | 0.0115 | 0.0163 | 0.0237 | 0.0313 | 21% |
| Rb–O | 2.944 | 1 | 0.0046 | 0.0071 | 0.0117 | 0.0166 | 0.0242 | 0.0320 | 20% |
| Rb–O | 2.966 | 1 | 0.0067 | 0.0088 | 0.0140 | 0.0199 | 0.0290 | 0.0383 | 27% |
| Rb–O | 2.970 | 1 | 0.0066 | 0.0087 | 0.0138 | 0.0196 | 0.0286 | 0.0377 | 28% |
| Rb–O | 3.002 | 1 | 0.0046 | 0.0072 | 0.0120 | 0.0171 | 0.0249 | 0.0329 | 16% |
| Rb–O | 3.041 | 1 | 0.0067 | 0.0093 | 0.0150 | 0.0213 | 0.0312 | 0.0412 | 16% |
| Rb–O | 3.049 | 1 | 0.0067 | 0.0095 | 0.0154 | 0.0219 | 0.0321 | 0.0424 | 13% |
| Rb–O | 3.050 | 1 | 0.0067 | 0.0093 | 0.0149 | 0.0212 | 0.0311 | 0.0410 | 13% |
| Rb–O | 3.054 | 1 | 0.0067 | 0.0094 | 0.0153 | 0.0218 | 0.0319 | 0.0421 | 15% |
| Rb–O | 3.058 | 1 | 0.0068 | 0.0096 | 0.0157 | 0.0224 | 0.0327 | 0.0433 | 12% |
| Rb–O | 3.058 | 1 | 0.0067 | 0.0094 | 0.0153 | 0.0218 | 0.0318 | 0.0421 | 16% |
| Rb–O | 3.081 | 1 | 0.0064 | 0.0091 | 0.0146 | 0.0208 | 0.0304 | 0.0402 | 14% |
| Rb–O | 3.092 | 1 | 0.0065 | 0.0093 | 0.0151 | 0.0215 | 0.0315 | 0.0416 | 11% |
| Rb–O | 3.093 | 1 | 0.0069 | 0.0100 | 0.0163 | 0.0234 | 0.0342 | 0.0453 | 8% |
| Rb–O | 3.255 | 1 | 0.0065 | 0.0096 | 0.0158 | 0.0226 | 0.0331 | 0.0438 | 5% |
| Rb–O | 3.270 | 1 | 0.0061 | 0.0090 | 0.0147 | 0.0209 | 0.0306 | 0.0404 | 8% |
| Rb–O | 3.275 | 1 | 0.0061 | 0.0089 | 0.0145 | 0.0207 | 0.0302 | 0.0400 | 8% |
| Rb–O | 3.302 | 1 | 0.0062 | 0.0092 | 0.0151 | 0.0215 | 0.0314 | 0.0415 | 7% |
| Rb–O | 3.480 | 1 | 0.0055 | 0.0078 | 0.0125 | 0.0177 | 0.0258 | 0.0340 | 12% |
| Rb–O | 3.486 | 1 | 0.0055 | 0.0080 | 0.0128 | 0.0182 | 0.0265 | 0.0350 | 12% |
| Rb–O | 3.504 | 1 | 0.0055 | 0.0078 | 0.0126 | 0.0179 | 0.0260 | 0.0343 | 12% |
| Nb–O | 1.794 | 1 | 0.0016 | 0.0016 | 0.0016 | 0.0017 | 0.0019 | 0.0023 | 81% |
| Nb–O | 1.795 | 1 | 0.0016 | 0.0016 | 0.0016 | 0.0017 | 0.0019 | 0.0023 | 81% |
| Nb–O | 1.795 | 1 | 0.0016 | 0.0016 | 0.0016 | 0.0017 | 0.0019 | 0.0023 | 81% |
| Nb–O | 1.795 | 1 | 0.0016 | 0.0016 | 0.0016 | 0.0017 | 0.0019 | 0.0023 | 81% |
| Nb–O | 1.802 | 1 | 0.0016 | 0.0016 | 0.0016 | 0.0017 | 0.0020 | 0.0023 | 82% |
| Nb–O | 1.804 | 1 | 0.0016 | 0.0016 | 0.0017 | 0.0018 | 0.0020 | 0.0024 | 82% |
| Nb–O | 1.807 | 1 | 0.0016 | 0.0016 | 0.0017 | 0.0018 | 0.0021 | 0.0025 | 82% |
| Nb–O | 1.809 | 1 | 0.0016 | 0.0016 | 0.0017 | 0.0018 | 0.0020 | 0.0024 | 85% |
| Nb–O | 1.810 | 1 | 0.0016 | 0.0016 | 0.0017 | 0.0018 | 0.0021 | 0.0025 | 81% |
| Nb–O | 1.816 | 1 | 0.0016 | 0.0017 | 0.0017 | 0.0018 | 0.0020 | 0.0024 | 84% |
| Nb–O | 1.819 | 1 | 0.0017 | 0.0017 | 0.0018 | 0.0019 | 0.0022 | 0.0026 | 84% |
| Nb–O | 1.823 | 1 | 0.0017 | 0.0018 | 0.0018 | 0.0020 | 0.0023 | 0.0028 | 84% |
| Nb–O | 1.824 | 1 | 0.0017 | 0.0017 | 0.0018 | 0.0019 | 0.0022 | 0.0026 | 84% |
| Nb–O | 1.825 | 1 | 0.0017 | 0.0018 | 0.0018 | 0.0020 | 0.0024 | 0.0028 | 84% |
| Nb–O | 1.836 | 1 | 0.0018 | 0.0018 | 0.0019 | 0.0021 | 0.0025 | 0.0030 | 83% |
| Nb–O | 1.837 | 1 | 0.0018 | 0.0019 | 0.0020 | 0.0022 | 0.0026 | 0.0031 | 83% |
| Nb–O | 1.846 | 1 | 0.0018 | 0.0018 | 0.0019 | 0.0020 | 0.0024 | 0.0028 | 80% |
| Nb–O | 1.846 | 1 | 0.0018 | 0.0018 | 0.0018 | 0.0020 | 0.0024 | 0.0028 | 80% |
| Nb–O | 1.849 | 1 | 0.0018 | 0.0018 | 0.0019 | 0.0020 | 0.0024 | 0.0029 | 79% |
| Nb–O | 1.852 | 1 | 0.0018 | 0.0018 | 0.0019 | 0.0021 | 0.0025 | 0.0029 | 79% |
| Nb–O | 1.869 | 1 | 0.0020 | 0.0020 | 0.0021 | 0.0024 | 0.0029 | 0.0036 | 75% |
| Nb–O | 1.871 | 1 | 0.0020 | 0.0020 | 0.0021 | 0.0024 | 0.0030 | 0.0036 | 75% |
| Nb–O | 1.878 | 1 | 0.0020 | 0.0020 | 0.0022 | 0.0025 | 0.0031 | 0.0038 | 74% |
| Nb–O | 1.879 | 1 | 0.0020 | 0.0020 | 0.0022 | 0.0025 | 0.0031 | 0.0038 | 74% |
| Nb–O | 1.972 | 1 | 0.0026 | 0.0028 | 0.0035 | 0.0043 | 0.0058 | 0.0074 | 56% |
| Nb–O | 1.973 | 1 | 0.0026 | 0.0028 | 0.0035 | 0.0044 | 0.0059 | 0.0076 | 56% |
| Nb–O | 1.980 | 1 | 0.0026 | 0.0029 | 0.0037 | 0.0046 | 0.0063 | 0.0080 | 54% |
| Nb–O | 1.981 | 1 | 0.0026 | 0.0029 | 0.0036 | 0.0045 | 0.0061 | 0.0077 | 56% |
| Nb–O | 1.983 | 1 | 0.0026 | 0.0029 | 0.0036 | 0.0046 | 0.0062 | 0.0079 | 55% |
| Nb–O | 1.991 | 1 | 0.0027 | 0.0030 | 0.0037 | 0.0047 | 0.0064 | 0.0082 | 53% |
| Nb–O | 1.991 | 1 | 0.0027 | 0.0030 | 0.0037 | 0.0047 | 0.0064 | 0.0081 | 54% |
| Nb–O | 1.998 | 1 | 0.0027 | 0.0030 | 0.0037 | 0.0047 | 0.0064 | 0.0081 | 54% |
| Nb–O | 2.011 | 1 | 0.0024 | 0.0024 | 0.0027 | 0.0032 | 0.0042 | 0.0052 | 65% |
| Nb–O | 2.013 | 1 | 0.0024 | 0.0024 | 0.0028 | 0.0033 | 0.0042 | 0.0053 | 63% |
| Nb–O | 2.014 | 1 | 0.0024 | 0.0025 | 0.0028 | 0.0033 | 0.0042 | 0.0053 | 62% |
| Nb–O | 2.017 | 1 | 0.0024 | 0.0025 | 0.0028 | 0.0033 | 0.0043 | 0.0053 | 64% |
| Nb–O | 2.018 | 1 | 0.0024 | 0.0025 | 0.0028 | 0.0033 | 0.0043 | 0.0054 | 62% |
| Nb–O | 2.019 | 1 | 0.0024 | 0.0025 | 0.0028 | 0.0033 | 0.0043 | 0.0054 | 64% |
| Nb–O | 2.020 | 1 | 0.0024 | 0.0025 | 0.0028 | 0.0033 | 0.0043 | 0.0054 | 64% |
| Nb–O | 2.021 | 1 | 0.0024 | 0.0025 | 0.0028 | 0.0033 | 0.0043 | 0.0054 | 62% |
| Nb–O | 2.022 | 1 | 0.0024 | 0.0024 | 0.0027 | 0.0032 | 0.0042 | 0.0052 | 65% |
| Nb–O | 2.027 | 1 | 0.0024 | 0.0024 | 0.0028 | 0.0033 | 0.0042 | 0.0052 | 66% |
| Nb–O | 2.027 | 1 | 0.0024 | 0.0025 | 0.0028 | 0.0033 | 0.0042 | 0.0053 | 65% |
| Nb–O | 2.027 | 1 | 0.0024 | 0.0025 | 0.0028 | 0.0033 | 0.0042 | 0.0053 | 66% |
| Nb–O | 2.028 | 1 | 0.0024 | 0.0025 | 0.0028 | 0.0033 | 0.0042 | 0.0053 | 64% |
| Nb–O | 2.030 | 1 | 0.0024 | 0.0025 | 0.0028 | 0.0033 | 0.0043 | 0.0053 | 66% |
| Nb–O | 2.033 | 1 | 0.0024 | 0.0025 | 0.0028 | 0.0033 | 0.0043 | 0.0054 | 66% |
| Nb–O | 2.035 | 1 | 0.0024 | 0.0025 | 0.0028 | 0.0034 | 0.0043 | 0.0054 | 64% |
| Nb–O | 2.172 | 1 | 0.0032 | 0.0034 | 0.0041 | 0.0051 | 0.0069 | 0.0088 | 56% |
| Nb–O | 2.172 | 1 | 0.0033 | 0.0034 | 0.0042 | 0.0052 | 0.0071 | 0.0091 | 55% |
| Nb–O | 2.181 | 1 | 0.0033 | 0.0035 | 0.0042 | 0.0053 | 0.0072 | 0.0092 | 55% |
| Nb–O | 2.182 | 1 | 0.0033 | 0.0035 | 0.0042 | 0.0053 | 0.0071 | 0.0092 | 54% |
| Nb–O | 2.186 | 1 | 0.0029 | 0.0032 | 0.0042 | 0.0054 | 0.0075 | 0.0096 | 43% |
| Nb–O | 2.188 | 1 | 0.0029 | 0.0033 | 0.0043 | 0.0055 | 0.0076 | 0.0098 | 42% |
| Nb–O | 2.201 | 1 | 0.0029 | 0.0033 | 0.0043 | 0.0055 | 0.0076 | 0.0098 | 41% |
| Nb–O | 2.201 | 1 | 0.0029 | 0.0033 | 0.0043 | 0.0056 | 0.0077 | 0.0099 | 41% |
| Nb–O | 2.223 | 1 | 0.0035 | 0.0037 | 0.0046 | 0.0058 | 0.0079 | 0.0102 | 53% |
| Nb–O | 2.227 | 1 | 0.0029 | 0.0034 | 0.0045 | 0.0059 | 0.0082 | 0.0106 | 47% |
| Nb–O | 2.230 | 1 | 0.0035 | 0.0038 | 0.0047 | 0.0059 | 0.0081 | 0.0105 | 52% |
| Nb–O | 2.237 | 1 | 0.0035 | 0.0037 | 0.0046 | 0.0058 | 0.0080 | 0.0103 | 52% |
| Nb–O | 2.246 | 1 | 0.0027 | 0.0031 | 0.0041 | 0.0053 | 0.0073 | 0.0094 | 45% |
| Nb–O | 2.251 | 1 | 0.0027 | 0.0031 | 0.0041 | 0.0054 | 0.0074 | 0.0095 | 45% |
| Nb–O | 2.253 | 1 | 0.0036 | 0.0039 | 0.0048 | 0.0062 | 0.0085 | 0.0110 | 50% |
| Nb–O | 2.254 | 1 | 0.0030 | 0.0035 | 0.0048 | 0.0063 | 0.0088 | 0.0114 | 43% |
| Nb–O | 2.254 | 1 | 0.0027 | 0.0031 | 0.0041 | 0.0054 | 0.0074 | 0.0096 | 44% |
| Nb–O | 2.260 | 1 | 0.0030 | 0.0035 | 0.0047 | 0.0062 | 0.0086 | 0.0112 | 44% |
| Nb–O | 2.261 | 1 | 0.0027 | 0.0031 | 0.0042 | 0.0055 | 0.0076 | 0.0097 | 44% |
| Nb–O | 2.261 | 1 | 0.0027 | 0.0030 | 0.0039 | 0.0051 | 0.0070 | 0.0089 | 42% |
| Nb–O | 2.262 | 1 | 0.0027 | 0.0030 | 0.0039 | 0.0051 | 0.0070 | 0.0090 | 42% |
| Nb–O | 2.265 | 1 | 0.0027 | 0.0030 | 0.0040 | 0.0051 | 0.0070 | 0.0090 | 42% |
| Nb–O | 2.265 | 1 | 0.0030 | 0.0035 | 0.0048 | 0.0063 | 0.0087 | 0.0113 | 44% |
| Nb–O | 2.265 | 1 | 0.0027 | 0.0030 | 0.0039 | 0.0051 | 0.0070 | 0.0090 | 42% |
| Tl–O | 2.650 | 1 | 0.0059 | 0.0085 | 0.0139 | 0.0197 | 0.0289 | 0.0382 | 32% |
| Tl–O | 2.655 | 1 | 0.0059 | 0.0089 | 0.0146 | 0.0208 | 0.0305 | 0.0404 | 34% |
| Tl–O | 2.686 | 1 | 0.0066 | 0.0101 | 0.0168 | 0.0242 | 0.0356 | 0.0471 | 31% |
| Tl–O | 2.689 | 1 | 0.0064 | 0.0098 | 0.0162 | 0.0233 | 0.0342 | 0.0452 | 29% |
| Tl–O | 2.692 | 1 | 0.0064 | 0.0096 | 0.0160 | 0.0229 | 0.0336 | 0.0445 | 29% |
| Tl–O | 2.713 | 1 | 0.0065 | 0.0099 | 0.0165 | 0.0237 | 0.0349 | 0.0462 | 28% |
| Tl–O | 2.715 | 1 | 0.0063 | 0.0099 | 0.0166 | 0.0238 | 0.0350 | 0.0463 | 27% |
| Tl–O | 2.743 | 1 | 0.0064 | 0.0103 | 0.0173 | 0.0249 | 0.0366 | 0.0484 | 25% |
| Tl–O | 2.904 | 1 | 0.0067 | 0.0117 | 0.0203 | 0.0293 | 0.0433 | 0.0574 | −1% |
| Tl–O | 2.924 | 1 | 0.0068 | 0.0120 | 0.0209 | 0.0303 | 0.0447 | 0.0592 | 0% |
| Tl–O | 2.929 | 1 | 0.0068 | 0.0120 | 0.0208 | 0.0302 | 0.0446 | 0.0591 | −3% |
| Tl–O | 2.944 | 1 | 0.0064 | 0.0106 | 0.0179 | 0.0258 | 0.0380 | 0.0503 | 15% |
| Tl–O | 2.944 | 1 | 0.0067 | 0.0116 | 0.0200 | 0.0290 | 0.0428 | 0.0567 | 4% |
| Tl–O | 2.948 | 1 | 0.0062 | 0.0105 | 0.0179 | 0.0259 | 0.0381 | 0.0504 | 6% |
| Tl–O | 2.964 | 1 | 0.0065 | 0.0107 | 0.0181 | 0.0260 | 0.0383 | 0.0508 | 14% |
| Tl–O | 2.973 | 1 | 0.0063 | 0.0112 | 0.0193 | 0.0280 | 0.0412 | 0.0547 | 4% |
| Tl–O | 2.975 | 1 | 0.0066 | 0.0110 | 0.0188 | 0.0272 | 0.0401 | 0.0531 | 12% |
| Tl–O | 2.981 | 1 | 0.0074 | 0.0130 | 0.0226 | 0.0328 | 0.0485 | 0.0644 | 10% |
| Tl–O | 2.983 | 1 | 0.0062 | 0.0107 | 0.0183 | 0.0265 | 0.0390 | 0.0516 | 5% |
| Tl–O | 2.985 | 1 | 0.0063 | 0.0111 | 0.0192 | 0.0277 | 0.0408 | 0.0541 | 8% |
| Tl–O | 2.986 | 1 | 0.0063 | 0.0111 | 0.0190 | 0.0275 | 0.0405 | 0.0536 | 6% |
| Tl–O | 2.987 | 1 | 0.0070 | 0.0115 | 0.0197 | 0.0285 | 0.0421 | 0.0558 | 12% |
| Tl–O | 2.989 | 1 | 0.0071 | 0.0119 | 0.0205 | 0.0297 | 0.0438 | 0.0581 | 12% |
| Tl–O | 3.006 | 1 | 0.0069 | 0.0128 | 0.0224 | 0.0325 | 0.0481 | 0.0637 | 5% |
| Tl–O | 3.026 | 1 | 0.0063 | 0.0113 | 0.0195 | 0.0282 | 0.0416 | 0.0552 | 7% |
| Tl–O | 3.038 | 1 | 0.0065 | 0.0106 | 0.0179 | 0.0258 | 0.0379 | 0.0502 | 12% |
| Tl–O | 3.047 | 1 | 0.0071 | 0.0122 | 0.0210 | 0.0304 | 0.0448 | 0.0594 | 11% |
| Tl–O | 3.053 | 1 | 0.0046 | 0.0099 | 0.0177 | 0.0258 | 0.0381 | 0.0505 | 6% |
| Tl–O | 3.155 | 1 | 0.0043 | 0.0088 | 0.0157 | 0.0228 | 0.0335 | 0.0444 | 5% |
| Tl–O | 3.158 | 1 | 0.0044 | 0.0090 | 0.0160 | 0.0232 | 0.0342 | 0.0453 | 4% |
| Tl–O | 3.161 | 1 | 0.0044 | 0.0090 | 0.0160 | 0.0231 | 0.0341 | 0.0451 | 5% |
| Tl–O | 3.162 | 1 | 0.0056 | 0.0102 | 0.0174 | 0.0251 | 0.0370 | 0.0490 | 6% |
| Tl–O | 3.214 | 1 | 0.0060 | 0.0108 | 0.0186 | 0.0269 | 0.0396 | 0.0524 | 6% |
| Tl–O | 3.219 | 1 | 0.0061 | 0.0109 | 0.0188 | 0.0272 | 0.0402 | 0.0532 | 5% |
| Tl–O | 3.245 | 1 | 0.0061 | 0.0113 | 0.0196 | 0.0284 | 0.0418 | 0.0555 | 5% |
| Tl–O | 3.484 | 1 | 0.0051 | 0.0094 | 0.0162 | 0.0233 | 0.0342 | 0.0453 | 13% |

Where a shell is narrow, a measurement sees its thermal σ² and the static variance of its lengths added together. By kind, and split at any gap of over 0.2 Å, these are:

| Pair | Contacts in the primitive cell | Mean length (Å) | Static variance (Å²) | Thermal σ² at 20 K (Å²) | At 300 K | Range of lengths (Å) | Range of σ² at 300 K |
| --- | --- | --- | --- | --- | --- | --- | --- |
| K–O from 2.68 Å | 44 | 2.820 | 0.0069 | 0.0063 | 0.0141 | 2.681 to 2.993 | 0.0120 to 0.0177 |
| K–O from 3.22 Å | 4 | 3.227 | 0.0000 | 0.0059 | 0.0136 | 3.224 to 3.232 | 0.0135 to 0.0137 |
| Rb–O | 36 | 3.022 | 0.0393 | 0.0059 | 0.0181 | 2.777 to 3.504 | 0.0131 to 0.0234 |
| Nb–O | 72 | 2.022 | 0.0276 | 0.0024 | 0.0038 | 1.794 to 2.265 | 0.0017 to 0.0063 |
| Tl–O from 2.65 Å | 35 | 2.956 | 0.0282 | 0.0062 | 0.0265 | 2.650 to 3.245 | 0.0197 to 0.0328 |
| Tl–O from 3.48 Å | 1 | 3.484 | 0.0000 | 0.0051 | 0.0233 | 3.484 to 3.484 | 0.0233 to 0.0233 |

#### Pair distribution

Every pair within 13.5 Å adds a Gaussian of variance σ² at its distance. With ρᵢⱼ(r) the pairs of two elements per Å and per atom, each counted from both of its atoms, ρ the atoms per Å³ and w an element's weight, G(r) = Σ wᵢ·wⱼ·ρᵢⱼ(r)/(⟨w⟩²·r) − 4πr·ρ. Here ρ = 1/14.549. For X-rays w is taken as the atomic number, and for neutrons it is the natural element's scattering length in pymatgen's table. At 300 K, in 1/Å²:

| r (Å) | X-rays | neutrons |
| --- | --- | --- |
| 1.20 | −1.04 | −1.04 |
| 1.30 | −1.12 | −1.12 |
| 1.40 | −1.21 | −1.21 |
| 1.50 | −1.30 | −1.30 |
| 1.60 | −1.38 | −1.38 |
| 1.70 | −1.39 | −1.34 |
| 1.80 | 0.55 | 1.80 |
| 1.90 | −0.45 | 0.26 |
| 2.00 | −0.04 | 0.97 |
| 2.10 | −0.86 | −0.29 |
| 2.20 | −0.78 | −0.12 |
| 2.30 | −1.18 | −0.71 |
| 2.40 | −1.88 | −1.80 |
| 2.50 | −1.91 | −1.80 |
| 2.60 | −1.55 | −0.77 |
| 2.70 | −0.87 | 1.63 |
| 2.80 | −0.26 | 4.03 |
| 2.90 | −0.29 | 3.67 |
| 3.00 | −0.84 | 1.33 |
| 3.10 | −1.41 | −0.45 |
| 3.20 | −1.31 | −1.21 |
| 3.30 | 0.76 | −0.96 |
| 3.40 | 1.45 | −1.06 |
| 3.50 | 3.50 | −0.38 |
| 3.60 | 3.32 | −0.47 |
| 3.70 | 1.65 | −1.31 |
| 3.80 | 1.35 | −1.39 |
| 3.90 | 3.64 | 0.30 |
| 4.00 | 4.11 | 1.24 |
| 4.10 | 2.43 | 0.50 |
| 4.20 | −0.26 | −0.36 |
| 4.30 | −0.79 | 0.19 |
| 4.40 | −1.38 | −0.16 |
| 4.50 | −1.65 | −0.40 |
| 4.60 | −1.52 | −0.60 |
| 4.70 | −0.76 | 0.46 |
| 4.80 | −0.35 | 2.24 |
| 4.90 | −0.52 | 2.61 |
| 5.00 | −1.06 | 1.60 |
| 5.10 | −1.63 | 0.28 |
| 5.20 | −2.19 | −0.93 |
| 5.30 | −2.65 | −1.93 |
| 5.40 | −2.78 | −2.59 |
| 5.50 | −1.97 | −2.11 |
| 5.60 | 1.07 | −0.10 |
| 5.70 | 2.62 | 0.94 |
| 5.80 | 0.34 | 0.29 |
| 5.90 | −1.07 | −0.01 |
| 6.00 | −1.78 | −0.77 |
| 6.10 | −1.51 | −0.50 |
| 6.20 | −0.52 | 0.79 |
| 6.30 | 0.31 | 1.54 |
| 6.40 | 1.40 | 1.38 |
| 6.50 | 3.04 | 1.15 |
| 6.60 | 3.95 | 0.48 |
| 6.70 | 4.03 | −0.38 |
| 6.80 | 3.17 | −0.88 |
| 6.90 | 2.42 | −0.73 |
| 7.00 | 1.14 | −0.53 |
| 7.10 | −1.25 | −1.35 |
| 7.20 | −1.91 | −1.49 |
| 7.30 | −1.08 | 0.23 |
| 7.40 | −0.56 | 1.84 |
| 7.50 | −0.41 | 2.01 |
| 7.60 | −0.84 | 0.88 |
| 7.70 | −1.74 | −0.61 |
| 7.80 | −1.92 | −1.28 |
| 7.90 | −1.77 | −1.33 |
| 8.00 | −1.34 | −0.71 |

#### Kinetic energies and isotopes

An atom's kinetic energy K is half of its share of every mode's energy, and its mean force constant is its mass times its mean square angular frequency. K exceeds the classical 3kT/2 by an amount that, when hot, goes as the force constant over the mass, so among one element's sites the stiffest draws the heavy isotopes most. Modes too soft to count elsewhere are given their classical energy here. For a nominal isotope one unit heavier than the element's mean mass m, whether or not it has one, ln β = (K/kT − 3/2)/(m + 1), to first order in the mass. For the first site below at 300 K that is (53.005/25.852 − 1.5)/(16.00 + 1) = 32.37×10⁻³. Between two phases at equilibrium the difference of their 1000 ln β is the vibrational part of the fractionation, per thousand. In the heaviest elements the nucleus's size matters more.

| Element | Atoms | Nearest neighbour (Å) | K at 20 K (meV) | K at 300 K | K at 600 K | Force constant (N/m) | 1000 ln β at 300 K | At 600 K |
| --- | --- | --- | --- | --- | --- | --- | --- | --- |
| O | 1 | 1.871 | 38.580 | 53.005 | 85.411 | 207 | 32.37 | 8.94 |
| O | 1 | 1.973 | 37.885 | 52.378 | 85.019 | 197 | 30.95 | 8.49 |
| O | 1 | 1.825 | 36.102 | 52.121 | 84.961 | 196 | 30.36 | 8.43 |
| O | 1 | 1.804 | 40.072 | 54.823 | 86.642 | 243 | 36.51 | 10.34 |
| O | 1 | 1.816 | 37.742 | 53.104 | 85.549 | 212 | 32.60 | 9.09 |
| O | 1 | 2.027 | 41.328 | 53.910 | 85.791 | 216 | 34.43 | 9.37 |
| O | 1 | 1.795 | 41.162 | 55.348 | 86.947 | 251 | 37.71 | 10.69 |
| O | 1 | 2.011 | 40.778 | 53.664 | 85.679 | 213 | 33.87 | 9.24 |
| O | 1 | 1.849 | 39.848 | 53.831 | 85.908 | 221 | 34.25 | 9.50 |
| O | 1 | 1.869 | 38.610 | 53.023 | 85.422 | 208 | 32.41 | 8.95 |
| O | 1 | 1.983 | 37.458 | 52.115 | 84.861 | 192 | 30.35 | 8.31 |
| O | 1 | 1.823 | 36.023 | 52.137 | 84.979 | 197 | 30.40 | 8.45 |
| O | 1 | 1.810 | 39.572 | 54.494 | 86.437 | 237 | 35.76 | 10.10 |
| O | 1 | 1.824 | 36.788 | 52.483 | 85.168 | 201 | 31.19 | 8.66 |
| O | 1 | 2.022 | 41.270 | 53.895 | 85.785 | 216 | 34.40 | 9.36 |
| O | 1 | 1.795 | 41.106 | 55.326 | 86.937 | 251 | 37.66 | 10.67 |
| O | 1 | 2.020 | 40.950 | 53.697 | 85.684 | 213 | 33.95 | 9.25 |
| O | 1 | 1.846 | 39.829 | 53.854 | 85.928 | 222 | 34.31 | 9.53 |
| O | 1 | 1.878 | 38.149 | 52.715 | 85.236 | 203 | 31.71 | 8.74 |
| O | 1 | 1.980 | 37.539 | 52.182 | 84.901 | 193 | 30.50 | 8.36 |
| O | 1 | 1.837 | 35.028 | 51.371 | 84.501 | 183 | 28.66 | 7.90 |
| O | 1 | 1.807 | 39.636 | 54.541 | 86.467 | 238 | 35.87 | 10.14 |
| O | 1 | 1.819 | 36.779 | 52.579 | 85.239 | 204 | 31.40 | 8.74 |
| O | 1 | 2.027 | 41.511 | 54.047 | 85.870 | 218 | 34.75 | 9.46 |
| O | 1 | 1.795 | 41.148 | 55.345 | 86.947 | 251 | 37.70 | 10.69 |
| O | 1 | 2.017 | 40.889 | 53.689 | 85.685 | 213 | 33.93 | 9.25 |
| O | 1 | 1.846 | 39.895 | 53.895 | 85.953 | 222 | 34.40 | 9.55 |
| O | 1 | 1.879 | 38.010 | 52.625 | 85.182 | 201 | 31.51 | 8.68 |
| O | 1 | 1.972 | 37.547 | 52.187 | 84.906 | 193 | 30.51 | 8.36 |
| O | 1 | 1.836 | 35.399 | 51.623 | 84.653 | 187 | 29.23 | 8.07 |
| O | 1 | 1.802 | 40.220 | 54.922 | 86.703 | 245 | 36.74 | 10.41 |
| O | 1 | 1.809 | 37.874 | 53.253 | 85.649 | 215 | 32.94 | 9.21 |
| O | 1 | 2.027 | 41.305 | 53.892 | 85.778 | 216 | 34.39 | 9.35 |
| O | 1 | 1.794 | 41.159 | 55.371 | 86.966 | 252 | 37.76 | 10.71 |
| O | 1 | 2.014 | 40.825 | 53.646 | 85.661 | 213 | 33.83 | 9.22 |
| O | 1 | 1.852 | 39.749 | 53.781 | 85.881 | 220 | 34.14 | 9.47 |
| K | 1 | 2.683 | 16.048 | 41.090 | 78.727 | 73 | 2.23 | 0.57 |
| K | 1 | 2.681 | 16.003 | 41.077 | 78.721 | 73 | 2.22 | 0.56 |
| K | 1 | 2.684 | 16.031 | 41.085 | 78.725 | 73 | 2.23 | 0.56 |
| K | 1 | 2.691 | 16.010 | 41.078 | 78.721 | 73 | 2.22 | 0.56 |
| Rb | 1 | 2.798 | 8.995 | 39.552 | 77.946 | 53 | 0.35 | 0.09 |
| Rb | 1 | 2.798 | 8.788 | 39.508 | 77.924 | 50 | 0.33 | 0.08 |
| Rb | 1 | 2.809 | 8.747 | 39.502 | 77.921 | 50 | 0.32 | 0.08 |
| Rb | 1 | 2.777 | 8.782 | 39.512 | 77.926 | 50 | 0.33 | 0.08 |
| Nb | 1 | 1.825 | 23.584 | 45.070 | 80.924 | 510 | 2.59 | 0.69 |
| Nb | 1 | 1.807 | 24.627 | 45.753 | 81.342 | 577 | 2.87 | 0.78 |
| Nb | 1 | 1.795 | 25.261 | 45.834 | 81.367 | 579 | 2.91 | 0.79 |
| Nb | 1 | 1.823 | 23.551 | 45.068 | 80.924 | 510 | 2.59 | 0.69 |
| Nb | 1 | 1.802 | 24.734 | 45.787 | 81.356 | 579 | 2.89 | 0.78 |
| Nb | 1 | 1.795 | 25.280 | 45.855 | 81.380 | 581 | 2.92 | 0.79 |
| Nb | 1 | 1.837 | 23.658 | 45.050 | 80.905 | 506 | 2.58 | 0.69 |
| Nb | 1 | 1.804 | 24.717 | 45.794 | 81.362 | 579 | 2.89 | 0.78 |
| Nb | 1 | 1.795 | 25.269 | 45.857 | 81.382 | 582 | 2.92 | 0.79 |
| Nb | 1 | 1.836 | 23.676 | 45.091 | 80.931 | 510 | 2.60 | 0.70 |
| Nb | 1 | 1.809 | 24.668 | 45.777 | 81.356 | 579 | 2.88 | 0.78 |
| Nb | 1 | 1.794 | 25.269 | 45.825 | 81.361 | 578 | 2.90 | 0.78 |
| Tl | 1 | 2.655 | 5.158 | 39.042 | 77.690 | 44 | 0.05 | 0.01 |
| Tl | 1 | 2.686 | 5.148 | 39.040 | 77.689 | 43 | 0.05 | 0.01 |
| Tl | 1 | 2.650 | 5.012 | 39.019 | 77.678 | 40 | 0.05 | 0.01 |
| Tl | 1 | 2.692 | 5.074 | 39.031 | 77.684 | 42 | 0.05 | 0.01 |

### Ordering F1-1

The phonons are the learned potential's, from a supercell of 2265 atoms and a mesh of 16×16×4 wave vectors. Distances are those of its static structure, with no thermal expansion.

#### Near contacts

Each row is a set of contacts that symmetry makes equal, in the first shell of its two elements. Two elements are listed if their shortest distance is within 1.25 times the larger of their nearest-neighbour distances. A shell ends at the widest gap in their distances that begins within 1.35 times the shortest. σ² is in Å². The last column is the share of the two atoms' separate motion at 300 K that their moving together removes.

| Pair | Length (Å) | In the primitive cell | σ² at 20 K | σ² at 100 K | σ² at 200 K | σ² at 300 K | σ² at 450 K | σ² at 600 K | Correlation |
| --- | --- | --- | --- | --- | --- | --- | --- | --- | --- |
| K–O | 2.690 | 1 | 0.0058 | 0.0066 | 0.0091 | 0.0124 | 0.0176 | 0.0230 | 35% |
| K–O | 2.752 | 2 | 0.0060 | 0.0068 | 0.0095 | 0.0129 | 0.0184 | 0.0240 | 24% |
| K–O | 2.777 | 2 | 0.0064 | 0.0074 | 0.0106 | 0.0145 | 0.0208 | 0.0272 | 28% |
| K–O | 2.799 | 2 | 0.0063 | 0.0070 | 0.0099 | 0.0135 | 0.0193 | 0.0253 | 27% |
| K–O | 2.873 | 1 | 0.0072 | 0.0087 | 0.0131 | 0.0182 | 0.0264 | 0.0348 | 20% |
| K–O | 2.908 | 2 | 0.0064 | 0.0074 | 0.0107 | 0.0146 | 0.0210 | 0.0276 | 14% |
| K–O | 2.963 | 1 | 0.0064 | 0.0075 | 0.0109 | 0.0150 | 0.0216 | 0.0283 | 17% |
| K–O | 3.203 | 1 | 0.0060 | 0.0070 | 0.0100 | 0.0137 | 0.0196 | 0.0257 | 15% |
| Rb–O | 2.810 | 2 | 0.0055 | 0.0067 | 0.0100 | 0.0138 | 0.0199 | 0.0262 | 41% |
| Rb–O | 2.929 | 2 | 0.0061 | 0.0078 | 0.0120 | 0.0168 | 0.0245 | 0.0322 | 27% |
| Rb–O | 2.950 | 1 | 0.0046 | 0.0072 | 0.0120 | 0.0170 | 0.0248 | 0.0327 | 20% |
| Rb–O | 3.061 | 2 | 0.0067 | 0.0095 | 0.0155 | 0.0221 | 0.0323 | 0.0427 | 11% |
| Rb–O | 3.301 | 1 | 0.0061 | 0.0091 | 0.0150 | 0.0214 | 0.0312 | 0.0413 | 6% |
| Rb–O | 3.501 | 1 | 0.0055 | 0.0079 | 0.0127 | 0.0180 | 0.0262 | 0.0345 | 11% |
| Nb–O | 1.793 | 1 | 0.0016 | 0.0016 | 0.0016 | 0.0017 | 0.0019 | 0.0023 | 80% |
| Nb–O | 1.805 | 1 | 0.0016 | 0.0016 | 0.0017 | 0.0018 | 0.0020 | 0.0024 | 81% |
| Nb–O | 1.809 | 1 | 0.0016 | 0.0016 | 0.0017 | 0.0017 | 0.0020 | 0.0023 | 85% |
| Nb–O | 1.839 | 1 | 0.0018 | 0.0019 | 0.0020 | 0.0022 | 0.0026 | 0.0031 | 82% |
| Nb–O | 1.857 | 1 | 0.0018 | 0.0019 | 0.0019 | 0.0021 | 0.0025 | 0.0030 | 79% |
| Nb–O | 1.869 | 1 | 0.0019 | 0.0020 | 0.0021 | 0.0024 | 0.0030 | 0.0036 | 73% |
| Nb–O | 1.984 | 2 | 0.0027 | 0.0030 | 0.0038 | 0.0049 | 0.0066 | 0.0085 | 47% |
| Nb–O | 2.015 | 2 | 0.0024 | 0.0025 | 0.0028 | 0.0033 | 0.0043 | 0.0054 | 55% |
| Nb–O | 2.032 | 2 | 0.0024 | 0.0025 | 0.0028 | 0.0033 | 0.0042 | 0.0053 | 58% |
| Nb–O | 2.161 | 1 | 0.0032 | 0.0034 | 0.0040 | 0.0050 | 0.0068 | 0.0087 | 56% |
| Nb–O | 2.199 | 1 | 0.0029 | 0.0033 | 0.0043 | 0.0055 | 0.0076 | 0.0098 | 37% |
| Nb–O | 2.225 | 1 | 0.0030 | 0.0035 | 0.0047 | 0.0061 | 0.0085 | 0.0109 | 45% |
| Nb–O | 2.250 | 1 | 0.0036 | 0.0038 | 0.0047 | 0.0060 | 0.0083 | 0.0107 | 51% |
| Nb–O | 2.256 | 1 | 0.0027 | 0.0031 | 0.0041 | 0.0054 | 0.0074 | 0.0095 | 42% |
| Nb–O | 2.266 | 1 | 0.0027 | 0.0030 | 0.0040 | 0.0051 | 0.0071 | 0.0091 | 38% |
| Tl–O | 2.685 | 2 | 0.0065 | 0.0099 | 0.0164 | 0.0236 | 0.0346 | 0.0458 | 29% |
| Tl–O | 2.905 | 1 | 0.0068 | 0.0121 | 0.0210 | 0.0305 | 0.0450 | 0.0596 | −4% |
| Tl–O | 2.986 | 2 | 0.0063 | 0.0111 | 0.0191 | 0.0277 | 0.0408 | 0.0541 | 4% |
| Tl–O | 3.001 | 2 | 0.0072 | 0.0121 | 0.0209 | 0.0304 | 0.0448 | 0.0594 | 9% |
| Tl–O | 3.159 | 1 | 0.0044 | 0.0091 | 0.0162 | 0.0235 | 0.0346 | 0.0458 | 2% |
| Tl–O | 3.236 | 1 | 0.0061 | 0.0111 | 0.0192 | 0.0278 | 0.0410 | 0.0543 | 4% |

Where a shell is narrow, a measurement sees its thermal σ² and the static variance of its lengths added together. By kind, and split at any gap of over 0.2 Å, these are:

| Pair | Contacts in the primitive cell | Mean length (Å) | Static variance (Å²) | Thermal σ² at 20 K (Å²) | At 300 K | Range of lengths (Å) | Range of σ² at 300 K |
| --- | --- | --- | --- | --- | --- | --- | --- |
| K–O from 2.69 Å | 11 | 2.818 | 0.0063 | 0.0063 | 0.0142 | 2.690 to 2.963 | 0.0124 to 0.0182 |
| K–O from 3.20 Å | 1 | 3.203 | 0.0000 | 0.0060 | 0.0137 | 3.203 to 3.203 | 0.0137 to 0.0137 |
| Rb–O from 2.81 Å | 7 | 2.936 | 0.0090 | 0.0059 | 0.0175 | 2.810 to 3.061 | 0.0138 to 0.0221 |
| Rb–O from 3.30 Å | 2 | 3.401 | 0.0100 | 0.0058 | 0.0197 | 3.301 to 3.501 | 0.0180 to 0.0214 |
| Nb–O | 18 | 2.022 | 0.0272 | 0.0024 | 0.0038 | 1.793 to 2.266 | 0.0017 to 0.0061 |
| Tl–O from 2.69 Å | 2 | 2.685 | 0.0000 | 0.0065 | 0.0236 | 2.685 to 2.685 | 0.0236 to 0.0236 |
| Tl–O from 2.90 Å | 7 | 3.039 | 0.0114 | 0.0063 | 0.0283 | 2.905 to 3.236 | 0.0235 to 0.0305 |

#### Pair distribution

Every pair within 13.5 Å adds a Gaussian of variance σ² at its distance. With ρᵢⱼ(r) the pairs of two elements per Å and per atom, each counted from both of its atoms, ρ the atoms per Å³ and w an element's weight, G(r) = Σ wᵢ·wⱼ·ρᵢⱼ(r)/(⟨w⟩²·r) − 4πr·ρ. Here ρ = 1/14.558. For X-rays w is taken as the atomic number, and for neutrons it is the natural element's scattering length in pymatgen's table. At 300 K, in 1/Å²:

| r (Å) | X-rays | neutrons |
| --- | --- | --- |
| 1.20 | −1.04 | −1.04 |
| 1.30 | −1.12 | −1.12 |
| 1.40 | −1.21 | −1.21 |
| 1.50 | −1.29 | −1.29 |
| 1.60 | −1.38 | −1.38 |
| 1.70 | −1.38 | −1.33 |
| 1.80 | 0.52 | 1.74 |
| 1.90 | −0.40 | 0.33 |
| 2.00 | −0.06 | 0.93 |
| 2.10 | −0.80 | −0.20 |
| 2.20 | −0.79 | −0.13 |
| 2.30 | −1.20 | −0.74 |
| 2.40 | −1.88 | −1.80 |
| 2.50 | −1.90 | −1.80 |
| 2.60 | −1.54 | −0.77 |
| 2.70 | −0.86 | 1.66 |
| 2.80 | −0.26 | 4.04 |
| 2.90 | −0.29 | 3.67 |
| 3.00 | −0.85 | 1.29 |
| 3.10 | −1.42 | −0.49 |
| 3.20 | −1.27 | −1.21 |
| 3.30 | 0.90 | −0.92 |
| 3.40 | 1.56 | −1.03 |
| 3.50 | 3.41 | −0.41 |
| 3.60 | 3.00 | −0.56 |
| 3.70 | 1.47 | −1.34 |
| 3.80 | 1.35 | −1.38 |
| 3.90 | 3.75 | 0.33 |
| 4.00 | 4.50 | 1.37 |
| 4.10 | 2.67 | 0.53 |
| 4.20 | −0.21 | −0.39 |
| 4.30 | −0.76 | 0.19 |
| 4.40 | −1.37 | −0.16 |
| 4.50 | −1.69 | −0.45 |
| 4.60 | −1.55 | −0.61 |
| 4.70 | −0.77 | 0.53 |
| 4.80 | −0.42 | 2.29 |
| 4.90 | −0.65 | 2.53 |
| 5.00 | −1.14 | 1.53 |
| 5.10 | −1.63 | 0.28 |
| 5.20 | −2.19 | −0.94 |
| 5.30 | −2.70 | −1.96 |
| 5.40 | −2.80 | −2.63 |
| 5.50 | −1.85 | −2.13 |
| 5.60 | 1.41 | −0.05 |
| 5.70 | 3.04 | 1.03 |
| 5.80 | 0.54 | 0.31 |
| 5.90 | −1.03 | −0.04 |
| 6.00 | −1.82 | −0.80 |
| 6.10 | −1.65 | −0.53 |
| 6.20 | −0.83 | 0.71 |
| 6.30 | 0.03 | 1.49 |
| 6.40 | 1.36 | 1.43 |
| 6.50 | 3.16 | 1.21 |
| 6.60 | 4.11 | 0.49 |
| 6.70 | 4.24 | −0.32 |
| 6.80 | 3.36 | −0.76 |
| 6.90 | 2.45 | −0.64 |
| 7.00 | 0.73 | −0.63 |
| 7.10 | −1.68 | −1.48 |
| 7.20 | −2.19 | −1.54 |
| 7.30 | −1.28 | 0.25 |
| 7.40 | −0.75 | 1.84 |
| 7.50 | −0.49 | 2.02 |
| 7.60 | −0.67 | 0.93 |
| 7.70 | −1.54 | −0.61 |
| 7.80 | −1.87 | −1.36 |
| 7.90 | −1.67 | −1.38 |
| 8.00 | −1.32 | −0.77 |

#### Kinetic energies and isotopes

An atom's kinetic energy K is half of its share of every mode's energy, and its mean force constant is its mass times its mean square angular frequency. K exceeds the classical 3kT/2 by an amount that, when hot, goes as the force constant over the mass, so among one element's sites the stiffest draws the heavy isotopes most. Modes too soft to count elsewhere are given their classical energy here. For a nominal isotope one unit heavier than the element's mean mass m, whether or not it has one, ln β = (K/kT − 3/2)/(m + 1), to first order in the mass. For the first site below at 300 K that is (52.887/25.852 − 1.5)/(16.00 + 1) = 32.11×10⁻³. Between two phases at equilibrium the difference of their 1000 ln β is the vibrational part of the fractionation, per thousand. In the heaviest elements the nucleus's size matters more.

| Element | Atoms | Nearest neighbour (Å) | K at 20 K (meV) | K at 300 K | K at 600 K | Force constant (N/m) | 1000 ln β at 300 K | At 600 K |
| --- | --- | --- | --- | --- | --- | --- | --- | --- |
| O | 1 | 1.869 | 38.296 | 52.887 | 85.348 | 206 | 32.11 | 8.87 |
| O | 1 | 1.984 | 37.400 | 52.115 | 84.864 | 192 | 30.35 | 8.32 |
| O | 1 | 1.839 | 34.586 | 51.240 | 84.438 | 182 | 28.36 | 7.83 |
| O | 1 | 1.805 | 40.065 | 54.785 | 86.613 | 242 | 36.42 | 10.30 |
| O | 1 | 1.809 | 38.233 | 53.408 | 85.734 | 217 | 33.29 | 9.31 |
| O | 1 | 2.032 | 41.580 | 54.060 | 85.872 | 218 | 34.77 | 9.46 |
| O | 1 | 1.793 | 41.273 | 55.415 | 86.989 | 252 | 37.86 | 10.73 |
| O | 1 | 2.015 | 40.710 | 53.583 | 85.628 | 212 | 33.69 | 9.18 |
| O | 1 | 1.857 | 39.619 | 53.635 | 85.785 | 218 | 33.81 | 9.36 |
| K | 1 | 2.690 | 16.079 | 41.098 | 78.731 | 73 | 2.24 | 0.57 |
| Rb | 1 | 2.810 | 8.710 | 39.496 | 77.918 | 49 | 0.32 | 0.08 |
| Nb | 1 | 1.839 | 23.419 | 44.952 | 80.853 | 498 | 2.54 | 0.68 |
| Nb | 1 | 1.805 | 24.833 | 45.899 | 81.429 | 590 | 2.93 | 0.80 |
| Nb | 1 | 1.793 | 25.242 | 45.802 | 81.347 | 576 | 2.89 | 0.78 |
| Tl | 1 | 2.685 | 5.120 | 39.037 | 77.687 | 43 | 0.05 | 0.01 |

### Ordering F1-20

The phonons are the learned potential's, from a supercell of 2265 atoms and a mesh of 16×16×4 wave vectors. Distances are those of its static structure, with no thermal expansion.

#### Near contacts

Each row is a set of contacts that symmetry makes equal, in the first shell of its two elements. Two elements are listed if their shortest distance is within 1.25 times the larger of their nearest-neighbour distances. A shell ends at the widest gap in their distances that begins within 1.35 times the shortest. σ² is in Å². The last column is the share of the two atoms' separate motion at 300 K that their moving together removes.

| Pair | Length (Å) | In the primitive cell | σ² at 20 K | σ² at 100 K | σ² at 200 K | σ² at 300 K | σ² at 450 K | σ² at 600 K | Correlation |
| --- | --- | --- | --- | --- | --- | --- | --- | --- | --- |
| K–O | 2.671 | 1 | 0.0056 | 0.0062 | 0.0085 | 0.0114 | 0.0162 | 0.0211 | 34% |
| K–O | 2.745 | 2 | 0.0061 | 0.0068 | 0.0096 | 0.0130 | 0.0186 | 0.0243 | 28% |
| K–O | 2.764 | 2 | 0.0061 | 0.0068 | 0.0096 | 0.0130 | 0.0186 | 0.0244 | 24% |
| K–O | 2.817 | 1 | 0.0067 | 0.0077 | 0.0111 | 0.0154 | 0.0221 | 0.0290 | 23% |
| K–O | 2.875 | 2 | 0.0066 | 0.0076 | 0.0110 | 0.0151 | 0.0217 | 0.0285 | 19% |
| K–O | 2.894 | 2 | 0.0064 | 0.0074 | 0.0105 | 0.0145 | 0.0207 | 0.0272 | 15% |
| K–O | 3.068 | 1 | 0.0065 | 0.0077 | 0.0113 | 0.0156 | 0.0225 | 0.0295 | 11% |
| K–O | 3.298 | 1 | 0.0059 | 0.0069 | 0.0099 | 0.0135 | 0.0193 | 0.0253 | 12% |
| Rb–O | 2.811 | 2 | 0.0054 | 0.0064 | 0.0095 | 0.0130 | 0.0188 | 0.0247 | 39% |
| Rb–O | 2.880 | 2 | 0.0057 | 0.0070 | 0.0105 | 0.0146 | 0.0211 | 0.0277 | 33% |
| Rb–O | 3.008 | 1 | 0.0047 | 0.0073 | 0.0121 | 0.0172 | 0.0251 | 0.0331 | 13% |
| Rb–O | 3.079 | 2 | 0.0063 | 0.0087 | 0.0140 | 0.0199 | 0.0290 | 0.0383 | 10% |
| Rb–O | 3.102 | 1 | 0.0067 | 0.0096 | 0.0156 | 0.0222 | 0.0325 | 0.0430 | 6% |
| Rb–O | 3.243 | 1 | 0.0063 | 0.0091 | 0.0148 | 0.0210 | 0.0307 | 0.0406 | 4% |
| Nb–O | 1.800 | 1 | 0.0016 | 0.0016 | 0.0016 | 0.0017 | 0.0020 | 0.0023 | 79% |
| Nb–O | 1.807 | 1 | 0.0016 | 0.0016 | 0.0017 | 0.0018 | 0.0022 | 0.0025 | 80% |
| Nb–O | 1.810 | 1 | 0.0017 | 0.0017 | 0.0017 | 0.0018 | 0.0021 | 0.0024 | 84% |
| Nb–O | 1.824 | 1 | 0.0017 | 0.0017 | 0.0017 | 0.0018 | 0.0021 | 0.0025 | 80% |
| Nb–O | 1.840 | 1 | 0.0018 | 0.0018 | 0.0019 | 0.0021 | 0.0025 | 0.0030 | 81% |
| Nb–O | 1.884 | 1 | 0.0020 | 0.0021 | 0.0022 | 0.0025 | 0.0031 | 0.0038 | 70% |
| Nb–O | 1.983 | 2 | 0.0026 | 0.0027 | 0.0033 | 0.0040 | 0.0054 | 0.0068 | 49% |
| Nb–O | 2.018 | 2 | 0.0024 | 0.0025 | 0.0028 | 0.0034 | 0.0044 | 0.0055 | 57% |
| Nb–O | 2.023 | 2 | 0.0024 | 0.0024 | 0.0028 | 0.0033 | 0.0042 | 0.0052 | 56% |
| Nb–O | 2.183 | 1 | 0.0029 | 0.0033 | 0.0042 | 0.0054 | 0.0074 | 0.0095 | 35% |
| Nb–O | 2.197 | 1 | 0.0034 | 0.0036 | 0.0045 | 0.0056 | 0.0077 | 0.0099 | 51% |
| Nb–O | 2.221 | 1 | 0.0035 | 0.0038 | 0.0047 | 0.0060 | 0.0083 | 0.0107 | 48% |
| Nb–O | 2.244 | 1 | 0.0027 | 0.0031 | 0.0042 | 0.0054 | 0.0075 | 0.0096 | 40% |
| Nb–O | 2.253 | 1 | 0.0027 | 0.0030 | 0.0039 | 0.0050 | 0.0068 | 0.0088 | 38% |
| Nb–O | 2.332 | 1 | 0.0030 | 0.0036 | 0.0050 | 0.0067 | 0.0093 | 0.0121 | 34% |
| Tl–O | 2.682 | 2 | 0.0065 | 0.0098 | 0.0163 | 0.0234 | 0.0344 | 0.0455 | 27% |
| Tl–O | 2.957 | 2 | 0.0067 | 0.0117 | 0.0201 | 0.0291 | 0.0430 | 0.0570 | 2% |
| Tl–O | 3.012 | 2 | 0.0072 | 0.0120 | 0.0206 | 0.0299 | 0.0441 | 0.0584 | 6% |
| Tl–O | 3.017 | 1 | 0.0045 | 0.0095 | 0.0170 | 0.0247 | 0.0365 | 0.0483 | −1% |
| Tl–O | 3.107 | 1 | 0.0057 | 0.0099 | 0.0169 | 0.0243 | 0.0357 | 0.0473 | 2% |
| Tl–O | 3.453 | 1 | 0.0052 | 0.0092 | 0.0157 | 0.0226 | 0.0332 | 0.0439 | 10% |

Where a shell is narrow, a measurement sees its thermal σ² and the static variance of its lengths added together. By kind, and split at any gap of over 0.2 Å, these are:

| Pair | Contacts in the primitive cell | Mean length (Å) | Static variance (Å²) | Thermal σ² at 20 K (Å²) | At 300 K | Range of lengths (Å) | Range of σ² at 300 K |
| --- | --- | --- | --- | --- | --- | --- | --- |
| K–O from 2.67 Å | 11 | 2.828 | 0.0107 | 0.0063 | 0.0140 | 2.671 to 3.068 | 0.0114 to 0.0156 |
| K–O from 3.30 Å | 1 | 3.298 | 0.0000 | 0.0059 | 0.0135 | 3.298 to 3.298 | 0.0135 to 0.0135 |
| Rb–O | 9 | 2.988 | 0.0201 | 0.0058 | 0.0173 | 2.811 to 3.243 | 0.0130 to 0.0222 |
| Nb–O | 18 | 2.025 | 0.0294 | 0.0024 | 0.0037 | 1.800 to 2.332 | 0.0017 to 0.0067 |
| Tl–O from 2.68 Å | 2 | 2.682 | 0.0000 | 0.0065 | 0.0234 | 2.682 to 2.682 | 0.0234 to 0.0234 |
| Tl–O from 2.96 Å | 6 | 3.010 | 0.0025 | 0.0063 | 0.0278 | 2.957 to 3.107 | 0.0243 to 0.0299 |
| Tl–O from 3.45 Å | 1 | 3.453 | 0.0000 | 0.0052 | 0.0226 | 3.453 to 3.453 | 0.0226 to 0.0226 |

#### Pair distribution

Every pair within 13.5 Å adds a Gaussian of variance σ² at its distance. With ρᵢⱼ(r) the pairs of two elements per Å and per atom, each counted from both of its atoms, ρ the atoms per Å³ and w an element's weight, G(r) = Σ wᵢ·wⱼ·ρᵢⱼ(r)/(⟨w⟩²·r) − 4πr·ρ. Here ρ = 1/14.533. For X-rays w is taken as the atomic number, and for neutrons it is the natural element's scattering length in pymatgen's table. At 300 K, in 1/Å²:

| r (Å) | X-rays | neutrons |
| --- | --- | --- |
| 1.20 | −1.04 | −1.04 |
| 1.30 | −1.12 | −1.12 |
| 1.40 | −1.21 | −1.21 |
| 1.50 | −1.30 | −1.30 |
| 1.60 | −1.38 | −1.38 |
| 1.70 | −1.39 | −1.34 |
| 1.80 | 0.62 | 1.92 |
| 1.90 | −0.51 | 0.16 |
| 2.00 | 0.02 | 1.06 |
| 2.10 | −0.92 | −0.39 |
| 2.20 | −0.85 | −0.22 |
| 2.30 | −1.20 | −0.74 |
| 2.40 | −1.80 | −1.68 |
| 2.50 | −1.88 | −1.75 |
| 2.60 | −1.55 | −0.76 |
| 2.70 | −0.91 | 1.51 |
| 2.80 | −0.31 | 3.92 |
| 2.90 | −0.32 | 3.61 |
| 3.00 | −0.81 | 1.44 |
| 3.10 | −1.39 | −0.33 |
| 3.20 | −1.47 | −1.22 |
| 3.30 | 0.33 | −1.08 |
| 3.40 | 1.01 | −1.15 |
| 3.50 | 3.80 | −0.23 |
| 3.60 | 4.13 | −0.26 |
| 3.70 | 1.94 | −1.31 |
| 3.80 | 1.40 | −1.41 |
| 3.90 | 3.86 | 0.37 |
| 4.00 | 3.89 | 1.07 |
| 4.10 | 2.14 | 0.37 |
| 4.20 | −0.24 | −0.29 |
| 4.30 | −0.95 | 0.13 |
| 4.40 | −1.49 | −0.21 |
| 4.50 | −1.65 | −0.39 |
| 4.60 | −1.42 | −0.56 |
| 4.70 | −0.56 | 0.40 |
| 4.80 | −0.03 | 2.15 |
| 4.90 | −0.13 | 2.76 |
| 5.00 | −0.87 | 1.77 |
| 5.10 | −1.78 | 0.17 |
| 5.20 | −2.34 | −1.07 |
| 5.30 | −2.50 | −1.89 |
| 5.40 | −2.37 | −2.42 |
| 5.50 | −1.50 | −1.95 |
| 5.60 | 1.22 | −0.10 |
| 5.70 | 2.29 | 0.74 |
| 5.80 | 0.33 | 0.33 |
| 5.90 | −1.07 | 0.06 |
| 6.00 | −1.70 | −0.74 |
| 6.10 | −1.06 | −0.43 |
| 6.20 | 0.37 | 0.98 |
| 6.30 | 0.95 | 1.67 |
| 6.40 | 1.18 | 1.18 |
| 6.50 | 2.48 | 0.87 |
| 6.60 | 3.78 | 0.45 |
| 6.70 | 3.83 | −0.34 |
| 6.80 | 2.43 | −1.03 |
| 6.90 | 1.19 | −1.01 |
| 7.00 | 0.83 | −0.45 |
| 7.10 | −0.88 | −1.06 |
| 7.20 | −1.51 | −1.30 |
| 7.30 | −0.62 | 0.16 |
| 7.40 | 0.00 | 1.77 |
| 7.50 | −0.06 | 2.01 |
| 7.60 | −1.24 | 0.71 |
| 7.70 | −2.30 | −0.66 |
| 7.80 | −1.92 | −1.02 |
| 7.90 | −1.76 | −1.14 |
| 8.00 | −1.17 | −0.55 |

#### Kinetic energies and isotopes

An atom's kinetic energy K is half of its share of every mode's energy, and its mean force constant is its mass times its mean square angular frequency. K exceeds the classical 3kT/2 by an amount that, when hot, goes as the force constant over the mass, so among one element's sites the stiffest draws the heavy isotopes most. Modes too soft to count elsewhere are given their classical energy here. For a nominal isotope one unit heavier than the element's mean mass m, whether or not it has one, ln β = (K/kT − 3/2)/(m + 1), to first order in the mass. For the first site below at 300 K that is (52.822/25.852 − 1.5)/(16.00 + 1) = 31.96×10⁻³. Between two phases at equilibrium the difference of their 1000 ln β is the vibrational part of the fractionation, per thousand. In the heaviest elements the nucleus's size matters more.

| Element | Atoms | Nearest neighbour (Å) | K at 20 K (meV) | K at 300 K | K at 600 K | Force constant (N/m) | 1000 ln β at 300 K | At 600 K |
| --- | --- | --- | --- | --- | --- | --- | --- | --- |
| O | 1 | 1.884 | 38.620 | 52.822 | 85.278 | 204 | 31.96 | 8.79 |
| O | 1 | 1.983 | 38.110 | 52.428 | 85.039 | 197 | 31.06 | 8.51 |
| O | 1 | 1.810 | 38.540 | 53.362 | 85.675 | 215 | 33.19 | 9.24 |
| O | 1 | 1.807 | 39.347 | 54.441 | 86.418 | 237 | 35.64 | 10.08 |
| O | 1 | 1.840 | 34.351 | 51.204 | 84.423 | 181 | 28.28 | 7.81 |
| O | 1 | 2.018 | 40.702 | 53.590 | 85.620 | 212 | 33.71 | 9.18 |
| O | 1 | 1.800 | 40.714 | 55.104 | 86.802 | 247 | 37.15 | 10.52 |
| O | 1 | 2.023 | 41.261 | 53.902 | 85.796 | 216 | 34.41 | 9.38 |
| O | 1 | 1.824 | 40.280 | 54.347 | 86.256 | 231 | 35.43 | 9.90 |
| K | 1 | 2.671 | 15.896 | 41.049 | 78.706 | 72 | 2.19 | 0.55 |
| Rb | 1 | 2.811 | 9.157 | 39.577 | 77.958 | 55 | 0.36 | 0.09 |
| Nb | 1 | 1.810 | 24.211 | 45.439 | 81.136 | 543 | 2.74 | 0.74 |
| Nb | 1 | 1.807 | 24.241 | 45.439 | 81.147 | 545 | 2.74 | 0.74 |
| Nb | 1 | 1.800 | 25.247 | 45.922 | 81.428 | 589 | 2.94 | 0.80 |
| Tl | 1 | 2.682 | 5.101 | 39.027 | 77.682 | 41 | 0.05 | 0.01 |

### Limits

As a test, six supercells were drawn from the harmonic phonons' own distribution of displacements, with zero-point motion. This is the rms force that the harmonic constants miss in them, as a share of the whole, at the first of 100, 300 and 600 K where it passes 40%. The test's supercell is smaller than the phonons', and has harmonic constants of its own. A large share need not shift an element's mean frequency much.

| T (K) | All atoms of ordering F1-7 | O | K | Rb | Nb | Tl |
| --- | --- | --- | --- | --- | --- | --- |
| 300 | 23% | 21% | 23% | 30% | 24% | 40% |

| T (K) | All atoms of ordering F1-2 | O | K | Rb | Nb | Tl |
| --- | --- | --- | --- | --- | --- | --- |
| 600 | 30% | 30% | 30% | 40% | 28% | 59% |

| T (K) | All atoms of ordering F1-1 | O | K | Rb | Nb | Tl |
| --- | --- | --- | --- | --- | --- | --- |
| 300 | 24% | 23% | 23% | 29% | 25% | 41% |

| T (K) | All atoms of ordering F1-20 | O | K | Rb | Nb | Tl |
| --- | --- | --- | --- | --- | --- | --- |
| 300 | 22% | 21% | 23% | 28% | 22% | 40% |

The motion is harmonic, so the peaks are symmetric. These values have no error bar of their own. With the force constants interpolated between the supercell's own wave vectors, ordering F1-7 has imaginary modes down to 0.36i THz, which are left out of any sum that meets them. At q = (0, 0, 1/4) in the conventional cell's reciprocal axes, interpolation gives 0.36i THz, and a supercell that holds that wave vector gives 0.28 THz. So that mode is an artefact of the interpolation. False softness tends to overstate the atoms' thermal motion, and makes other values that hang on the lowest modes less sure. With the force constants interpolated between the supercell's own wave vectors, ordering F1-2 has imaginary modes down to 0.35i THz, which are left out of any sum that meets them. At q = (0, 0, 1/4) in the conventional cell's reciprocal axes, interpolation gives 0.35i THz, and a supercell that holds that wave vector gives 0.28 THz. So that mode is an artefact of the interpolation. False softness tends to overstate the atoms' thermal motion, and makes other values that hang on the lowest modes less sure. With the force constants interpolated between the supercell's own wave vectors, ordering F1-1 has imaginary modes down to 0.80i THz, which are left out of any sum that meets them. At q = (0, 0, 1/2) in the conventional cell's reciprocal axes, interpolation gives 0.80i THz, and a supercell that holds that wave vector gives 0.43 THz. So that mode is an artefact of the interpolation. False softness tends to overstate the atoms' thermal motion, and makes other values that hang on the lowest modes less sure. With the force constants interpolated between the supercell's own wave vectors, ordering F1-20 has imaginary modes down to 0.66i THz, which are left out of any sum that meets them. At q = (0, 0, 1/3) in the conventional cell's reciprocal axes, interpolation gives 0.66i THz, and a supercell that holds that wave vector gives 0.35 THz. So that mode is an artefact of the interpolation. False softness tends to overstate the atoms' thermal motion, and makes other values that hang on the lowest modes less sure. For Tl in ordering F1-7 40% of the rms force isn't harmonic at 300 K, so that element's motion is rough from there. For Tl in ordering F1-2 59% of the rms force isn't harmonic at 600 K, so that element's motion is rough from there. For Tl in ordering F1-1 41% of the rms force isn't harmonic at 300 K, so that element's motion is rough from there. For Tl in ordering F1-20 40% of the rms force isn't harmonic at 300 K, so that element's motion is rough from there. No separate long-range electric term is added to the phonons, so the splitting of longitudinal from transverse optical modes is missing at Γ and rough near it.

## Optical properties of KRbNb3TlO9 in polymorph F1

Values are weighted means over 2 orderings of this polymorph, ordering F1-7 (P1) (51%) and ordering F1-2 (P1) (36%), which together stand for 87% of its weight at 300 K. Each one's share includes the orderings that it stands for, which have no DFT of their own.

### Ordering F1-7 (P1)

#### Set-up

The cell has 60 atoms, and these vectors in Å, which fix the axes x, y and z and all fractional coordinates: a₁ = (8.0910, -0.0001, 0.0177); a₂ = (4.0442, 7.8750, 0.0128); a₃ = (1.4254, 3.9556, 13.7498). The ground state is that of r²SCAN+rVV10 in VASP, at 600 eV on a 3×3×2 mesh, with 504 valence electrons.

```
       N       E                     dE             d eps       ncg     rms          rms(c)
DAV:   1    -0.989011629227E+03   -0.98901E+03   -0.32586E+01 10140   0.213E+01    0.512E+01
DAV:   2    -0.983162072352E+03    0.58496E+01   -0.18841E+01 10710   0.225E+01    0.166E+01
DAV:   3    -0.983233588087E+03   -0.71516E-01   -0.25876E+00 10965   0.681E+00    0.116E+01
DAV:   4    -0.983225240516E+03    0.83476E-02   -0.60574E-01 11565   0.366E+00    0.588E+00
DAV:   5    -0.983202571003E+03    0.22670E-01   -0.19225E-01 11670   0.192E+00    0.265E+00
DAV:   6    -0.983204013997E+03   -0.14430E-02   -0.23358E-02 12300   0.514E-01    0.241E+00
DAV:   7    -0.983203062197E+03    0.95180E-03   -0.42029E-03 12540   0.356E-01    0.176E+00
DAV:   8    -0.983201986309E+03    0.10759E-02   -0.61167E-03 10995   0.532E-01    0.114E+00
DAV:   9    -0.983201986065E+03    0.24415E-06   -0.19710E-03 10410   0.267E-01    0.686E-01
DAV:  10    -0.983201885798E+03    0.10027E-03   -0.33912E-04 11535   0.774E-02    0.508E-01
DAV:  11    -0.983201739890E+03    0.14591E-03   -0.16368E-04  9630   0.751E-02    0.449E-01
DAV:  12    -0.983201649404E+03    0.90486E-04   -0.37323E-04 10755   0.795E-02    0.139E-01
DAV:  13    -0.983201652125E+03   -0.27209E-05   -0.38272E-05  5580   0.367E-02
   1 F= -.98320165E+03 E0= -.98320165E+03  d E =-.342885-123
```

Its density was then held while many empty bands were found on other meshes. ε₂ is the sum of the squared dipoles of all the vertical transitions at each energy, broadened by Gaussians of 0.1 eV, since tetrahedra need too much memory in so large a cell. This treats electrons and holes as independent, so it has no excitons, no local fields and no transitions that need a phonon. These are the optical run's main settings.

```
ENCUT = 600
NBANDS = 500
ISMEAR = 0
SIGMA = 0.1
METAGGA = R2SCAN
LUSE_VDW = True
BPARAM = 11.95
CPARAM = 0.0093
ICHARG = 11
LOPTICS = True
OMEGAMAX = 120
NEDOS = 12001
CSHIFT = 1e-06
```

#### Convergence

Both meshes are moved off Γ by half a step, along each axis that has more than one point. A point that lies right on a light band's edge gives that edge too much weight, and here the edge is at Γ.

On the 2×2×1 mesh VASP's real part begins with the static tensor:

```
  frequency dependent      REAL DIELECTRIC FUNCTION (independent particle, no local field effects) density-density
     E(ev)        X           Y           Z
    0.000000    4.892983    4.696468    4.738326
```

On the 3×3×2 mesh VASP's real part begins with the static tensor:

```
  frequency dependent      REAL DIELECTRIC FUNCTION (independent particle, no local field effects) density-density
     E(ev)        X           Y           Z
    0.000000    5.008855    4.741014    4.775911
```

| Mesh | Distinct points | Bands | Complete to (eV) | Least direct gap (eV) | ε₁(0) along x | Along y | Along z | Mean |
| --- | --- | --- | --- | --- | --- | --- | --- | --- |
| 2×2×1 | 2 | 500 | 22.37 | 3.046 | 4.892 | 4.696 | 4.738 | 4.775 |
| 3×3×2 | 9 | 540 | 24.43 | 2.777 | 5.008 | 4.740 | 4.776 | 4.841 |

A run is complete up to its top band's lowest level, measured from the valence top. VASP rounds the number of bands up to suit its processors, so two meshes can have unlike numbers. The finer mesh is the one used from here on. As a check, the static limit was also summed directly from the dipoles at the mesh's points, as ε = 1 + (8π e²/V) Σ w r²/ΔE, where r² is the squared dipole as a mean over x, y and z, with e² = 14.400 eV Å, V = 875.78 Å³ and w each point's weight with its spins. That gives 4.841, against 4.842 from VASP. Up to 20 eV, where both runs are complete, this sum is 4.494 on the coarser mesh and 4.519 on the finer. The table shows how this sum and the oscillator strengths build up with the transitions' energy.

| Up to (eV) | ε₁(0) so far | Electrons' worth of strength |
| --- | --- | --- |
| 3 | 1.000 | 0.00 |
| 4 | 1.049 | 0.45 |
| 5 | 1.609 | 7.99 |
| 6 | 2.552 | 26.02 |
| 7 | 2.993 | 37.67 |
| 8 | 3.247 | 46.73 |
| 9 | 3.550 | 60.77 |
| 10 | 3.816 | 75.85 |
| 12 | 4.077 | 95.54 |
| 14 | 4.224 | 111.28 |
| 16 | 4.332 | 126.48 |
| 18 | 4.421 | 142.96 |
| 20 | 4.519 | 165.42 |
| 22 | 4.622 | 194.49 |
| 24 | 4.705 | 221.97 |
| 26 | 4.743 | 236.98 |
| 28 | 4.763 | 245.88 |
| 30 | 4.773 | 251.41 |
| all | 4.841 | 311.45 |

A complete set of bands would give about the cell's 504 electrons, so 193 are missing, all in transitions above 24.43 eV. One electron's strength at the energy ΔE adds (4π e² ħ²/mV)/ΔE² = 1.57 eV²/ΔE² to the static permittivity. So the permittivity here is too low, by at most 193 × 1.57/24.43² = 0.51, and by less as far as those transitions lie higher.

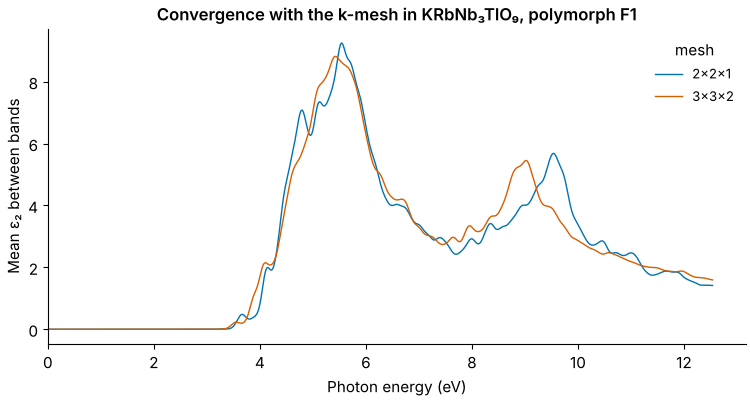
Ordering F1-7 (P1). The mean ε₂ of transitions between bands on each k-mesh, as calculated, with no shift and no further smoothing.

#### The gap

The band edges were sought on the finer mesh and in a further run at the held density, at Γ and at the band edges' own points. These are VASP's levels in eV round the gap, where the edges and the least direct gap lie.

```
 k-point     2 :       0.0000    0.0000    0.0000
  band No.  band energies     occupation
    251       3.4023      2.00000
    252       3.6283      2.00000
    253       6.1730      0.00000
    254       6.3474      0.00000
 k-point     3 :       0.0000    0.0000    0.5000
  band No.  band energies     occupation
    251       3.3807      2.00000
    252       3.6166      2.00000
    253       6.1723      0.00000
    254       6.3461      0.00000
```

So r²SCAN+rVV10 has the valence top at Γ and the conduction bottom at (0, 0, 0.5), and its gap is 6.1723 − 3.6283 = 2.544 eV. The least direct gap is 2.545 eV, at Γ.

A semilocal functional tends to make gaps too narrow, so the levels were calculated again in the hybrid HSE06. A gap needs fewer k-points than a spectrum does. It was run at 500 eV on a 2×2×1 mesh, with the band edges' own points added at no weight where the mesh lacks them. r²SCAN was run first with the same settings and no rVV10, to give the starting orbitals and a gap to compare with.

```
 k-point     1 :       0.0000    0.0000    0.0000
  band No.  band energies     occupation
    251       3.4174      2.00000
    252       3.6409      2.00000
    253       6.1979      0.00000
    254       6.3734      0.00000
 k-point     5 :       0.0000    0.0000    0.5000
  band No.  band energies     occupation
    251       3.3959      2.00000
    252       3.6294      2.00000
    253       6.1973      0.00000
    254       6.3722      0.00000
```

Its gap is 6.1973 − 3.6409 = 2.556 eV, and its least direct gap among these few points 2.557 eV. The hybrid then took these settings and cycles.

```
ENCUT = 500
NBANDS = 300
GGA = PE
LHFCALC = True
HFSCREEN = 0.20787
PRECFOCK = Fast
```

```
       N       E                     dE             d eps       ncg     rms          rms(c)
DAV:   1    -0.591565007615E+03   -0.59157E+03   -0.14441E+01  4140   0.119E+01    0.454E+01
DAV:   2    -0.591687190713E+03   -0.12218E+00   -0.76495E-01  5352   0.343E+00    0.342E+01
DAV:   3    -0.591662324018E+03    0.24867E-01   -0.90100E-02  5700   0.116E+00    0.242E+01
DAV:   4    -0.591659542706E+03    0.27813E-02   -0.28731E-02  5340   0.594E-01    0.166E+01
DAV:   5    -0.591660610328E+03   -0.10676E-02   -0.84408E-03  3396   0.387E-01    0.118E+01
DAV:   6    -0.591662146107E+03   -0.15358E-02   -0.68090E-03  3300   0.273E-01    0.825E+00
DAV:   7    -0.591663711780E+03   -0.15657E-02   -0.31365E-03  2520   0.238E-01    0.585E+00
DAV:   8    -0.591664797575E+03   -0.10858E-02   -0.17001E-03  2016   0.210E-01    0.427E+00
DAV:   9    -0.591665522675E+03   -0.72510E-03   -0.14822E-03  1812   0.215E-01    0.315E+00
DAV:  10    -0.591666069912E+03   -0.54724E-03   -0.19313E-03  1908   0.195E-01
   1 F= -.59166607E+03 E0= -.59166607E+03  d E =-.162881E-35
```

These are its levels at every point that was run.

```
 k-point     1 :       0.0000    0.0000    0.0000
  band No.  band energies     occupation
    251       2.8718      2.00000
    252       3.2277      2.00000
    253       6.4721      0.00000
    254       6.6323      0.00000
 k-point     2 :       0.5000    0.0000    0.0000
  band No.  band energies     occupation
    251       2.6784      2.00000
    252       2.7895      2.00000
    253       7.3592      0.00000
    254       7.3791      0.00000
 k-point     3 :       0.0000    0.5000    0.0000
  band No.  band energies     occupation
    251       2.8176      2.00000
    252       3.1387      2.00000
    253       7.1380      0.00000
    254       7.1512      0.00000
 k-point     4 :       0.5000    0.5000    0.0000
  band No.  band energies     occupation
    251       2.6506      2.00000
    252       2.7888      2.00000
    253       7.3513      0.00000
    254       7.3885      0.00000
 k-point     5 :       0.0000    0.0000    0.5000
  band No.  band energies     occupation
    251       2.8619      2.00000
    252       3.2198      2.00000
    253       6.4712      0.00000
    254       6.6312      0.00000
```

The valence top lies at Γ and the conduction bottom at (0, 0, 0.5), so the gap is 6.4712 − 3.2277 = 3.243 eV. Among these points the least direct gap is 3.244 eV, at Γ. At the same settings the hybrid thus changes the gap by +0.687 eV. Those settings, with no rVV10, a lower cutoff and fewer points, take the gap from r²SCAN+rVV10's 2.544 to 2.556 eV, which no error bar here covers. Against the gap of the spectrum's own bands, HSE06's lies 3.2435 − 2.5440 = 0.6995 eV higher. Moving all their empty levels up by that puts their least direct gap at 2.545 + 0.700 = 3.24 eV.

For an error bar both were run again on a 2×1×1 mesh. First r²SCAN, then HSE06:

```
 k-point     1 :       0.0000    0.0000    0.0000
  band No.  band energies     occupation
    251       3.4155      2.00000
    252       3.6453      2.00000
    253       6.1950      0.00000
    254       6.3777      0.00000
 k-point     3 :       0.0000    0.0000    0.5000
  band No.  band energies     occupation
    251       3.3937      2.00000
    252       3.6336      2.00000
    253       6.1944      0.00000
    254       6.3763      0.00000
```

```
 k-point     1 :       0.0000    0.0000    0.0000
  band No.  band energies     occupation
    251       2.8658      2.00000
    252       3.2136      2.00000
    253       6.4897      0.00000
    254       6.6517      0.00000
 k-point     3 :       0.0000    0.0000    0.5000
  band No.  band energies     occupation
    251       2.8487      2.00000
    252       3.1979      2.00000
    253       6.4888      0.00000
    254       6.6505      0.00000
```

Here the gaps are 6.1944 − 3.6453 = 2.549 eV and 6.4888 − 3.2136 = 3.275 eV, so the hybrid's change is +0.726 eV. HSE06's gaps on the two meshes differ by |3.2435 − 3.2752| = 0.0317 eV.

Heavy atoms' orbitals make up part of the band edges, so r²SCAN was also run with spinors and spin–orbit coupling, self-consistently on a 2×2×1 mesh with the band edges' own points added. These are the edges without the coupling, and then with it, where each level holds one electron.

```
 k-point     1 :       0.0000    0.0000    0.0000
  band No.  band energies     occupation
    251       3.1893      2.00000
    252       3.4124      2.00000
    253       5.9697      0.00000
    254       6.1453      0.00000
 k-point     5 :       0.0000    0.0000    0.5000
  band No.  band energies     occupation
    251       3.1679      2.00000
    252       3.4009      2.00000
    253       5.9691      0.00000
    254       6.1440      0.00000
```

```
 k-point     1 :       0.0000    0.0000    0.0000
  band No.  band energies     occupation
    501       3.1862      1.00000
    502       3.1862      1.00000
    503       3.4115      1.00000
    504       3.4115      1.00000
    505       5.9589      0.00000
    506       5.9589      0.00000
    507       6.1341      0.00000
    508       6.1341      0.00000
 k-point     5 :       0.0000    0.0000    0.5000
  band No.  band energies     occupation
    501       3.1652      1.00000
    502       3.1652      1.00000
    503       3.4001      1.00000
    504       3.4001      1.00000
    505       5.9582      0.00000
    506       5.9582      0.00000
    507       6.1327      0.00000
    508       6.1327      0.00000
```

The gap goes from 5.9691 − 3.4124 = 2.557 eV to 5.9582 − 3.4115 = 2.547 eV, a change of -0.010 eV. Added to HSE06's gap, that gives 3.23 eV. The spectrum below leaves the coupling out.

#### Which transitions are allowed

A transition's oscillator strength along an axis is f = ΔE |r|² / (ħ²/2m), with r the dipole between its two states, read from VASP's file WAVEDER. It is added up over degenerate levels, for one spin. ħ²/2m is 3.810 eV Å². Here and below, physical constants are CODATA's. V1 is the highest filled band and C1 the lowest empty one. Here a transition counts as allowed if f reaches 0.05 along some axis, as forbidden if it stays under 0.001, and as weak in between. These are the lowest at the points of the further run, among those from at most the 11 highest filled bands to at most the 7 lowest empty ones, with r²SCAN+rVV10's own energies.

At (0.167, 0.167, 0.25):

| ΔE (eV) | From | To | r² along x, y, z (Å²) | f along x | f along y | f along z | Kind |
| --- | --- | --- | --- | --- | --- | --- | --- |
| 2.777 | V1 (O p 68% and Tl s 26%) | C1 (Nb d 83% and O p 13%) | 0.0001, 0.0008, 0.0001 | 0.0001 | 0.0006 | 0.0000 | forbidden |
| 2.927 | V1 (O p 68% and Tl s 26%) | C2 (Nb d 79% and O p 17%) | 0.0000, 0.0002, 0.0001 | 0.0000 | 0.0001 | 0.0001 | forbidden |
| 2.994 | V2 (O p 80% and Tl s 15%) | C1 (Nb d 83% and O p 13%) | 0.0001, 0.0004, 0.0001 | 0.0001 | 0.0003 | 0.0001 | forbidden |
| 3.081 | V3 (O p 82% and Tl s 14%) | C1 (Nb d 83% and O p 13%) | 0.0000, 0.0003, 0.0001 | 0.0000 | 0.0003 | 0.0001 | forbidden |
| 3.144 | V2 (O p 80% and Tl s 15%) | C2 (Nb d 79% and O p 17%) | 0.0001, 0.0001, 0.0000 | 0.0001 | 0.0001 | 0.0000 | forbidden |
| 3.191 | V1 (O p 68% and Tl s 26%) | C3 (Nb d 80% and O p 16%) | 0.0001, 0.0015, 0.0001 | 0.0001 | 0.0013 | 0.0001 | weak |
| 3.201 | V4 (O p 97%) | C1 (Nb d 83% and O p 13%) | 0.0000, 0.0006, 0.0000 | 0.0000 | 0.0005 | 0.0000 | forbidden |
| 3.231 | V3 (O p 82% and Tl s 14%) | C2 (Nb d 79% and O p 17%) | 0.0000, 0.0002, 0.0001 | 0.0000 | 0.0002 | 0.0001 | forbidden |
| 3.249 | V5 (O p 95%) | C1 (Nb d 83% and O p 13%) | 0.0000, 0.0012, 0.0001 | 0.0000 | 0.0011 | 0.0001 | weak |
| 3.278 | V6 (O p 98%) | C1 (Nb d 83% and O p 13%) | 0.0002, 0.0010, 0.0000 | 0.0001 | 0.0009 | 0.0000 | forbidden |
| 3.343 | V7 (O p 88%) | C1 (Nb d 83% and O p 13%) | 0.0000, 0.0003, 0.0002 | 0.0000 | 0.0003 | 0.0002 | forbidden |
| 3.351 | V4 (O p 97%) | C2 (Nb d 79% and O p 17%) | 0.0000, 0.0001, 0.0000 | 0.0000 | 0.0001 | 0.0000 | forbidden |

At Γ:

| ΔE (eV) | From | To | r² along x, y, z (Å²) | f along x | f along y | f along z | Kind |
| --- | --- | --- | --- | --- | --- | --- | --- |
| 2.545 | V1 (O p 68% and Tl s 27%) | C1 (Nb d 85% and O p 11%) | 0.0000, 0.0016, 0.0000 | 0.0000 | 0.0011 | 0.0000 | weak |
| 2.719 | V1 (O p 68% and Tl s 27%) | C2 (Nb d 79% and O p 17%) | 0.0000, 0.0002, 0.0001 | 0.0000 | 0.0002 | 0.0000 | forbidden |
| 2.771 | V2 (O p 82% and Tl s 14%) | C1 (Nb d 85% and O p 11%) | 0.0000, 0.0004, 0.0000 | 0.0000 | 0.0003 | 0.0000 | forbidden |
| 2.865 | V3 (O p 81% and Tl s 15%) | C1 (Nb d 85% and O p 11%) | 0.0000, 0.0001, 0.0001 | 0.0000 | 0.0001 | 0.0001 | forbidden |
| 2.945 | V2 (O p 82% and Tl s 14%) | C2 (Nb d 79% and O p 17%) | 0.0000, 0.0000, 0.0001 | 0.0000 | 0.0000 | 0.0001 | forbidden |
| 3.001 | V1 (O p 68% and Tl s 27%) | C3 (Nb d 82% and O p 14%) | 0.0001, 0.0022, 0.0000 | 0.0001 | 0.0017 | 0.0000 | weak |
| 3.010 | V4 (O p 97%) | C1 (Nb d 85% and O p 11%) | 0.0000, 0.0007, 0.0000 | 0.0000 | 0.0006 | 0.0000 | forbidden |
| 3.039 | V3 (O p 81% and Tl s 15%) | C2 (Nb d 79% and O p 17%) | 0.0000, 0.0000, 0.0001 | 0.0000 | 0.0000 | 0.0001 | forbidden |
| 3.053 | V5 (O p 96%) | C1 (Nb d 85% and O p 11%) | 0.0000, 0.0005, 0.0000 | 0.0000 | 0.0004 | 0.0000 | forbidden |
| 3.132 | V6 (O p 88%) | C1 (Nb d 85% and O p 11%) | 0.0000, 0.0002, 0.0001 | 0.0000 | 0.0001 | 0.0001 | forbidden |
| 3.185 | V4 (O p 97%) | C2 (Nb d 79% and O p 17%) | 0.0000, 0.0001, 0.0000 | 0.0000 | 0.0001 | 0.0000 | forbidden |
| 3.227 | V2 (O p 82% and Tl s 14%) | C3 (Nb d 82% and O p 14%) | 0.0000, 0.0042, 0.0000 | 0.0000 | 0.0035 | 0.0000 | weak |

At (0, 0, 0.5):

| ΔE (eV) | From | To | r² along x, y, z (Å²) | f along x | f along y | f along z | Kind |
| --- | --- | --- | --- | --- | --- | --- | --- |
| 2.556 | V1 (O p 67% and Tl s 27%) | C1 (Nb d 85% and O p 11%) | 0.0000, 0.0017, 0.0000 | 0.0000 | 0.0011 | 0.0000 | weak |
| 2.729 | V1 (O p 67% and Tl s 27%) | C2 (Nb d 79% and O p 17%) | 0.0000, 0.0007, 0.0000 | 0.0000 | 0.0005 | 0.0000 | forbidden |
| 2.792 | V2 (O p 82% and Tl s 14%) | C1 (Nb d 85% and O p 11%) | 0.0000, 0.0000, 0.0000 | 0.0000 | 0.0000 | 0.0000 | forbidden |
| 2.834 | V3 (O p 82% and Tl s 14%) | C1 (Nb d 85% and O p 11%) | 0.0001, 0.0000, 0.0001 | 0.0000 | 0.0000 | 0.0001 | forbidden |
| 2.965 | V2 (O p 82% and Tl s 14%) | C2 (Nb d 79% and O p 17%) | 0.0000, 0.0002, 0.0000 | 0.0000 | 0.0001 | 0.0000 | forbidden |
| 3.008 | V3 (O p 82% and Tl s 14%) | C2 (Nb d 79% and O p 17%) | 0.0000, 0.0001, 0.0000 | 0.0000 | 0.0001 | 0.0000 | forbidden |
| 3.009 | V4 (O p 97%) | C1 (Nb d 85% and O p 11%) | 0.0000, 0.0005, 0.0000 | 0.0000 | 0.0004 | 0.0000 | forbidden |
| 3.019 | V1 (O p 67% and Tl s 27%) | C3 (Nb d 82% and O p 15%) | 0.0000, 0.0000, 0.0001 | 0.0000 | 0.0000 | 0.0001 | forbidden |
| 3.054 | V5 (O p 96%) | C1 (Nb d 85% and O p 11%) | 0.0000, 0.0004, 0.0000 | 0.0000 | 0.0003 | 0.0000 | forbidden |
| 3.153 | V6 (O p 88%) | C1 (Nb d 85% and O p 11%) | 0.0000, 0.0000, 0.0001 | 0.0000 | 0.0000 | 0.0000 | forbidden |
| 3.183 | V4 (O p 97%) | C2 (Nb d 79% and O p 17%) | 0.0000, 0.0001, 0.0000 | 0.0000 | 0.0001 | 0.0000 | forbidden |
| 3.228 | V5 (O p 96%) | C2 (Nb d 79% and O p 17%) | 0.0000, 0.0000, 0.0000 | 0.0000 | 0.0000 | 0.0000 | forbidden |

The lowest transition, at Γ, goes from O p 68% and Tl s 27% to Nb d 85% and O p 11%. It is weak, with f = 0.001 along y. None of the transitions listed is allowed.

#### The spectrum

These are rows of VASP's imaginary part, every 0.1 eV and then every 0.5, on the 3×3×2 mesh, from just under the gap, before any shift.

```
  frequency dependent IMAGINARY DIELECTRIC FUNCTION (independent particle, no local field effects) density-density
     E(ev)      X         Y         Z
    2.300000    0.000000    0.000000    0.000000
    2.400000    0.000000    0.000000    0.000000
    2.500000    0.000000    0.000001    0.000000
    2.600000    0.000004    0.000053    0.000003
    2.700000    0.000058    0.000711    0.000046
    2.800000    0.000120    0.001462    0.000109
    2.900000    0.000164    0.001880    0.000205
    3.000000    0.000443    0.003125    0.000371
    3.100000    0.000904    0.003360    0.000672
    3.200000    0.002163    0.007102    0.001490
    3.300000    0.010094    0.013788    0.004917
    3.400000    0.064068    0.092613    0.012269
    3.500000    0.226699    0.343589    0.023507
    3.600000    0.236829    0.353813    0.030048
    3.700000    0.267667    0.338148    0.051969
    3.800000    0.521442    1.124621    0.105688
    3.900000    0.846178    2.537952    0.177264
    4.000000    1.473303    3.488897    0.244634
    4.100000    2.596895    3.385937    0.363506
    4.200000    3.017160    2.759995    0.457958
    4.300000    2.840060    3.557691    0.638717
    4.400000    3.899005    4.654908    0.958048
    4.500000    5.306232    5.449272    1.527188
    4.600000    7.065073    5.606363    2.246375
    4.700000    7.414516    5.898058    2.863482
    4.800000    7.049664    6.210174    3.887886
    4.900000    7.831858    6.153711    4.746115
    5.000000    8.364992    7.154329    5.631338
    5.100000    8.760075    8.062479    6.634683
    5.200000    9.219547    7.489946    7.384870
    5.300000    9.860757    6.830630    8.361462
    5.400000   10.442374    6.661169    9.255990
    5.500000    9.918183    6.502638    9.639092
    5.600000    9.245106    6.119219   10.273000
    5.700000    9.082631    5.422428   10.578978
    5.800000    8.621201    5.206300   10.026731
    5.900000    7.351083    5.121018    9.031577
    6.000000    6.216663    4.715700    7.959318
    6.100000    5.092186    4.400281    7.195702
    6.200000    4.419971    4.509527    6.539073
    6.300000    3.879659    4.895632    5.938649
    6.400000    3.461041    4.488370    5.476645
    6.500000    3.215775    4.185895    5.338606
    6.600000    3.042239    4.021687    5.474267
    6.700000    3.074264    3.977047    5.553397
    6.800000    2.887671    3.692675    5.176541
    6.900000    2.460504    3.445444    4.530949
    7.000000    2.270807    3.468490    4.152369
    7.100000    2.125845    3.085394    4.067916
    7.200000    2.056826    3.029720    3.950003
    7.300000    2.114846    3.027264    3.635521
    7.400000    2.128775    2.821392    3.331661
    7.500000    2.296115    2.706108    3.329179
    7.600000    2.766999    2.833734    3.198269
    7.700000    2.737766    2.842043    3.139073
    7.800000    2.710463    2.727889    3.184507
    7.900000    3.670986    2.872067    3.146179
    8.000000    3.957947    2.609225    3.294033
    8.100000    3.596362    2.448010    3.444794
    8.200000    3.803354    2.410618    3.452164
    8.300000    4.538746    2.524031    3.499844
    8.400000    4.587729    2.686269    3.729846
    8.500000    4.353429    3.059424    3.895899
    8.600000    4.627399    3.728761    3.975642
    8.700000    5.697475    4.307178    3.899303
    8.800000    6.922572    4.554740    3.923903
    8.900000    7.546527    4.221311    4.090344
    9.000000    8.164946    3.928327    4.217807
    9.100000    7.365291    3.706965    4.497964
    9.200000    5.533275    3.813618    4.525709
    9.300000    4.052584    3.922585    4.442704
    9.400000    3.303978    3.862073    4.800969
    9.500000    2.863034    3.705413    5.188487
    9.600000    2.729516    3.471873    4.808512
    9.700000    2.579148    3.325826    4.322441
    9.800000    2.438606    3.202465    3.883636
    9.900000    2.154201    3.168534    3.567070
   10.000000    1.987687    3.062357    3.560522
   10.100000    1.950051    2.806932    3.510682
   10.200000    1.875072    2.697171    3.343758
   10.300000    1.834273    2.710020    3.180240
   10.400000    1.766632    2.625809    3.068952
   10.500000    1.722406    2.595628    2.978043
   10.600000    1.732974    2.646253    3.022322
   10.700000    1.709892    2.822454    2.695569
   10.800000    1.690770    2.850656    2.477176
   10.900000    1.674242    2.714170    2.389054
   11.000000    1.609135    2.683352    2.260553
   11.100000    1.628036    2.536334    2.207408
   11.200000    1.664235    2.354507    2.145623
   11.300000    1.701624    2.272979    2.078063
   11.400000    1.739724    2.219477    2.051130
   11.500000    1.748839    2.195210    1.999234
   11.600000    1.678266    2.147383    1.923740
   11.700000    1.685092    2.035447    1.910810
   11.800000    1.781770    1.945009    1.866734
   11.900000    1.864954    1.943149    1.803193
   12.000000    1.958815    1.899718    1.732118
   12.100000    1.847622    1.833172    1.617575
   12.200000    1.782772    1.801550    1.483914
   12.300000    1.832177    1.764779    1.425418
   12.400000    1.779100    1.782110    1.393140
   12.500000    1.695639    1.741414    1.382429
   13.000000    1.511194    1.407971    1.344584
   13.500000    1.502650    1.385312    1.324535
   14.000000    1.436384    1.367317    1.279228
   14.500000    1.419517    1.439219    1.359484
   15.000000    1.288660    1.178423    1.198510
   15.500000    1.249653    1.089790    1.167780
   16.000000    1.141672    1.064569    1.103085
   16.500000    1.130180    1.116787    1.195715
   17.000000    1.167930    1.188219    1.305227
   17.500000    1.126692    1.223452    1.267638
   18.000000    1.166563    1.260430    1.212120
   18.500000    1.343743    1.234160    1.302035
   19.000000    1.473410    1.438942    1.420210
   19.500000    1.646718    1.635530    1.830910
   20.000000    1.611352    1.501787    1.622348
   20.500000    1.698641    1.762561    1.357251
   21.000000    1.841985    2.184196    1.413974
   21.500000    1.744451    2.085100    1.661263
   22.000000    1.604490    1.719730    1.977319
   22.500000    1.599647    1.219111    1.607103
   23.000000    1.845702    2.059090    1.793405
   23.500000    1.219129    1.243950    0.996474
   24.000000    0.852703    0.979524    0.904572
```

Every transition under 30 eV was moved up by the 0.700 eV that brings the gap to HSE06's, with its dipole kept, and ε₁ was found again. That takes the mean static permittivity from 4.84 to 4.50, with principal values from 4.37 to 4.73.

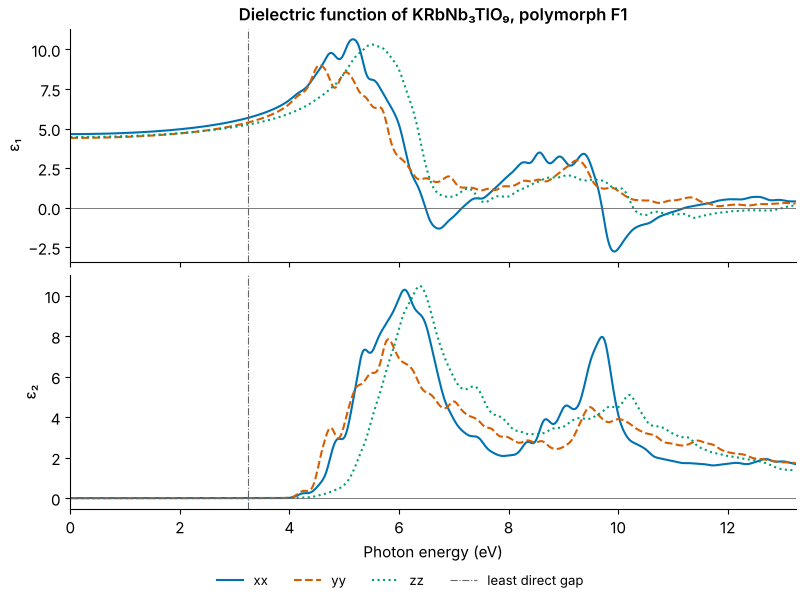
Ordering F1-7 (P1). The real (top) and imaginary (bottom) diagonal parts of the dielectric tensor from independent transitions in r²SCAN+rVV10, moved up by 0.70 eV to HSE06's gap, smoothed by 0.05 eV.

The table gives the tensor that results, in the axes above, each value as a mean over 0.02 eV. The complex index is n + ik = √ε, the absorption coefficient is α = 4πk/λ, and the reflectance face on is |(√ε − 1)/(√ε + 1)|². In the table n, k and α are those of the mean of the tensor's diagonal, and R is the mean over its three principal polarisations.

| Energy (eV) | ε₁ xx | ε₁ yy | ε₁ zz | ε₁ xy | ε₁ xz | ε₁ yz | ε₂ xx | ε₂ yy | ε₂ zz | ε₂ xy | ε₂ xz | ε₂ yz | n | k | α (1/µm) | R (%) |
| --- | --- | --- | --- | --- | --- | --- | --- | --- | --- | --- | --- | --- | --- | --- | --- | --- |
| 0.0 | 4.65 | 4.41 | 4.46 | 0.00 | 0.15 | -0.01 | 0.00 | 0.00 | 0.00 | 0.00 | 0.00 | 0.00 | 2.122 | 0.000 | 0.00 | 12.9 |
| 0.5 | 4.67 | 4.42 | 4.47 | 0.00 | 0.15 | -0.01 | 0.00 | 0.00 | 0.00 | 0.00 | 0.00 | 0.00 | 2.126 | 0.000 | 0.00 | 13.0 |
| 1.0 | 4.72 | 4.47 | 4.52 | 0.00 | 0.16 | -0.01 | 0.00 | 0.00 | 0.00 | 0.00 | 0.00 | 0.00 | 2.137 | 0.000 | 0.00 | 13.1 |
| 1.5 | 4.81 | 4.56 | 4.59 | 0.00 | 0.16 | -0.01 | 0.00 | 0.00 | 0.00 | 0.00 | 0.00 | 0.00 | 2.157 | 0.000 | 0.00 | 13.4 |
| 2.0 | 4.95 | 4.69 | 4.71 | 0.00 | 0.18 | -0.01 | 0.00 | 0.00 | 0.00 | 0.00 | 0.00 | 0.00 | 2.187 | 0.000 | 0.00 | 13.9 |
| 2.3 | 5.07 | 4.80 | 4.80 | 0.00 | 0.19 | -0.01 | 0.00 | 0.00 | 0.00 | 0.00 | 0.00 | 0.00 | 2.211 | 0.000 | 0.00 | 14.2 |
| 2.4 | 5.12 | 4.84 | 4.83 | 0.00 | 0.19 | -0.01 | 0.00 | 0.00 | 0.00 | 0.00 | 0.00 | 0.00 | 2.220 | 0.000 | 0.00 | 14.4 |
| 2.5 | 5.16 | 4.89 | 4.87 | 0.00 | 0.19 | -0.01 | 0.00 | 0.00 | 0.00 | 0.00 | 0.00 | 0.00 | 2.230 | 0.000 | 0.00 | 14.5 |
| 2.6 | 5.22 | 4.94 | 4.91 | 0.00 | 0.20 | -0.01 | 0.00 | 0.00 | 0.00 | 0.00 | 0.00 | 0.00 | 2.241 | 0.000 | 0.00 | 14.6 |
| 2.7 | 5.27 | 4.99 | 4.95 | 0.00 | 0.20 | -0.01 | 0.00 | 0.00 | 0.00 | 0.00 | 0.00 | 0.00 | 2.252 | 0.000 | 0.00 | 14.8 |
| 2.8 | 5.33 | 5.05 | 5.00 | 0.00 | 0.21 | -0.01 | 0.00 | 0.00 | 0.00 | 0.00 | 0.00 | 0.00 | 2.264 | 0.000 | 0.00 | 15.0 |
| 2.9 | 5.40 | 5.11 | 5.05 | 0.00 | 0.21 | -0.01 | 0.00 | 0.00 | 0.00 | 0.00 | 0.00 | 0.00 | 2.277 | 0.000 | 0.00 | 15.2 |
| 3.0 | 5.47 | 5.18 | 5.10 | 0.00 | 0.22 | -0.01 | 0.00 | 0.00 | 0.00 | 0.00 | 0.00 | 0.00 | 2.291 | 0.000 | 0.00 | 15.4 |
| 3.1 | 5.55 | 5.26 | 5.16 | 0.00 | 0.23 | -0.01 | 0.00 | 0.00 | 0.00 | 0.00 | 0.00 | 0.00 | 2.306 | 0.000 | 0.00 | 15.6 |
| 3.2 | 5.63 | 5.34 | 5.22 | 0.00 | 0.24 | -0.01 | 0.00 | 0.00 | 0.00 | 0.00 | 0.00 | 0.00 | 2.323 | 0.000 | 0.00 | 15.8 |
| 3.3 | 5.73 | 5.43 | 5.28 | 0.00 | 0.24 | -0.01 | 0.00 | 0.00 | 0.00 | 0.00 | 0.00 | 0.00 | 2.341 | 0.000 | 0.00 | 16.1 |
| 3.4 | 5.83 | 5.53 | 5.35 | 0.00 | 0.25 | -0.01 | 0.00 | 0.00 | 0.00 | 0.00 | 0.00 | 0.00 | 2.360 | 0.000 | 0.00 | 16.4 |
| 3.5 | 5.94 | 5.65 | 5.43 | 0.00 | 0.26 | -0.01 | 0.00 | 0.00 | 0.00 | 0.00 | 0.00 | 0.00 | 2.382 | 0.000 | 0.00 | 16.7 |
| 3.6 | 6.07 | 5.77 | 5.52 | 0.00 | 0.28 | -0.01 | 0.00 | 0.00 | 0.00 | 0.00 | 0.00 | 0.00 | 2.405 | 0.000 | 0.01 | 17.0 |
| 3.7 | 6.21 | 5.92 | 5.61 | 0.00 | 0.29 | -0.01 | 0.00 | 0.00 | 0.00 | 0.00 | 0.00 | 0.00 | 2.431 | 0.000 | 0.01 | 17.4 |
| 3.8 | 6.37 | 6.09 | 5.71 | 0.00 | 0.30 | -0.01 | 0.00 | 0.00 | 0.00 | 0.00 | 0.00 | 0.00 | 2.461 | 0.000 | 0.01 | 17.8 |
| 3.9 | 6.56 | 6.29 | 5.82 | 0.00 | 0.32 | -0.01 | 0.00 | 0.01 | 0.00 | 0.00 | 0.00 | 0.00 | 2.495 | 0.001 | 0.03 | 18.3 |
| 4.0 | 6.79 | 6.55 | 5.95 | 0.01 | 0.34 | -0.01 | 0.01 | 0.01 | 0.00 | 0.00 | 0.00 | 0.00 | 2.536 | 0.002 | 0.08 | 18.8 |
| 4.1 | 7.09 | 6.90 | 6.09 | 0.02 | 0.37 | -0.01 | 0.06 | 0.09 | 0.01 | 0.01 | 0.00 | 0.00 | 2.587 | 0.010 | 0.43 | 19.5 |
| 4.2 | 7.34 | 7.19 | 6.24 | 0.00 | 0.41 | -0.01 | 0.23 | 0.33 | 0.02 | 0.06 | 0.01 | 0.00 | 2.632 | 0.037 | 1.57 | 20.1 |
| 4.3 | 7.54 | 7.38 | 6.41 | -0.09 | 0.43 | -0.01 | 0.24 | 0.36 | 0.03 | 0.02 | 0.03 | -0.01 | 2.667 | 0.040 | 1.73 | 20.6 |
| 4.4 | 8.00 | 8.06 | 6.63 | -0.06 | 0.47 | -0.01 | 0.27 | 0.36 | 0.05 | -0.08 | 0.03 | -0.01 | 2.750 | 0.041 | 1.83 | 21.7 |
| 4.5 | 8.51 | 9.03 | 6.86 | 0.00 | 0.52 | -0.01 | 0.53 | 1.18 | 0.11 | -0.15 | 0.04 | -0.02 | 2.854 | 0.106 | 4.83 | 23.1 |
| 4.6 | 8.98 | 8.96 | 7.09 | 0.24 | 0.58 | 0.03 | 0.84 | 2.47 | 0.18 | -0.16 | 0.09 | -0.01 | 2.896 | 0.201 | 9.36 | 23.9 |
| 4.7 | 9.73 | 8.54 | 7.37 | 0.39 | 0.64 | 0.01 | 1.45 | 3.41 | 0.25 | 0.23 | 0.15 | 0.05 | 2.937 | 0.290 | 13.80 | 24.7 |
| 4.8 | 9.79 | 7.38 | 7.66 | -0.09 | 0.66 | -0.05 | 2.64 | 3.44 | 0.37 | 0.56 | 0.26 | 0.03 | 2.901 | 0.371 | 18.03 | 24.6 |
| 4.9 | 9.26 | 7.89 | 8.01 | -0.43 | 0.62 | -0.07 | 3.01 | 2.76 | 0.46 | 0.14 | 0.29 | -0.01 | 2.918 | 0.356 | 17.68 | 24.7 |
| 5.0 | 9.71 | 8.64 | 8.48 | -0.22 | 0.65 | -0.05 | 2.82 | 3.58 | 0.64 | -0.08 | 0.30 | -0.06 | 3.016 | 0.389 | 19.73 | 26.0 |
| 5.1 | 10.65 | 8.44 | 9.02 | -0.19 | 0.72 | 0.04 | 3.89 | 4.69 | 0.96 | -0.01 | 0.34 | -0.06 | 3.104 | 0.512 | 26.48 | 27.7 |
| 5.2 | 10.65 | 7.85 | 9.55 | -0.30 | 0.77 | -0.01 | 5.34 | 5.48 | 1.54 | -0.02 | 0.41 | 0.01 | 3.128 | 0.659 | 34.71 | 28.8 |
| 5.3 | 9.98 | 7.12 | 9.83 | -0.51 | 0.91 | 0.01 | 7.10 | 5.58 | 2.25 | -0.36 | 0.50 | -0.09 | 3.101 | 0.802 | 43.10 | 29.3 |
| 5.4 | 8.24 | 7.03 | 10.16 | 0.07 | 0.93 | 0.14 | 7.39 | 5.90 | 2.88 | -0.82 | 0.79 | -0.04 | 3.043 | 0.886 | 48.48 | 29.4 |
| 5.5 | 8.11 | 6.39 | 10.36 | 0.55 | 0.91 | 0.13 | 7.06 | 6.23 | 3.90 | -0.33 | 0.95 | 0.17 | 3.030 | 0.946 | 52.72 | 29.7 |
| 5.6 | 7.92 | 6.27 | 10.19 | 0.40 | 0.82 | -0.10 | 7.83 | 6.15 | 4.76 | 0.02 | 1.17 | 0.13 | 3.031 | 1.030 | 58.48 | 30.2 |
| 5.7 | 7.26 | 6.41 | 10.12 | 0.26 | 0.85 | 0.00 | 8.34 | 7.14 | 5.61 | 0.09 | 1.42 | 0.04 | 3.044 | 1.155 | 66.71 | 31.4 |
| 5.8 | 6.68 | 4.84 | 9.75 | 0.13 | 0.48 | -0.03 | 8.76 | 8.05 | 6.62 | 0.16 | 1.91 | 0.14 | 2.970 | 1.315 | 77.29 | 32.5 |
| 5.9 | 6.09 | 3.61 | 9.31 | 0.03 | -0.06 | -0.14 | 9.23 | 7.46 | 7.38 | 0.00 | 1.91 | 0.16 | 2.877 | 1.394 | 83.38 | 32.8 |
| 6.0 | 5.33 | 3.17 | 8.78 | 0.13 | -0.35 | -0.24 | 9.88 | 6.85 | 8.37 | -0.02 | 1.82 | 0.05 | 2.821 | 1.483 | 90.17 | 33.2 |
| 6.1 | 3.86 | 2.93 | 7.74 | 0.21 | -0.68 | -0.20 | 10.45 | 6.68 | 9.27 | -0.01 | 1.87 | -0.02 | 2.728 | 1.613 | 99.70 | 34.0 |
| 6.2 | 2.32 | 2.45 | 6.73 | 0.22 | -1.23 | -0.27 | 9.91 | 6.53 | 9.67 | 0.16 | 1.60 | -0.06 | 2.583 | 1.684 | 105.85 | 34.4 |
| 6.3 | 1.66 | 1.87 | 5.70 | 0.15 | -1.39 | -0.23 | 9.24 | 6.11 | 10.28 | 0.20 | 1.12 | -0.27 | 2.466 | 1.733 | 110.63 | 34.6 |
| 6.4 | 0.92 | 1.76 | 4.02 | 0.04 | -1.45 | -0.04 | 9.08 | 5.43 | 10.59 | 0.34 | 0.81 | -0.27 | 2.334 | 1.793 | 116.28 | 34.6 |
| 6.5 | -0.25 | 1.90 | 2.48 | -0.21 | -1.41 | 0.00 | 8.58 | 5.21 | 10.00 | 0.25 | 0.44 | -0.25 | 2.171 | 1.826 | 120.29 | 34.9 |
| 6.6 | -1.10 | 1.71 | 1.38 | -0.21 | -1.28 | 0.11 | 7.37 | 5.11 | 9.03 | -0.02 | 0.16 | -0.22 | 1.983 | 1.808 | 120.93 | 34.9 |
| 6.7 | -1.34 | 1.58 | 0.92 | -0.01 | -1.02 | 0.14 | 6.22 | 4.71 | 7.96 | -0.07 | 0.04 | -0.13 | 1.830 | 1.721 | 116.90 | 33.7 |
| 6.8 | -1.26 | 1.77 | 0.72 | 0.05 | -0.95 | 0.09 | 5.07 | 4.40 | 7.17 | 0.05 | 0.04 | -0.06 | 1.728 | 1.605 | 110.65 | 31.9 |
| 6.9 | -0.82 | 2.06 | 0.68 | -0.05 | -0.94 | 0.09 | 4.40 | 4.50 | 6.50 | 0.09 | 0.02 | -0.10 | 1.706 | 1.506 | 105.32 | 30.1 |
| 7.0 | -0.58 | 1.71 | 0.69 | -0.03 | -0.93 | 0.09 | 3.88 | 4.89 | 5.95 | 0.03 | -0.17 | -0.06 | 1.666 | 1.473 | 104.51 | 29.5 |
| 7.1 | -0.18 | 1.25 | 0.91 | -0.02 | -0.76 | 0.07 | 3.46 | 4.48 | 5.48 | 0.10 | -0.23 | -0.10 | 1.611 | 1.390 | 100.00 | 27.2 |
| 7.2 | 0.14 | 1.27 | 1.16 | -0.15 | -0.73 | 0.18 | 3.22 | 4.20 | 5.34 | 0.09 | -0.24 | -0.12 | 1.611 | 1.320 | 96.30 | 25.4 |
| 7.3 | 0.45 | 1.28 | 1.24 | -0.15 | -0.67 | 0.22 | 3.05 | 4.02 | 5.47 | -0.06 | -0.37 | 0.03 | 1.626 | 1.286 | 95.14 | 24.2 |
| 7.4 | 0.63 | 1.21 | 0.85 | -0.06 | -0.53 | 0.13 | 3.07 | 3.96 | 5.56 | -0.09 | -0.43 | 0.06 | 1.611 | 1.303 | 97.74 | 24.2 |
| 7.5 | 0.53 | 1.04 | 0.37 | -0.02 | -0.34 | 0.15 | 2.88 | 3.69 | 5.16 | -0.11 | -0.47 | 0.06 | 1.519 | 1.288 | 97.89 | 23.8 |
| 7.6 | 0.73 | 1.22 | 0.33 | 0.11 | -0.20 | 0.11 | 2.46 | 3.46 | 4.51 | -0.07 | -0.32 | 0.15 | 1.469 | 1.183 | 91.10 | 21.3 |
| 7.7 | 1.07 | 1.13 | 0.59 | 0.07 | -0.24 | 0.01 | 2.27 | 3.46 | 4.16 | 0.08 | -0.24 | 0.13 | 1.476 | 1.117 | 87.14 | 19.6 |
| 7.8 | 1.37 | 1.13 | 0.75 | 0.00 | -0.23 | 0.00 | 2.13 | 3.08 | 4.07 | 0.08 | -0.25 | 0.07 | 1.477 | 1.047 | 82.80 | 18.0 |
| 7.9 | 1.73 | 1.38 | 0.69 | -0.06 | -0.20 | 0.03 | 2.07 | 3.03 | 3.96 | 0.05 | -0.25 | 0.08 | 1.507 | 1.002 | 80.20 | 17.3 |
| 8.0 | 2.03 | 1.33 | 0.68 | -0.04 | -0.17 | -0.01 | 2.11 | 3.02 | 3.64 | -0.02 | -0.24 | 0.11 | 1.511 | 0.967 | 78.45 | 16.9 |
| 8.1 | 2.33 | 1.38 | 0.92 | 0.03 | -0.11 | -0.04 | 2.12 | 2.82 | 3.34 | -0.02 | -0.25 | 0.08 | 1.534 | 0.900 | 73.87 | 15.7 |
| 8.2 | 2.74 | 1.58 | 1.13 | 0.08 | -0.01 | -0.05 | 2.28 | 2.70 | 3.31 | 0.08 | -0.20 | 0.07 | 1.601 | 0.864 | 71.77 | 15.5 |
| 8.3 | 2.93 | 1.75 | 1.23 | -0.04 | 0.00 | -0.08 | 2.75 | 2.83 | 3.20 | 0.21 | -0.05 | 0.04 | 1.659 | 0.883 | 74.26 | 16.1 |
| 8.4 | 2.72 | 1.62 | 1.46 | -0.22 | -0.11 | -0.09 | 2.75 | 2.84 | 3.14 | 0.12 | 0.00 | -0.01 | 1.648 | 0.884 | 75.29 | 15.9 |
| 8.5 | 3.35 | 1.76 | 1.58 | -0.29 | -0.14 | -0.06 | 2.71 | 2.71 | 3.18 | -0.02 | -0.03 | -0.07 | 1.712 | 0.837 | 72.13 | 15.7 |
| 8.6 | 3.56 | 1.76 | 1.74 | -0.23 | -0.16 | 0.03 | 3.69 | 2.88 | 3.16 | -0.29 | -0.04 | -0.06 | 1.782 | 0.909 | 79.27 | 17.1 |
| 8.7 | 2.81 | 1.62 | 1.90 | 0.08 | -0.17 | 0.03 | 3.97 | 2.64 | 3.29 | -0.29 | -0.05 | 0.01 | 1.736 | 0.950 | 83.81 | 17.2 |
| 8.8 | 2.81 | 1.86 | 1.92 | 0.17 | -0.21 | 0.00 | 3.59 | 2.44 | 3.44 | -0.13 | -0.07 | 0.02 | 1.739 | 0.908 | 81.01 | 16.5 |
| 8.9 | 3.28 | 2.13 | 1.87 | 0.13 | -0.19 | 0.01 | 3.82 | 2.41 | 3.47 | 0.00 | -0.16 | 0.01 | 1.799 | 0.899 | 81.11 | 16.8 |
| 9.0 | 3.14 | 2.42 | 2.02 | 0.08 | -0.10 | -0.01 | 4.55 | 2.53 | 3.49 | -0.03 | -0.19 | 0.03 | 1.852 | 0.951 | 86.77 | 17.9 |
| 9.1 | 2.59 | 2.65 | 2.05 | 0.17 | -0.03 | -0.04 | 4.56 | 2.68 | 3.73 | 0.01 | -0.16 | 0.02 | 1.847 | 0.990 | 91.34 | 18.7 |
| 9.2 | 2.76 | 2.99 | 1.96 | 0.13 | 0.06 | -0.04 | 4.32 | 3.05 | 3.90 | 0.17 | -0.09 | -0.02 | 1.887 | 0.996 | 92.85 | 19.2 |
| 9.3 | 3.28 | 2.98 | 1.78 | -0.04 | 0.03 | 0.00 | 4.65 | 3.70 | 3.97 | 0.19 | 0.06 | -0.06 | 1.947 | 1.055 | 99.43 | 20.7 |
| 9.4 | 3.49 | 2.67 | 1.69 | -0.10 | -0.07 | 0.05 | 5.74 | 4.29 | 3.91 | 0.12 | 0.15 | -0.04 | 1.994 | 1.165 | 111.03 | 22.7 |
| 9.5 | 2.76 | 1.86 | 1.77 | -0.17 | -0.26 | 0.08 | 6.90 | 4.57 | 3.91 | 0.07 | 0.13 | 0.06 | 1.961 | 1.308 | 125.97 | 24.8 |
| 9.6 | 1.67 | 1.35 | 1.77 | -0.16 | -0.31 | -0.05 | 7.50 | 4.22 | 4.09 | -0.06 | -0.07 | 0.13 | 1.884 | 1.397 | 135.97 | 26.0 |
| 9.7 | 0.25 | 1.21 | 1.73 | -0.09 | -0.15 | -0.14 | 8.16 | 3.95 | 4.22 | -0.10 | -0.14 | -0.01 | 1.817 | 1.497 | 147.17 | 27.5 |
| 9.8 | -2.03 | 1.20 | 1.60 | -0.05 | -0.15 | -0.06 | 7.40 | 3.71 | 4.51 | -0.12 | 0.03 | -0.08 | 1.654 | 1.574 | 156.33 | 29.6 |
| 9.9 | -2.86 | 1.30 | 1.22 | 0.03 | -0.33 | -0.01 | 5.53 | 3.82 | 4.53 | -0.14 | -0.05 | -0.07 | 1.502 | 1.540 | 154.51 | 31.1 |
| 10.0 | -2.65 | 1.06 | 1.23 | 0.09 | -0.29 | 0.04 | 4.06 | 3.92 | 4.43 | -0.05 | -0.19 | -0.06 | 1.418 | 1.459 | 147.87 | 31.4 |
| 10.1 | -2.09 | 0.81 | 1.21 | 0.06 | -0.27 | 0.04 | 3.30 | 3.86 | 4.80 | 0.01 | -0.25 | 0.02 | 1.407 | 1.416 | 144.93 | 31.1 |
| 10.2 | -1.63 | 0.60 | 0.57 | 0.02 | -0.17 | -0.06 | 2.86 | 3.71 | 5.20 | 0.02 | -0.37 | -0.01 | 1.374 | 1.428 | 147.66 | 31.2 |
| 10.3 | -1.28 | 0.48 | -0.21 | -0.01 | 0.00 | 0.02 | 2.72 | 3.48 | 4.81 | 0.00 | -0.34 | -0.09 | 1.294 | 1.418 | 148.08 | 30.4 |
| 10.4 | -1.13 | 0.47 | -0.40 | 0.00 | 0.03 | 0.05 | 2.58 | 3.33 | 4.32 | 0.00 | -0.25 | -0.03 | 1.240 | 1.375 | 144.89 | 29.5 |
| 10.5 | -1.04 | 0.45 | -0.52 | -0.03 | 0.06 | 0.08 | 2.44 | 3.20 | 3.88 | -0.02 | -0.25 | -0.01 | 1.188 | 1.335 | 142.04 | 28.9 |
| 10.6 | -0.94 | 0.45 | -0.31 | 0.01 | 0.14 | 0.05 | 2.15 | 3.16 | 3.57 | -0.05 | -0.20 | 0.07 | 1.164 | 1.272 | 136.65 | 27.6 |
| 10.7 | -0.66 | 0.29 | -0.24 | 0.03 | 0.13 | -0.03 | 1.99 | 3.06 | 3.56 | -0.01 | -0.08 | 0.03 | 1.156 | 1.241 | 134.54 | 26.4 |
| 10.8 | -0.50 | 0.30 | -0.32 | -0.01 | 0.06 | 0.00 | 1.95 | 2.81 | 3.51 | -0.02 | -0.04 | -0.01 | 1.139 | 1.211 | 132.60 | 25.3 |
| 10.9 | -0.37 | 0.44 | -0.43 | 0.04 | 0.04 | 0.02 | 1.88 | 2.71 | 3.35 | -0.04 | -0.06 | 0.02 | 1.124 | 1.177 | 130.06 | 24.3 |
| 11.0 | -0.26 | 0.46 | -0.42 | 0.04 | 0.03 | -0.02 | 1.84 | 2.71 | 3.18 | 0.00 | -0.03 | 0.04 | 1.118 | 1.151 | 128.29 | 23.5 |
| 11.1 | -0.16 | 0.49 | -0.43 | 0.02 | -0.03 | -0.04 | 1.76 | 2.61 | 3.06 | 0.01 | -0.05 | -0.01 | 1.105 | 1.121 | 126.10 | 22.7 |
| 11.2 | -0.02 | 0.60 | -0.36 | 0.01 | -0.02 | 0.00 | 1.72 | 2.60 | 2.99 | 0.00 | -0.11 | -0.03 | 1.120 | 1.087 | 123.44 | 21.4 |
| 11.3 | 0.06 | 0.65 | -0.54 | 0.02 | 0.05 | 0.03 | 1.73 | 2.66 | 3.02 | 0.00 | -0.13 | -0.01 | 1.125 | 1.099 | 125.82 | 21.6 |
| 11.4 | 0.13 | 0.62 | -0.68 | 0.01 | 0.09 | 0.03 | 1.71 | 2.83 | 2.69 | 0.01 | -0.07 | 0.02 | 1.103 | 1.093 | 126.26 | 21.9 |
| 11.5 | 0.19 | 0.38 | -0.54 | 0.00 | 0.07 | -0.01 | 1.69 | 2.84 | 2.47 | -0.01 | -0.03 | 0.04 | 1.082 | 1.078 | 125.61 | 21.5 |
| 11.6 | 0.24 | 0.29 | -0.48 | 0.02 | 0.06 | -0.02 | 1.67 | 2.71 | 2.39 | -0.01 | -0.02 | 0.02 | 1.067 | 1.058 | 124.38 | 21.0 |
| 11.7 | 0.31 | 0.23 | -0.41 | 0.02 | 0.05 | -0.05 | 1.61 | 2.69 | 2.26 | 0.01 | -0.01 | 0.01 | 1.055 | 1.035 | 122.79 | 20.4 |
| 11.8 | 0.43 | 0.08 | -0.34 | -0.01 | 0.03 | -0.03 | 1.63 | 2.53 | 2.20 | -0.01 | 0.00 | -0.03 | 1.044 | 1.016 | 121.53 | 19.8 |
| 11.9 | 0.48 | 0.11 | -0.30 | 0.02 | 0.02 | -0.01 | 1.67 | 2.36 | 2.15 | -0.02 | 0.00 | -0.02 | 1.038 | 0.990 | 119.45 | 19.2 |
| 12.0 | 0.53 | 0.15 | -0.26 | 0.04 | 0.01 | 0.00 | 1.70 | 2.27 | 2.07 | -0.01 | 0.00 | -0.02 | 1.039 | 0.970 | 117.99 | 18.7 |
| 12.1 | 0.54 | 0.19 | -0.21 | 0.05 | 0.01 | -0.01 | 1.74 | 2.21 | 2.05 | 0.01 | -0.01 | 0.00 | 1.044 | 0.958 | 117.44 | 18.2 |
| 12.2 | 0.52 | 0.20 | -0.22 | 0.02 | 0.01 | -0.02 | 1.75 | 2.19 | 2.00 | 0.03 | -0.03 | -0.03 | 1.038 | 0.955 | 118.04 | 18.3 |
| 12.3 | 0.53 | 0.16 | -0.18 | 0.02 | 0.04 | 0.00 | 1.67 | 2.16 | 1.93 | 0.01 | -0.03 | -0.03 | 1.024 | 0.938 | 116.88 | 17.9 |
| 12.4 | 0.65 | 0.13 | -0.15 | 0.02 | 0.05 | 0.01 | 1.69 | 2.04 | 1.91 | 0.04 | 0.01 | -0.04 | 1.025 | 0.917 | 115.23 | 17.4 |
| 12.5 | 0.69 | 0.19 | -0.17 | -0.01 | 0.05 | 0.04 | 1.78 | 1.94 | 1.87 | 0.02 | 0.05 | -0.02 | 1.028 | 0.906 | 114.82 | 17.2 |
| 12.6 | 0.69 | 0.24 | -0.17 | 0.01 | -0.01 | 0.03 | 1.87 | 1.94 | 1.80 | 0.01 | 0.08 | 0.02 | 1.034 | 0.904 | 115.47 | 17.1 |
| 12.7 | 0.55 | 0.21 | -0.18 | 0.00 | -0.07 | 0.00 | 1.96 | 1.90 | 1.73 | 0.03 | 0.06 | 0.02 | 1.017 | 0.916 | 117.95 | 17.7 |
| 12.8 | 0.44 | 0.25 | -0.18 | -0.02 | -0.10 | -0.01 | 1.84 | 1.84 | 1.62 | 0.02 | 0.00 | -0.01 | 0.986 | 0.896 | 116.24 | 17.5 |
| 12.9 | 0.50 | 0.25 | -0.11 | -0.01 | -0.09 | 0.01 | 1.78 | 1.80 | 1.49 | 0.01 | -0.05 | 0.00 | 0.979 | 0.863 | 112.85 | 16.6 |
| 13.0 | 0.48 | 0.30 | -0.01 | -0.01 | -0.04 | 0.00 | 1.83 | 1.76 | 1.42 | 0.02 | -0.09 | 0.01 | 0.986 | 0.847 | 111.59 | 15.9 |
| 13.1 | 0.40 | 0.30 | 0.08 | -0.03 | 0.01 | 0.00 | 1.78 | 1.78 | 1.39 | 0.02 | -0.08 | -0.01 | 0.982 | 0.840 | 111.54 | 15.5 |
| 13.2 | 0.40 | 0.26 | 0.14 | -0.04 | 0.02 | 0.01 | 1.70 | 1.74 | 1.38 | -0.01 | -0.04 | -0.01 | 0.973 | 0.826 | 110.46 | 15.1 |
| 13.5 | 0.48 | 0.29 | 0.33 | -0.01 | 0.00 | 0.00 | 1.52 | 1.50 | 1.33 | 0.01 | -0.04 | -0.01 | 0.965 | 0.751 | 102.82 | 12.8 |
| 14.0 | 0.54 | 0.56 | 0.42 | 0.01 | 0.03 | 0.02 | 1.54 | 1.42 | 1.31 | 0.03 | -0.02 | -0.01 | 1.004 | 0.709 | 100.65 | 11.2 |
| 14.5 | 0.55 | 0.59 | 0.55 | -0.02 | 0.03 | 0.02 | 1.47 | 1.42 | 1.33 | 0.01 | 0.01 | -0.02 | 1.020 | 0.690 | 101.38 | 10.5 |
| 15.0 | 0.55 | 0.62 | 0.63 | -0.02 | 0.04 | 0.02 | 1.47 | 1.46 | 1.38 | -0.03 | 0.03 | 0.02 | 1.039 | 0.692 | 105.17 | 10.4 |
| 15.5 | 0.57 | 0.53 | 0.56 | -0.04 | 0.03 | 0.01 | 1.30 | 1.25 | 1.25 | 0.01 | 0.07 | 0.00 | 0.983 | 0.645 | 101.32 | 9.6 |
| 16.0 | 0.63 | 0.67 | 0.68 | -0.01 | -0.02 | 0.00 | 1.38 | 1.06 | 1.21 | -0.01 | 0.05 | 0.02 | 1.010 | 0.603 | 97.73 | 8.2 |
| 16.5 | 0.67 | 0.77 | 0.76 | -0.01 | -0.05 | 0.00 | 1.09 | 1.07 | 1.11 | -0.01 | 0.04 | 0.02 | 1.013 | 0.540 | 90.30 | 6.7 |
| 17.0 | 0.80 | 0.95 | 0.88 | 0.01 | -0.02 | 0.02 | 1.09 | 1.06 | 1.16 | 0.01 | 0.01 | 0.00 | 1.069 | 0.516 | 88.98 | 6.0 |
| 17.5 | 0.86 | 1.03 | 0.93 | -0.02 | -0.01 | -0.03 | 1.13 | 1.15 | 1.24 | 0.00 | -0.01 | 0.00 | 1.106 | 0.532 | 94.34 | 6.3 |
| 18.0 | 0.80 | 0.98 | 0.82 | -0.02 | -0.08 | 0.05 | 1.33 | 1.25 | 1.30 | -0.05 | 0.02 | 0.03 | 1.101 | 0.586 | 106.93 | 7.5 |
| 18.5 | 0.91 | 1.01 | 0.82 | 0.08 | -0.06 | -0.04 | 1.20 | 1.23 | 1.25 | -0.05 | 0.03 | 0.02 | 1.105 | 0.555 | 104.14 | 6.8 |
| 19.0 | 1.10 | 1.00 | 0.96 | 0.02 | -0.13 | 0.00 | 1.33 | 1.25 | 1.30 | -0.01 | -0.04 | 0.03 | 1.154 | 0.561 | 108.07 | 6.9 |
| 19.5 | 1.09 | 1.18 | 1.04 | 0.06 | -0.06 | -0.08 | 1.38 | 1.38 | 1.34 | 0.01 | -0.08 | -0.02 | 1.196 | 0.571 | 112.88 | 7.1 |
| 20.0 | 0.95 | 1.15 | 1.08 | 0.01 | -0.06 | -0.02 | 1.57 | 1.46 | 1.59 | 0.03 | -0.06 | -0.02 | 1.210 | 0.636 | 128.97 | 8.5 |
| 20.5 | 0.80 | 0.89 | 0.51 | 0.04 | 0.02 | -0.01 | 1.60 | 1.55 | 1.91 | 0.06 | -0.12 | 0.00 | 1.134 | 0.743 | 154.32 | 11.2 |
| 21.0 | 0.78 | 1.14 | 0.43 | -0.02 | 0.04 | 0.04 | 1.68 | 1.56 | 1.42 | -0.02 | -0.06 | -0.02 | 1.123 | 0.691 | 147.13 | 10.3 |
| 21.5 | 0.61 | 0.85 | 0.60 | -0.03 | 0.11 | 0.03 | 1.74 | 1.97 | 1.39 | 0.01 | -0.02 | -0.03 | 1.124 | 0.758 | 165.15 | 11.7 |
| 22.0 | 0.36 | 0.38 | 0.72 | -0.02 | 0.05 | 0.01 | 1.71 | 1.90 | 1.48 | 0.00 | -0.03 | 0.03 | 1.061 | 0.800 | 178.38 | 13.2 |
| 22.5 | 0.28 | 0.00 | 0.65 | -0.03 | 0.11 | 0.02 | 1.63 | 1.70 | 1.80 | -0.02 | 0.04 | -0.02 | 1.012 | 0.844 | 192.40 | 15.4 |
| 23.0 | 0.30 | -0.09 | 0.07 | -0.01 | 0.09 | 0.03 | 1.48 | 1.48 | 1.80 | 0.01 | 0.03 | -0.02 | 0.917 | 0.864 | 201.50 | 17.2 |
| 23.5 | 0.01 | 0.42 | -0.12 | 0.04 | -0.09 | -0.05 | 2.00 | 1.84 | 2.21 | 0.01 | 0.08 | 0.04 | 1.031 | 0.980 | 233.38 | 18.9 |
| 24.0 | -0.52 | -0.54 | -0.63 | 0.02 | -0.06 | 0.00 | 1.49 | 1.56 | 1.11 | 0.03 | 0.07 | 0.01 | 0.683 | 1.015 | 246.97 | 29.7 |
| 24.5 | -0.42 | -0.36 | -0.31 | 0.01 | -0.04 | 0.01 | 0.90 | 0.97 | 0.93 | 0.00 | 0.00 | 0.00 | 0.565 | 0.827 | 205.29 | 27.9 |
| 25.0 | -0.21 | -0.27 | -0.25 | -0.02 | -0.01 | 0.00 | 0.80 | 0.89 | 0.83 | -0.02 | 0.00 | 0.00 | 0.561 | 0.747 | 189.19 | 25.1 |

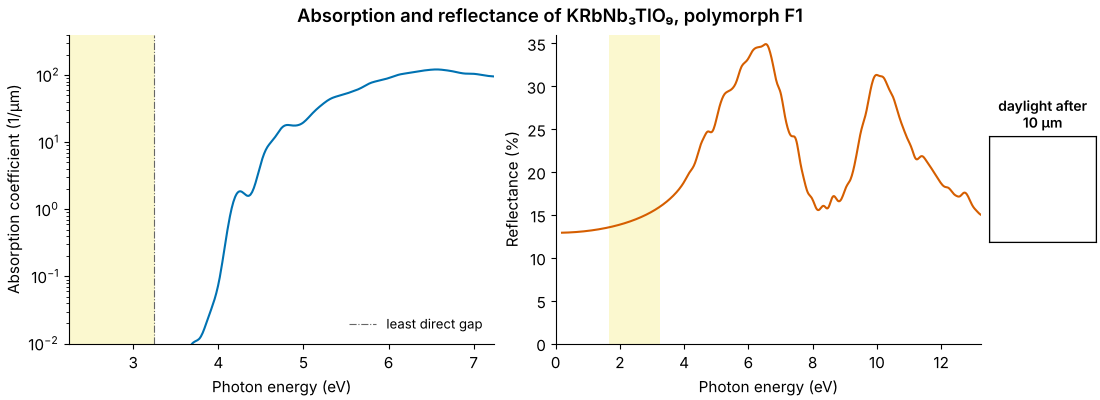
Ordering F1-7 (P1). The absorption coefficient of the mean permittivity (left), and the reflectance face on as a mean over polarisations, smoothed by 0.05 eV (middle), moved up by 0.70 eV to HSE06's gap. Yellow marks the visible range. The square is the colour of daylight after 10 µm of the crystal, with no loss to reflection.

Daylight that has passed 10 µm of the crystal has the CIELAB coordinates L* 100, a* 0, b* 0, which is colourless. With no shift it has L* 100, a* -1, b* 1, which is colourless. Daylight and the eye are the CIE's standards, D65 and the observer of 1931. Excitons, which are left out, absorb below the gap, and so could colour it.

These are the most prominent peaks of the mean ε₂ between bands below 13 eV, after smoothing by 0.1 eV. The shares are those of the transitions within 0.25 eV of each, by the shells on which they start and end.

| Energy (eV) | ε₂ | Largest shares |
| --- | --- | --- |
| 6.16 | 8.65 | O p → Nb d 60% and O p → O p 18% |
| 9.68 | 5.28 | O p → Nb d 44%, O p → O p 14% and O p → Tl p 8% |

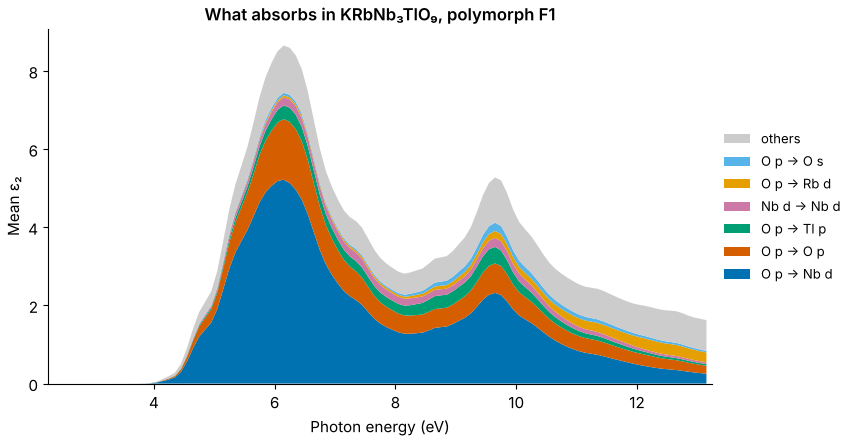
Ordering F1-7 (P1). The mean ε₂, moved up by 0.70 eV to HSE06's gap, smoothed by 0.1 eV and split by the shells on which its transitions start and end. The shares are those at the coarser mesh's points, by the states' weights in the atoms' spheres.

#### Energy loss and films

A fast electron loses energy in proportion to −Im(1/ε), which peaks at a plasmon, where ε₁ passes through zero. A peak at which ε₁ stays far from zero comes from transitions between bands, and the main plasmon can lie above the range shown. Local fields, which are left out, move such peaks, and transitions above 30 eV count here only by their static part. The curve is highest near the end of its range, and isn't reliable there, since local fields can damp such a rise strongly and the calculated bands are running out.

A free-standing film of thickness d passes the share |(1 − r²) e^(iδ) / (1 − r² e^(2iδ))|² of the light, with r = (√ε − 1)/(√ε + 1) and δ = 2π √ε d/λ. The table gives it in %, for the mean permittivity.

| Wavelength (nm) | 50 nm | 200 nm | 1000 nm |
| --- | --- | --- | --- |
| 193 | 0.2 | 0.0 | 0.0 |
| 248 | 20.8 | 1.1 | 0.0 |
| 355 | 58.5 | 59.5 | 52.9 |
| 405 | 54.6 | 66.9 | 58.4 |
| 486 | 56.0 | 84.3 | 78.5 |
| 589 | 60.9 | 57.0 | 57.5 |
| 656 | 64.4 | 64.7 | 62.6 |
| 1064 | 80.3 | 81.2 | 99.5 |
| 1550 | 89.2 | 59.7 | 74.4 |
| 2500 | 95.4 | 65.5 | 69.1 |

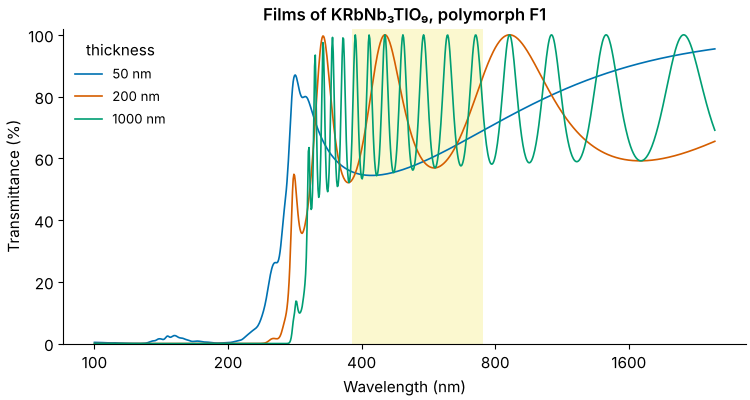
Ordering F1-7 (P1). The transmittance of free-standing films of fine grains, with their interference fringes, moved up by 0.70 eV to HSE06's gap. Yellow marks the visible range.

#### Refractive index

Under the gap the principal indices are the roots of the tensor's eigenvalues, and the birefringence is the greatest less the least. The lattice's part, which lowers the index in the infrared, is left out.

| Wavelength (nm) | Least | Middle | Greatest | Mean | Birefringence |
| --- | --- | --- | --- | --- | --- |
| 405 | 2.243 | 2.286 | 2.371 | 2.300 | 0.128 |
| 486 | 2.189 | 2.217 | 2.299 | 2.235 | 0.110 |
| 589 | 2.155 | 2.174 | 2.255 | 2.195 | 0.100 |
| 656 | 2.142 | 2.158 | 2.238 | 2.179 | 0.096 |
| 1064 | 2.110 | 2.120 | 2.198 | 2.143 | 0.088 |
| 1550 | 2.100 | 2.109 | 2.186 | 2.131 | 0.085 |
| 2500 | 2.095 | 2.103 | 2.179 | 2.126 | 0.084 |
| 5000 | 2.092 | 2.100 | 2.176 | 2.123 | 0.084 |

The Abbe number is (n₅₈₉ − 1)/(n₄₈₆ − n₆₅₆) = 1.1945/0.05572 = 21. Infrared phonons and excitons, which are missing, would both lower it.

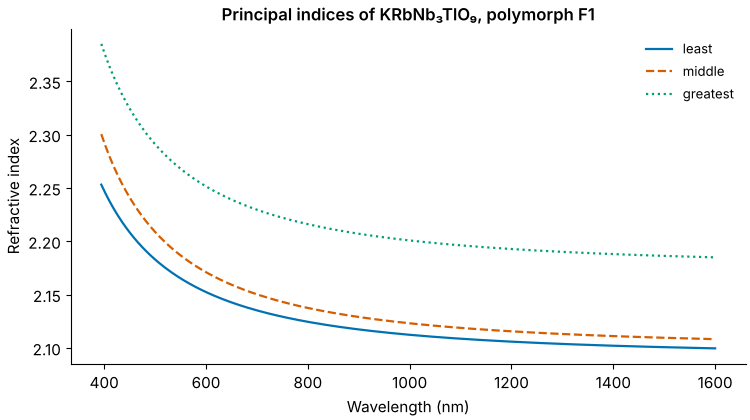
Ordering F1-7 (P1). The three principal refractive indices where the crystal doesn't absorb by direct transitions, moved up by 0.70 eV to HSE06's gap. The lattice's part is left out.

Up to 2.43 eV the mean permittivity fits Sellmeier's form n² = 2.1897 + 2.3142 λ²/(λ² − 0.04145), with λ in µm, and misses by 5.2e-05 as a root mean square. From it come the group index, n − λ dn/dλ, and the dispersion of the group velocity, λ³/(2πc²) d²n/dλ². The lattice's part, which turns the dispersion negative in the infrared, is left out.

| Wavelength (nm) | Index | Group index | Dispersion (fs²/mm) |
| --- | --- | --- | --- |
| 589 | 2.195 | 2.357 | 588 |
| 656 | 2.180 | 2.305 | 490 |
| 1064 | 2.143 | 2.185 | 251 |
| 1550 | 2.132 | 2.151 | 163 |
| 2500 | 2.126 | 2.133 | 98 |

#### Excitons

The gap is indirect, so this is the exciton between the two band edges, and not the one that light makes directly. The band structure's run gave the edges' curvatures along x, y and z, as inverse masses in units of the free electron's: 0.840, 0.273, 0.136 for holes and 2.236, 1.827, 0.010 for electrons. Their means are 0.416 and 1.358, so the reduced mass is μ = 1/(0.416 + 1.358) = 0.564. With the electronic permittivity ε = 4.50, the hydrogen model binds an exciton by 13.606 eV × μ/ε² = 378 meV, at a radius of 0.529 Å × ε/μ = 4.2 Å. That radius is under 8 Å, the least at which the model is trusted here, so the number only says that the exciton is tightly bound.

#### As a solar absorber

A film of thickness d with a mirror behind it absorbs the share 1 − exp(−2αd) of each energy in the standard spectrum AM1.5G (ASTM G173, 1000 W/m²), which gives its short-circuit current J. Its dark current is taken as the emission of a perfect absorber with its gap of 3.2435 eV, without spin–orbit coupling, at 300 K: J₀ = 2πq (kT)³ (x² + 2x + 2) exp(−x)/(h³c²) = 1.42e-48 mA/cm², with q the electron's charge and x the gap over kT. So a weak edge lowers the current, and isn't allowed to raise the open-circuit voltage, V = kT ln(J/J₀ + 1)/q. The efficiency is the greatest power on the diode's curve, J × V × the fill factor, over the sunlight's. All the sunlight above the gap would give 1.0 mA/cm² and 2.6%, which is Shockley and Queisser's limit. Defects, reflection and transport are left out.

| Thickness (nm) | J (mA/cm²) | Share of the light above the gap (%) | V (V) | Fill factor | Efficiency (%) |
| --- | --- | --- | --- | --- | --- |
| 50 | 0.00 | 0 | 2.657 | 0.946 | 0.0 |
| 100 | 0.00 | 0 | 2.675 | 0.946 | 0.0 |
| 200 | 0.00 | 0 | 2.693 | 0.946 | 0.0 |
| 500 | 0.01 | 1 | 2.716 | 0.947 | 0.0 |
| 1000 | 0.01 | 1 | 2.733 | 0.947 | 0.0 |
| 2000 | 0.02 | 2 | 2.750 | 0.947 | 0.1 |
| 5000 | 0.05 | 6 | 2.772 | 0.947 | 0.1 |

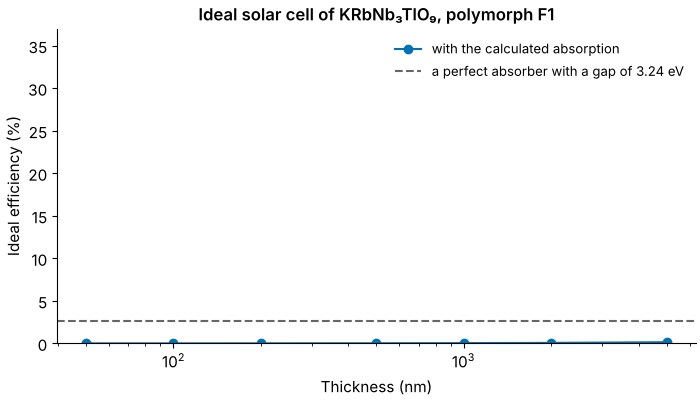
Ordering F1-7 (P1). An ideal solar cell's efficiency against the film's thickness, with two passes of the light and a perfect absorber's dark current.

#### Error bars

Each value was found again from the coarser mesh's spectrum, and with the gap raised by its own error bar. Its error bar is the root of the sum of the two changes' squares. That covers the sampling of the Brillouin zone alone. The last column has each value with r²SCAN+rVV10's own gap, and so shows how much it hangs on the functional. Neither covers excitons, local fields or the lattice's motion.

|  | Finer mesh | Coarser mesh | Gap raised by its error bar | ± | With no shift |
| --- | --- | --- | --- | --- | --- |
| Mean electronic permittivity after the shift | 4.504 | 4.481 | 4.490 | 0.026 | 4.841 |
| Least principal permittivity | 4.375 | 4.357 | 4.362 | 0.022 | 4.683 |
| Greatest principal permittivity | 4.731 | 4.683 | 4.716 | 0.050 | 5.100 |
| Mean index at 589 nm | 2.1945 | 2.1887 | 2.1903 | 0.0072 | 2.3040 |
| Birefringence at 589 nm without local fields | 0.0999 | 0.0915 | 0.0991 | 0.0084 | 0.1216 |
| Abbe number | 21.4 | 21.5 | 21.7 | 0.3 | – |
| Energy at which absorption first reaches 1 per µm (eV) | 4.154 | 4.214 | 4.185 | 0.067 | 3.471 |
| Absorption 0.5 eV above the least direct gap (1/µm) | 0.01 | 0.01 | 0.01 | 0.00 | 0.01 |
| Absorption 1 eV above the least direct gap (1/µm) | 1.85 | 1.62 | 1.85 | 0.22 | 1.53 |
| Ideal solar efficiency of a 500 nm film (%) | 0.02 | 0.01 | 0.01 | 0.01 | 1.02 |
| Ideal solar efficiency of a 2 µm film (%) | 0.06 | 0.04 | 0.05 | 0.02 | 1.59 |
| Solar limit of a perfect absorber with the same gap (%) | 2.60 | 2.60 | 2.41 | 0.19 | 11.72 |
| Reflectance at 589 nm (%) | 13.98 | 13.90 | 13.92 | 0.11 | 15.57 |

The error bar of HSE06's gaps is the 0.0317 eV between its two meshes, and covers the mesh alone.

### Ordering F1-2 (P1)

#### Set-up

The cell has 60 atoms, and these vectors in Å, which fix the axes x, y and z and all fractional coordinates: a₁ = (8.0955, 0.0001, 0.0180); a₂ = (4.0467, 7.8738, 0.0083); a₃ = (1.3961, 3.9852, 13.7524). The ground state is that of r²SCAN+rVV10 in VASP, at 600 eV on a 3×3×2 mesh, with 504 valence electrons.

```
       N       E                     dE             d eps       ncg     rms          rms(c)
DAV:   1    -0.990925213169E+03   -0.99093E+03   -0.45279E+01 10245   0.232E+01    0.530E+01
DAV:   2    -0.983126152078E+03    0.77991E+01   -0.27419E+01 10545   0.254E+01    0.206E+01
DAV:   3    -0.983262505260E+03   -0.13635E+00   -0.36793E+00 10935   0.794E+00    0.159E+01
DAV:   4    -0.983280965461E+03   -0.18460E-01   -0.88901E-01 11415   0.445E+00    0.812E+00
DAV:   5    -0.983220169277E+03    0.60796E-01   -0.30550E-01 11550   0.247E+00    0.369E+00
DAV:   6    -0.983220641161E+03   -0.47188E-03   -0.49152E-02 12150   0.873E-01    0.191E+00
DAV:   7    -0.983220911163E+03   -0.27000E-03   -0.12348E-02 11445   0.576E-01    0.645E-01
DAV:   8    -0.983220163176E+03    0.74799E-03   -0.26531E-03 12270   0.315E-01    0.517E-01
DAV:   9    -0.983220183284E+03   -0.20109E-04   -0.14011E-03 12045   0.130E-01    0.248E-01
DAV:  10    -0.983220139430E+03    0.43855E-04   -0.25558E-04 10800   0.971E-02    0.190E-01
DAV:  11    -0.983220130867E+03    0.85628E-05   -0.13547E-04  8820   0.476E-02
   1 F= -.98322013E+03 E0= -.98322013E+03  d E =-.426924E-80
```

Its density was then held while many empty bands were found on other meshes. ε₂ is the sum of the squared dipoles of all the vertical transitions at each energy, broadened by Gaussians of 0.1 eV, since tetrahedra need too much memory in so large a cell. This treats electrons and holes as independent, so it has no excitons, no local fields and no transitions that need a phonon. These are the optical run's main settings.

```
ENCUT = 600
NBANDS = 500
ISMEAR = 0
SIGMA = 0.1
METAGGA = R2SCAN
LUSE_VDW = True
BPARAM = 11.95
CPARAM = 0.0093
ICHARG = 11
LOPTICS = True
OMEGAMAX = 120
NEDOS = 12001
CSHIFT = 1e-06
```

#### Convergence

Both meshes are moved off Γ by half a step, along each axis that has more than one point. A point that lies right on a light band's edge gives that edge too much weight, and here the edge is at Γ.

On the 2×2×1 mesh VASP's real part begins with the static tensor:

```
  frequency dependent      REAL DIELECTRIC FUNCTION (independent particle, no local field effects) density-density
     E(ev)        X           Y           Z
    0.000000    4.880720    4.687031    4.728622
```

On the 3×3×2 mesh VASP's real part begins with the static tensor:

```
  frequency dependent      REAL DIELECTRIC FUNCTION (independent particle, no local field effects) density-density
     E(ev)        X           Y           Z
    0.000000    4.995966    4.732013    4.767438
```

| Mesh | Distinct points | Bands | Complete to (eV) | Least direct gap (eV) | ε₁(0) along x | Along y | Along z | Mean |
| --- | --- | --- | --- | --- | --- | --- | --- | --- |
| 2×2×1 | 2 | 500 | 22.28 | 3.041 | 4.880 | 4.687 | 4.728 | 4.765 |
| 3×3×2 | 9 | 540 | 24.38 | 2.780 | 4.995 | 4.732 | 4.767 | 4.831 |

A run is complete up to its top band's lowest level, measured from the valence top. VASP rounds the number of bands up to suit its processors, so two meshes can have unlike numbers. The finer mesh is the one used from here on. As a check, the static limit was also summed directly from the dipoles at the mesh's points, as ε = 1 + (8π e²/V) Σ w r²/ΔE, where r² is the squared dipole as a mean over x, y and z, with e² = 14.400 eV Å, V = 876.43 Å³ and w each point's weight with its spins. That gives 4.831, against 4.832 from VASP. Up to 20 eV, where both runs are complete, this sum is 4.483 on the coarser mesh and 4.509 on the finer. The table shows how this sum and the oscillator strengths build up with the transitions' energy.

| Up to (eV) | ε₁(0) so far | Electrons' worth of strength |
| --- | --- | --- |
| 3 | 1.000 | 0.00 |
| 4 | 1.047 | 0.44 |
| 5 | 1.598 | 7.87 |
| 6 | 2.541 | 25.94 |
| 7 | 2.982 | 37.57 |
| 8 | 3.236 | 46.67 |
| 9 | 3.543 | 60.92 |
| 10 | 3.806 | 75.83 |
| 12 | 4.067 | 95.58 |
| 14 | 4.215 | 111.29 |
| 16 | 4.322 | 126.51 |
| 18 | 4.411 | 142.86 |
| 20 | 4.509 | 165.40 |
| 22 | 4.613 | 194.57 |
| 24 | 4.695 | 221.99 |
| 26 | 4.733 | 237.00 |
| 28 | 4.753 | 245.93 |
| 30 | 4.763 | 251.42 |
| all | 4.831 | 311.40 |

A complete set of bands would give about the cell's 504 electrons, so 193 are missing, all in transitions above 24.38 eV. One electron's strength at the energy ΔE adds (4π e² ħ²/mV)/ΔE² = 1.57 eV²/ΔE² to the static permittivity. So the permittivity here is too low, by at most 193 × 1.57/24.38² = 0.51, and by less as far as those transitions lie higher.

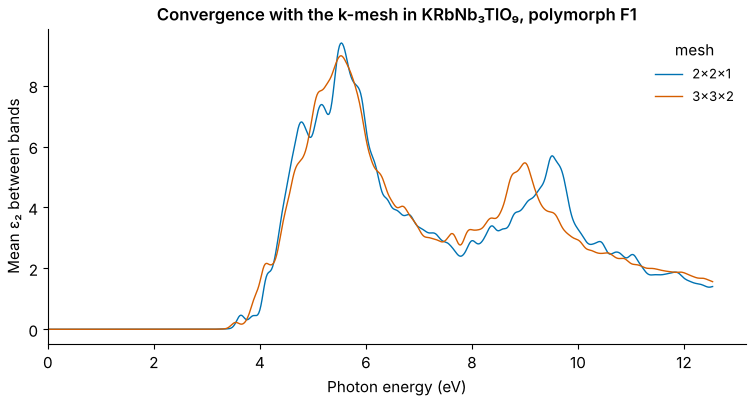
Ordering F1-2 (P1). The mean ε₂ of transitions between bands on each k-mesh, as calculated, with no shift and no further smoothing.

#### The gap

The band edges were sought on the finer mesh and in a further run at the held density, at Γ and at the band edges' own points. These are VASP's levels in eV round the gap, where the edges and the least direct gap lie.

```
 k-point     2 :       0.0000    0.0000    0.0000
  band No.  band energies     occupation
    251       3.3983      2.00000
    252       3.6319      2.00000
    253       6.1851      0.00000
    254       6.3481      0.00000
 k-point     3 :       0.0000    0.0000    0.5000
  band No.  band energies     occupation
    251       3.3864      2.00000
    252       3.6203      2.00000
    253       6.1844      0.00000
    254       6.3469      0.00000
```

So r²SCAN+rVV10 has the valence top at Γ and the conduction bottom at (0, 0, 0.5), and its gap is 6.1844 − 3.6319 = 2.553 eV. The least direct gap is 2.553 eV, at Γ.

A semilocal functional tends to make gaps too narrow, so the levels were calculated again in the hybrid HSE06. A gap needs fewer k-points than a spectrum does. It was run at 500 eV on a 2×2×1 mesh, with the band edges' own points added at no weight where the mesh lacks them. r²SCAN was run first with the same settings and no rVV10, to give the starting orbitals and a gap to compare with.

```
 k-point     1 :       0.0000    0.0000    0.0000
  band No.  band energies     occupation
    251       3.4137      2.00000
    252       3.6446      2.00000
    253       6.2100      0.00000
    254       6.3746      0.00000
 k-point     5 :       0.0000    0.0000    0.5000
  band No.  band energies     occupation
    251       3.4019      2.00000
    252       3.6331      2.00000
    253       6.2093      0.00000
    254       6.3734      0.00000
```

Its gap is 6.2093 − 3.6446 = 2.565 eV, and its least direct gap among these few points 2.565 eV. The hybrid then took these settings and cycles.

```
ENCUT = 500
NBANDS = 300
GGA = PE
LHFCALC = True
HFSCREEN = 0.20787
PRECFOCK = Fast
```

```
       N       E                     dE             d eps       ncg     rms          rms(c)
DAV:   1    -0.591593926177E+03   -0.59159E+03   -0.14438E+01  4128   0.119E+01    0.454E+01
DAV:   2    -0.591716984806E+03   -0.12306E+00   -0.77141E-01  5340   0.342E+00    0.343E+01
DAV:   3    -0.591692218888E+03    0.24766E-01   -0.90021E-02  5712   0.116E+00    0.242E+01
DAV:   4    -0.591689348722E+03    0.28702E-02   -0.28388E-02  5316   0.593E-01    0.167E+01
DAV:   5    -0.591690415315E+03   -0.10666E-02   -0.87544E-03  3468   0.388E-01    0.118E+01
DAV:   6    -0.591691940417E+03   -0.15251E-02   -0.65990E-03  3252   0.271E-01    0.827E+00
DAV:   7    -0.591693498649E+03   -0.15582E-02   -0.32782E-03  2520   0.238E-01    0.587E+00
DAV:   8    -0.591694592840E+03   -0.10942E-02   -0.17345E-03  2076   0.208E-01    0.427E+00
DAV:   9    -0.591695318551E+03   -0.72571E-03   -0.14510E-03  1896   0.210E-01    0.315E+00
DAV:  10    -0.591695861376E+03   -0.54282E-03   -0.18737E-03  1980   0.193E-01
   1 F= -.59169586E+03 E0= -.59169586E+03  d E =-.130719E-27
```

These are its levels at every point that was run.

```
 k-point     1 :       0.0000    0.0000    0.0000
  band No.  band energies     occupation
    251       2.8601      2.00000
    252       3.2366      2.00000
    253       6.4842      0.00000
    254       6.6353      0.00000
 k-point     2 :       0.5000    0.0000    0.0000
  band No.  band energies     occupation
    251       2.6406      2.00000
    252       2.8023      2.00000
    253       7.3279      0.00000
    254       7.3892      0.00000
 k-point     3 :       0.0000    0.5000    0.0000
  band No.  band energies     occupation
    251       2.8019      2.00000
    252       3.1458      2.00000
    253       7.1341      0.00000
    254       7.1507      0.00000
 k-point     4 :       0.5000    0.5000    0.0000
  band No.  band energies     occupation
    251       2.6645      2.00000
    252       2.7992      2.00000
    253       7.3535      0.00000
    254       7.3587      0.00000
 k-point     5 :       0.0000    0.0000    0.5000
  band No.  band energies     occupation
    251       2.8511      2.00000
    252       3.2292      2.00000
    253       6.4832      0.00000
    254       6.6343      0.00000
```

The valence top lies at Γ and the conduction bottom at (0, 0, 0.5), so the gap is 6.4832 − 3.2366 = 3.247 eV. Among these points the least direct gap is 3.248 eV, at Γ. At the same settings the hybrid thus changes the gap by +0.682 eV. Those settings, with no rVV10, a lower cutoff and fewer points, take the gap from r²SCAN+rVV10's 2.553 to 2.565 eV, which no error bar here covers. Against the gap of the spectrum's own bands, HSE06's lies 3.2466 − 2.5525 = 0.6941 eV higher. Moving all their empty levels up by that puts their least direct gap at 2.553 + 0.694 = 3.25 eV.

For an error bar both were run again on a 2×1×1 mesh. First r²SCAN, then HSE06:

```
 k-point     1 :       0.0000    0.0000    0.0000
  band No.  band energies     occupation
    251       3.4118      2.00000
    252       3.6512      2.00000
    253       6.2097      0.00000
    254       6.3780      0.00000
 k-point     3 :       0.0000    0.0000    0.5000
  band No.  band energies     occupation
    251       3.3992      2.00000
    252       3.6396      2.00000
    253       6.2090      0.00000
    254       6.3768      0.00000
```

```
 k-point     1 :       0.0000    0.0000    0.0000
  band No.  band energies     occupation
    251       2.8543      2.00000
    252       3.2224      2.00000
    253       6.5020      0.00000
    254       6.6549      0.00000
 k-point     3 :       0.0000    0.0000    0.5000
  band No.  band energies     occupation
    251       2.8379      2.00000
    252       3.2072      2.00000
    253       6.5010      0.00000
    254       6.6539      0.00000
```

Here the gaps are 6.2090 − 3.6512 = 2.558 eV and 6.5010 − 3.2224 = 3.279 eV, so the hybrid's change is +0.721 eV. HSE06's gaps on the two meshes differ by |3.2466 − 3.2786| = 0.0320 eV.

Heavy atoms' orbitals make up part of the band edges, so r²SCAN was also run with spinors and spin–orbit coupling, self-consistently on a 2×2×1 mesh with the band edges' own points added. These are the edges without the coupling, and then with it, where each level holds one electron.

```
 k-point     1 :       0.0000    0.0000    0.0000
  band No.  band energies     occupation
    251       3.1857      2.00000
    252       3.4157      2.00000
    253       5.9814      0.00000
    254       6.1465      0.00000
 k-point     5 :       0.0000    0.0000    0.5000
  band No.  band energies     occupation
    251       3.1740      2.00000
    252       3.4043      2.00000
    253       5.9807      0.00000
    254       6.1453      0.00000
```

```
 k-point     1 :       0.0000    0.0000    0.0000
  band No.  band energies     occupation
    501       3.1842      1.00000
    502       3.1842      1.00000
    503       3.4115      1.00000
    504       3.4115      1.00000
    505       5.9677      0.00000
    506       5.9677      0.00000
    507       6.1372      0.00000
    508       6.1372      0.00000
 k-point     5 :       0.0000    0.0000    0.5000
  band No.  band energies     occupation
    501       3.1735      1.00000
    502       3.1735      1.00000
    503       3.4001      1.00000
    504       3.4001      1.00000
    505       5.9671      0.00000
    506       5.9671      0.00000
    507       6.1358      0.00000
    508       6.1358      0.00000
```

The gap goes from 5.9807 − 3.4157 = 2.565 eV to 5.9671 − 3.4115 = 2.556 eV, a change of -0.009 eV. Added to HSE06's gap, that gives 3.24 eV. The spectrum below leaves the coupling out.

#### Which transitions are allowed

A transition's oscillator strength along an axis is f = ΔE |r|² / (ħ²/2m), with r the dipole between its two states, read from VASP's file WAVEDER. It is added up over degenerate levels, for one spin. ħ²/2m is 3.810 eV Å². Here and below, physical constants are CODATA's. V1 is the highest filled band and C1 the lowest empty one. Here a transition counts as allowed if f reaches 0.05 along some axis, as forbidden if it stays under 0.001, and as weak in between. These are the lowest at the points of the further run, among those from at most the 11 highest filled bands to at most the 7 lowest empty ones, with r²SCAN+rVV10's own energies.

At (0.167, 0.167, 0.25):

| ΔE (eV) | From | To | r² along x, y, z (Å²) | f along x | f along y | f along z | Kind |
| --- | --- | --- | --- | --- | --- | --- | --- |
| 2.780 | V1 (O p 67% and Tl s 27%) | C1 (Nb d 82% and O p 14%) | 0.0001, 0.0007, 0.0001 | 0.0001 | 0.0005 | 0.0001 | forbidden |
| 2.921 | V1 (O p 67% and Tl s 27%) | C2 (Nb d 79% and O p 17%) | 0.0001, 0.0002, 0.0000 | 0.0001 | 0.0001 | 0.0000 | forbidden |
| 3.012 | V2 (O p 82% and Tl s 14%) | C1 (Nb d 82% and O p 14%) | 0.0000, 0.0004, 0.0003 | 0.0000 | 0.0003 | 0.0002 | forbidden |
| 3.082 | V3 (O p 79% and Tl s 16%) | C1 (Nb d 82% and O p 14%) | 0.0001, 0.0011, 0.0000 | 0.0001 | 0.0009 | 0.0000 | forbidden |
| 3.153 | V2 (O p 82% and Tl s 14%) | C2 (Nb d 79% and O p 17%) | 0.0002, 0.0004, 0.0001 | 0.0001 | 0.0003 | 0.0001 | forbidden |
| 3.184 | V1 (O p 67% and Tl s 27%) | C3 (Nb d 80% and O p 16%) | 0.0002, 0.0004, 0.0001 | 0.0002 | 0.0003 | 0.0001 | forbidden |
| 3.223 | V3 (O p 79% and Tl s 16%) | C2 (Nb d 79% and O p 17%) | 0.0000, 0.0000, 0.0001 | 0.0000 | 0.0000 | 0.0001 | forbidden |
| 3.223 | V4 (O p 97%) | C1 (Nb d 82% and O p 14%) | 0.0001, 0.0007, 0.0000 | 0.0001 | 0.0006 | 0.0000 | forbidden |
| 3.267 | V5 (O p 95%) | C1 (Nb d 82% and O p 14%) | 0.0001, 0.0012, 0.0000 | 0.0001 | 0.0010 | 0.0000 | weak |
| 3.296 | V6 (O p 98%) | C1 (Nb d 82% and O p 14%) | 0.0000, 0.0009, 0.0000 | 0.0000 | 0.0008 | 0.0000 | forbidden |
| 3.363 | V4 (O p 97%) | C2 (Nb d 79% and O p 17%) | 0.0000, 0.0001, 0.0000 | 0.0000 | 0.0001 | 0.0000 | forbidden |
| 3.365 | V7 (O p 88%) | C1 (Nb d 82% and O p 14%) | 0.0000, 0.0001, 0.0001 | 0.0000 | 0.0001 | 0.0001 | forbidden |

At Γ:

| ΔE (eV) | From | To | r² along x, y, z (Å²) | f along x | f along y | f along z | Kind |
| --- | --- | --- | --- | --- | --- | --- | --- |
| 2.553 | V1 (O p 67% and Tl s 27%) | C1 (Nb d 84% and O p 12%) | 0.0000, 0.0016, 0.0000 | 0.0000 | 0.0011 | 0.0000 | weak |
| 2.716 | V1 (O p 67% and Tl s 27%) | C2 (Nb d 79% and O p 17%) | 0.0000, 0.0003, 0.0000 | 0.0000 | 0.0002 | 0.0000 | forbidden |
| 2.787 | V2 (O p 83% and Tl s 13%) | C1 (Nb d 84% and O p 12%) | 0.0000, 0.0014, 0.0001 | 0.0000 | 0.0010 | 0.0000 | weak |
| 2.874 | V3 (O p 79% and Tl s 16%) | C1 (Nb d 84% and O p 12%) | 0.0000, 0.0003, 0.0001 | 0.0000 | 0.0002 | 0.0001 | forbidden |
| 2.950 | V2 (O p 83% and Tl s 13%) | C2 (Nb d 79% and O p 17%) | 0.0000, 0.0000, 0.0000 | 0.0000 | 0.0000 | 0.0000 | forbidden |
| 2.997 | V1 (O p 67% and Tl s 27%) | C3 (Nb d 82% and O p 15%) | 0.0000, 0.0014, 0.0000 | 0.0000 | 0.0011 | 0.0000 | weak |
| 3.031 | V4 (O p 97%) | C1 (Nb d 84% and O p 12%) | 0.0000, 0.0013, 0.0000 | 0.0000 | 0.0011 | 0.0000 | weak |
| 3.037 | V3 (O p 79% and Tl s 16%) | C2 (Nb d 79% and O p 17%) | 0.0000, 0.0001, 0.0001 | 0.0000 | 0.0001 | 0.0001 | forbidden |
| 3.074 | V5 (O p 96%) | C1 (Nb d 84% and O p 12%) | 0.0000, 0.0004, 0.0001 | 0.0000 | 0.0003 | 0.0000 | forbidden |
| 3.157 | V6 (O p 89%) | C1 (Nb d 84% and O p 12%) | 0.0000, 0.0001, 0.0001 | 0.0000 | 0.0001 | 0.0001 | forbidden |
| 3.194 | V4 (O p 97%) | C2 (Nb d 79% and O p 17%) | 0.0000, 0.0001, 0.0000 | 0.0000 | 0.0001 | 0.0000 | forbidden |
| 3.230 | V2 (O p 83% and Tl s 13%) | C3 (Nb d 82% and O p 15%) | 0.0001, 0.0077, 0.0000 | 0.0001 | 0.0065 | 0.0000 | weak |

At (0, 0, 0.5):

| ΔE (eV) | From | To | r² along x, y, z (Å²) | f along x | f along y | f along z | Kind |
| --- | --- | --- | --- | --- | --- | --- | --- |
| 2.564 | V1 (O p 66% and Tl s 28%) | C1 (Nb d 84% and O p 12%) | 0.0000, 0.0014, 0.0000 | 0.0000 | 0.0010 | 0.0000 | forbidden |
| 2.727 | V1 (O p 66% and Tl s 28%) | C2 (Nb d 79% and O p 17%) | 0.0000, 0.0003, 0.0001 | 0.0000 | 0.0002 | 0.0001 | forbidden |
| 2.798 | V2 (O p 82% and Tl s 14%) | C1 (Nb d 84% and O p 12%) | 0.0000, 0.0006, 0.0000 | 0.0000 | 0.0004 | 0.0000 | forbidden |
| 2.850 | V3 (O p 80% and Tl s 16%) | C1 (Nb d 84% and O p 12%) | 0.0000, 0.0000, 0.0002 | 0.0000 | 0.0000 | 0.0001 | forbidden |
| 2.960 | V2 (O p 82% and Tl s 14%) | C2 (Nb d 79% and O p 17%) | 0.0000, 0.0003, 0.0000 | 0.0000 | 0.0002 | 0.0000 | forbidden |
| 3.013 | V3 (O p 80% and Tl s 16%) | C2 (Nb d 79% and O p 17%) | 0.0001, 0.0001, 0.0001 | 0.0001 | 0.0001 | 0.0001 | forbidden |
| 3.014 | V1 (O p 66% and Tl s 28%) | C3 (Nb d 82% and O p 15%) | 0.0000, 0.0001, 0.0000 | 0.0000 | 0.0000 | 0.0000 | forbidden |
| 3.034 | V4 (O p 97%) | C1 (Nb d 84% and O p 12%) | 0.0000, 0.0006, 0.0000 | 0.0000 | 0.0005 | 0.0000 | forbidden |
| 3.074 | V5 (O p 96%) | C1 (Nb d 84% and O p 12%) | 0.0000, 0.0003, 0.0000 | 0.0000 | 0.0003 | 0.0000 | forbidden |
| 3.177 | V6 (O p 88%) | C1 (Nb d 84% and O p 12%) | 0.0000, 0.0002, 0.0001 | 0.0000 | 0.0001 | 0.0001 | forbidden |
| 3.197 | V4 (O p 97%) | C2 (Nb d 79% and O p 17%) | 0.0000, 0.0000, 0.0000 | 0.0000 | 0.0000 | 0.0000 | forbidden |
| 3.236 | V5 (O p 96%) | C2 (Nb d 79% and O p 17%) | 0.0000, 0.0000, 0.0000 | 0.0000 | 0.0000 | 0.0000 | forbidden |

The lowest transition, at Γ, goes from O p 67% and Tl s 27% to Nb d 84% and O p 12%. It is weak, with f = 0.001 along y. None of the transitions listed is allowed.

#### The spectrum

These are rows of VASP's imaginary part, every 0.1 eV and then every 0.5, on the 3×3×2 mesh, from just under the gap, before any shift.

```
  frequency dependent IMAGINARY DIELECTRIC FUNCTION (independent particle, no local field effects) density-density
     E(ev)      X         Y         Z
    2.300000    0.000000    0.000000    0.000000
    2.400000    0.000000    0.000000    0.000000
    2.500000    0.000000    0.000000    0.000000
    2.600000    0.000003    0.000050    0.000006
    2.700000    0.000043    0.000694    0.000078
    2.800000    0.000100    0.001461    0.000162
    2.900000    0.000154    0.001702    0.000173
    3.000000    0.000382    0.004505    0.000379
    3.100000    0.001043    0.005847    0.000701
    3.200000    0.003688    0.006813    0.002207
    3.300000    0.011313    0.011981    0.004922
    3.400000    0.072033    0.075611    0.011752
    3.500000    0.240326    0.316283    0.029252
    3.600000    0.203855    0.346779    0.034484
    3.700000    0.217692    0.327617    0.054010
    3.800000    0.487019    0.926546    0.099911
    3.900000    0.766511    2.239961    0.160856
    4.000000    1.369228    3.158564    0.215802
    4.100000    2.438084    3.664481    0.266038
    4.200000    2.895554    3.038739    0.375609
    4.300000    2.986176    3.499836    0.572376
    4.400000    4.020888    4.608864    0.947853
    4.500000    5.021032    5.448624    1.503426
    4.600000    6.567648    5.619517    2.182262
    4.700000    7.368147    5.917161    2.875650
    4.800000    6.720133    6.085756    4.044303
    4.900000    7.458391    5.846192    5.071515
    5.000000    8.506575    7.091784    5.714562
    5.100000    8.717227    8.102006    6.503106
    5.200000    9.106173    7.325954    7.212735
    5.300000    9.873871    6.862708    7.667461
    5.400000   10.371925    6.774451    8.477371
    5.500000   10.298192    6.951898    9.613574
    5.600000    9.675660    6.310662   10.597597
    5.700000    9.271649    5.335817   10.879393
    5.800000    8.741857    5.111004   10.038524
    5.900000    7.317822    5.248972    9.216930
    6.000000    5.954136    4.705313    8.197578
    6.100000    5.063136    4.387101    7.254417
    6.200000    4.418555    4.548099    6.661027
    6.300000    3.902949    4.942609    6.190980
    6.400000    3.518974    4.411779    5.631970
    6.500000    3.295886    3.933871    5.314063
    6.600000    2.987567    3.773196    5.191359
    6.700000    3.076717    3.913078    5.148255
    6.800000    2.826311    3.605383    4.982185
    6.900000    2.583632    3.383849    4.731501
    7.000000    2.329532    3.431942    4.122656
    7.100000    2.146134    3.098859    3.901170
    7.200000    2.149390    3.002140    3.853486
    7.300000    2.182820    2.996498    3.681981
    7.400000    2.178068    2.935618    3.531922
    7.500000    2.334824    2.944468    3.480072
    7.600000    2.903884    3.123286    3.384945
    7.700000    2.761951    3.008144    3.133096
    7.800000    2.687586    2.671422    2.986762
    7.900000    3.469896    2.861658    3.158820
    8.000000    3.792181    2.696314    3.293581
    8.100000    3.767777    2.514799    3.509084
    8.200000    3.999099    2.484862    3.529074
    8.300000    4.562672    2.563500    3.591016
    8.400000    4.504476    2.704847    3.700748
    8.500000    4.364152    3.060797    3.740214
    8.600000    4.862102    3.569571    3.914666
    8.700000    5.912801    4.460285    4.009501
    8.800000    6.713576    4.524290    4.121265
    8.900000    7.446261    4.143247    4.232687
    9.000000    8.340408    3.880031    4.194576
    9.100000    7.327800    3.817239    4.171140
    9.200000    5.423518    3.740406    4.422612
    9.300000    4.047087    3.751115    4.537355
    9.400000    3.278041    3.760067    4.682176
    9.500000    2.804248    3.729507    4.984099
    9.600000    2.646520    3.538677    4.905663
    9.700000    2.535835    3.216828    4.317329
    9.800000    2.403045    3.173171    3.845891
    9.900000    2.136434    3.243356    3.655190
   10.000000    1.990054    3.193436    3.610752
   10.100000    1.961869    2.815509    3.481721
   10.200000    1.871405    2.702180    3.257772
   10.300000    1.820307    2.671428    3.183283
   10.400000    1.785622    2.623301    3.073106
   10.500000    1.769441    2.687428    3.048030
   10.600000    1.709689    2.703052    3.030571
   10.700000    1.674548    2.639148    2.789443
   10.800000    1.690326    2.794120    2.510076
   10.900000    1.642726    2.859255    2.383952
   11.000000    1.625051    2.603673    2.231143
   11.100000    1.665695    2.514785    2.170434
   11.200000    1.677490    2.381143    2.165238
   11.300000    1.657024    2.212010    2.145929
   11.400000    1.695374    2.198901    2.098072
   11.500000    1.737379    2.170534    1.989152
   11.600000    1.725780    2.164803    1.894662
   11.700000    1.750345    2.047998    1.898200
   11.800000    1.773764    1.990614    1.850949
   11.900000    1.876535    1.941549    1.812664
   12.000000    1.970892    1.870629    1.742306
   12.100000    1.854509    1.872349    1.622183
   12.200000    1.777119    1.818095    1.527614
   12.300000    1.809264    1.782256    1.427520
   12.400000    1.823654    1.770463    1.387172
   12.500000    1.719109    1.695819    1.356698
   13.000000    1.464133    1.405579    1.381469
   13.500000    1.565117    1.395542    1.331103
   14.000000    1.441831    1.381007    1.296474
   14.500000    1.399669    1.363590    1.302943
   15.000000    1.216318    1.130606    1.195066
   15.500000    1.235152    1.103160    1.116382
   16.000000    1.133269    1.045289    1.136768
   16.500000    1.152035    1.106865    1.191156
   17.000000    1.142379    1.132851    1.246239
   17.500000    1.178549    1.239598    1.324974
   18.000000    1.177182    1.287522    1.198491
   18.500000    1.417649    1.245874    1.280798
   19.000000    1.458998    1.429452    1.431309
   19.500000    1.622673    1.581780    1.775172
   20.000000    1.576735    1.490565    1.637482
   20.500000    1.638088    1.786022    1.394791
   21.000000    1.806848    2.277548    1.392471
   21.500000    1.709622    2.124245    1.625578
   22.000000    1.588843    1.680153    1.964325
   22.500000    1.560779    1.235223    1.582741
   23.000000    1.855572    2.066483    1.840643
   23.500000    1.215239    1.212994    0.992843
   24.000000    0.882112    0.988099    0.890788
```

Every transition under 30 eV was moved up by the 0.694 eV that brings the gap to HSE06's, with its dipole kept, and ε₁ was found again. That takes the mean static permittivity from 4.83 to 4.50, with principal values from 4.37 to 4.72.

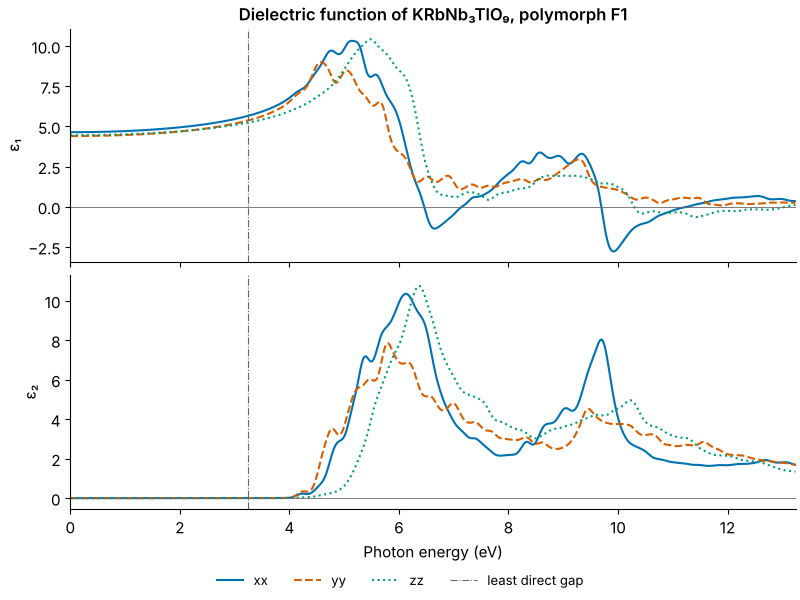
Ordering F1-2 (P1). The real (top) and imaginary (bottom) diagonal parts of the dielectric tensor from independent transitions in r²SCAN+rVV10, moved up by 0.69 eV to HSE06's gap, smoothed by 0.05 eV.

The table gives the tensor that results, in the axes above, each value as a mean over 0.02 eV. The complex index is n + ik = √ε, the absorption coefficient is α = 4πk/λ, and the reflectance face on is |(√ε − 1)/(√ε + 1)|². In the table n, k and α are those of the mean of the tensor's diagonal, and R is the mean over its three principal polarisations.

| Energy (eV) | ε₁ xx | ε₁ yy | ε₁ zz | ε₁ xy | ε₁ xz | ε₁ yz | ε₂ xx | ε₂ yy | ε₂ zz | ε₂ xy | ε₂ xz | ε₂ yz | n | k | α (1/µm) | R (%) |
| --- | --- | --- | --- | --- | --- | --- | --- | --- | --- | --- | --- | --- | --- | --- | --- | --- |
| 0.0 | 4.64 | 4.40 | 4.45 | 0.01 | 0.15 | 0.00 | 0.00 | 0.00 | 0.00 | 0.00 | 0.00 | 0.00 | 2.121 | 0.000 | 0.00 | 12.9 |
| 0.5 | 4.66 | 4.42 | 4.47 | 0.01 | 0.15 | 0.00 | 0.00 | 0.00 | 0.00 | 0.00 | 0.00 | 0.00 | 2.124 | 0.000 | 0.00 | 12.9 |
| 1.0 | 4.71 | 4.46 | 4.51 | 0.01 | 0.15 | 0.00 | 0.00 | 0.00 | 0.00 | 0.00 | 0.00 | 0.00 | 2.136 | 0.000 | 0.00 | 13.1 |
| 1.5 | 4.80 | 4.55 | 4.59 | 0.01 | 0.16 | 0.00 | 0.00 | 0.00 | 0.00 | 0.00 | 0.00 | 0.00 | 2.156 | 0.000 | 0.00 | 13.4 |
| 2.0 | 4.94 | 4.68 | 4.70 | 0.01 | 0.17 | 0.00 | 0.00 | 0.00 | 0.00 | 0.00 | 0.00 | 0.00 | 2.185 | 0.000 | 0.00 | 13.8 |
| 2.3 | 5.06 | 4.79 | 4.79 | 0.01 | 0.18 | 0.00 | 0.00 | 0.00 | 0.00 | 0.00 | 0.00 | 0.00 | 2.209 | 0.000 | 0.00 | 14.2 |
| 2.4 | 5.10 | 4.84 | 4.83 | 0.01 | 0.19 | 0.00 | 0.00 | 0.00 | 0.00 | 0.00 | 0.00 | 0.00 | 2.218 | 0.000 | 0.00 | 14.3 |
| 2.5 | 5.15 | 4.88 | 4.86 | 0.01 | 0.19 | 0.00 | 0.00 | 0.00 | 0.00 | 0.00 | 0.00 | 0.00 | 2.228 | 0.000 | 0.00 | 14.5 |
| 2.6 | 5.20 | 4.93 | 4.90 | 0.01 | 0.19 | 0.00 | 0.00 | 0.00 | 0.00 | 0.00 | 0.00 | 0.00 | 2.239 | 0.000 | 0.00 | 14.6 |
| 2.7 | 5.26 | 4.98 | 4.94 | 0.01 | 0.20 | 0.00 | 0.00 | 0.00 | 0.00 | 0.00 | 0.00 | 0.00 | 2.250 | 0.000 | 0.00 | 14.8 |
| 2.8 | 5.32 | 5.04 | 4.99 | 0.01 | 0.20 | 0.00 | 0.00 | 0.00 | 0.00 | 0.00 | 0.00 | 0.00 | 2.262 | 0.000 | 0.00 | 15.0 |
| 2.9 | 5.38 | 5.10 | 5.04 | 0.01 | 0.21 | 0.00 | 0.00 | 0.00 | 0.00 | 0.00 | 0.00 | 0.00 | 2.275 | 0.000 | 0.00 | 15.1 |
| 3.0 | 5.46 | 5.17 | 5.09 | 0.01 | 0.21 | 0.00 | 0.00 | 0.00 | 0.00 | 0.00 | 0.00 | 0.00 | 2.289 | 0.000 | 0.00 | 15.4 |
| 3.1 | 5.53 | 5.25 | 5.15 | 0.01 | 0.22 | 0.00 | 0.00 | 0.00 | 0.00 | 0.00 | 0.00 | 0.00 | 2.304 | 0.000 | 0.00 | 15.6 |
| 3.2 | 5.62 | 5.33 | 5.21 | 0.01 | 0.23 | 0.00 | 0.00 | 0.00 | 0.00 | 0.00 | 0.00 | 0.00 | 2.321 | 0.000 | 0.00 | 15.8 |
| 3.3 | 5.71 | 5.42 | 5.27 | 0.01 | 0.24 | 0.00 | 0.00 | 0.00 | 0.00 | 0.00 | 0.00 | 0.00 | 2.338 | 0.000 | 0.00 | 16.1 |
| 3.4 | 5.81 | 5.52 | 5.35 | 0.01 | 0.24 | 0.00 | 0.00 | 0.00 | 0.00 | 0.00 | 0.00 | 0.00 | 2.358 | 0.000 | 0.00 | 16.3 |
| 3.5 | 5.92 | 5.63 | 5.42 | 0.02 | 0.25 | 0.00 | 0.00 | 0.00 | 0.00 | 0.00 | 0.00 | 0.00 | 2.379 | 0.000 | 0.00 | 16.6 |
| 3.6 | 6.05 | 5.76 | 5.51 | 0.02 | 0.26 | 0.00 | 0.00 | 0.00 | 0.00 | 0.00 | 0.00 | 0.00 | 2.402 | 0.000 | 0.01 | 17.0 |
| 3.7 | 6.19 | 5.91 | 5.60 | 0.02 | 0.28 | 0.00 | 0.00 | 0.00 | 0.00 | 0.00 | 0.00 | 0.00 | 2.428 | 0.000 | 0.01 | 17.3 |
| 3.8 | 6.35 | 6.07 | 5.70 | 0.02 | 0.29 | 0.00 | 0.00 | 0.01 | 0.00 | 0.00 | 0.00 | 0.00 | 2.458 | 0.001 | 0.02 | 17.8 |
| 3.9 | 6.54 | 6.27 | 5.81 | 0.03 | 0.31 | 0.00 | 0.00 | 0.01 | 0.00 | 0.00 | 0.00 | 0.00 | 2.491 | 0.001 | 0.03 | 18.2 |
| 4.0 | 6.77 | 6.53 | 5.94 | 0.04 | 0.33 | 0.00 | 0.01 | 0.01 | 0.01 | 0.00 | 0.00 | 0.00 | 2.532 | 0.002 | 0.08 | 18.8 |
| 4.1 | 7.06 | 6.88 | 6.08 | 0.06 | 0.35 | 0.00 | 0.08 | 0.09 | 0.01 | 0.02 | 0.00 | 0.00 | 2.583 | 0.011 | 0.47 | 19.5 |
| 4.2 | 7.27 | 7.15 | 6.23 | 0.02 | 0.37 | 0.00 | 0.24 | 0.33 | 0.03 | 0.07 | 0.02 | 0.00 | 2.624 | 0.038 | 1.63 | 20.0 |
| 4.3 | 7.47 | 7.33 | 6.39 | -0.04 | 0.39 | 0.00 | 0.20 | 0.33 | 0.04 | 0.01 | 0.02 | 0.00 | 2.658 | 0.036 | 1.56 | 20.5 |
| 4.4 | 7.97 | 8.01 | 6.60 | 0.00 | 0.42 | 0.00 | 0.23 | 0.34 | 0.06 | -0.05 | 0.02 | -0.01 | 2.744 | 0.039 | 1.72 | 21.6 |
| 4.5 | 8.45 | 8.90 | 6.82 | 0.04 | 0.47 | 0.02 | 0.52 | 1.04 | 0.10 | -0.10 | 0.03 | -0.02 | 2.840 | 0.097 | 4.44 | 22.9 |
| 4.6 | 8.93 | 9.02 | 7.06 | 0.25 | 0.53 | 0.06 | 0.78 | 2.29 | 0.16 | -0.15 | 0.05 | 0.00 | 2.893 | 0.186 | 8.67 | 23.8 |
| 4.7 | 9.66 | 8.74 | 7.31 | 0.48 | 0.57 | 0.05 | 1.41 | 3.17 | 0.22 | 0.25 | 0.13 | 0.06 | 2.940 | 0.272 | 12.95 | 24.7 |
| 4.8 | 9.74 | 7.75 | 7.64 | -0.03 | 0.54 | 0.00 | 2.50 | 3.67 | 0.27 | 0.64 | 0.16 | 0.08 | 2.917 | 0.368 | 17.90 | 24.9 |
| 4.9 | 9.39 | 7.76 | 8.05 | -0.38 | 0.60 | -0.03 | 2.92 | 3.04 | 0.39 | 0.22 | 0.14 | 0.06 | 2.921 | 0.362 | 17.99 | 24.8 |
| 5.0 | 9.79 | 8.50 | 8.54 | -0.20 | 0.66 | -0.02 | 2.98 | 3.56 | 0.59 | 0.06 | 0.21 | 0.03 | 3.016 | 0.394 | 19.96 | 26.1 |
| 5.1 | 10.40 | 8.45 | 9.09 | -0.25 | 0.71 | 0.01 | 4.05 | 4.66 | 0.98 | 0.07 | 0.24 | 0.06 | 3.096 | 0.522 | 26.97 | 27.6 |
| 5.2 | 10.28 | 7.81 | 9.55 | -0.26 | 0.77 | -0.10 | 5.11 | 5.51 | 1.54 | 0.04 | 0.29 | 0.11 | 3.105 | 0.652 | 34.39 | 28.5 |
| 5.3 | 10.06 | 7.07 | 9.92 | -0.52 | 0.90 | -0.12 | 6.69 | 5.59 | 2.23 | -0.21 | 0.37 | -0.06 | 3.103 | 0.779 | 41.86 | 29.2 |
| 5.4 | 8.31 | 6.90 | 10.27 | 0.00 | 0.95 | 0.06 | 7.35 | 5.92 | 2.94 | -0.71 | 0.58 | -0.09 | 3.046 | 0.886 | 48.51 | 29.5 |
| 5.5 | 8.02 | 6.21 | 10.51 | 0.49 | 1.04 | 0.09 | 6.72 | 6.05 | 4.11 | -0.27 | 0.68 | 0.12 | 3.019 | 0.932 | 51.96 | 29.4 |
| 5.6 | 8.36 | 6.43 | 10.06 | 0.40 | 1.10 | -0.09 | 7.54 | 5.87 | 5.11 | 0.15 | 1.05 | 0.11 | 3.051 | 1.012 | 57.42 | 30.0 |
| 5.7 | 7.48 | 6.61 | 9.75 | 0.09 | 1.05 | -0.03 | 8.50 | 7.20 | 5.76 | 0.30 | 1.40 | 0.03 | 3.052 | 1.171 | 67.67 | 31.5 |
| 5.8 | 6.75 | 4.79 | 9.43 | -0.12 | 0.70 | -0.03 | 8.72 | 8.08 | 6.54 | 0.15 | 1.92 | 0.12 | 2.953 | 1.317 | 77.43 | 32.3 |
| 5.9 | 6.29 | 3.71 | 8.89 | -0.04 | 0.00 | -0.11 | 9.17 | 7.29 | 7.24 | -0.06 | 2.01 | 0.12 | 2.864 | 1.380 | 82.51 | 32.4 |
| 6.0 | 5.48 | 3.36 | 8.46 | 0.10 | -0.30 | -0.17 | 9.94 | 6.86 | 7.70 | 0.04 | 1.64 | 0.10 | 2.808 | 1.454 | 88.43 | 32.8 |
| 6.1 | 4.12 | 3.20 | 8.22 | 0.09 | -0.31 | -0.21 | 10.41 | 6.80 | 8.56 | 0.10 | 1.69 | 0.08 | 2.757 | 1.557 | 96.29 | 33.6 |
| 6.2 | 2.63 | 2.46 | 7.41 | 0.05 | -0.75 | -0.33 | 10.27 | 6.93 | 9.68 | 0.26 | 1.78 | 0.01 | 2.650 | 1.690 | 106.22 | 34.8 |
| 6.3 | 1.52 | 1.57 | 6.01 | -0.19 | -1.14 | -0.33 | 9.61 | 6.26 | 10.62 | 0.21 | 1.45 | -0.26 | 2.487 | 1.776 | 113.38 | 35.3 |
| 6.4 | 0.76 | 1.57 | 4.01 | -0.15 | -1.32 | -0.01 | 9.24 | 5.31 | 10.83 | 0.12 | 1.15 | -0.30 | 2.327 | 1.817 | 117.88 | 34.8 |
| 6.5 | -0.51 | 1.97 | 2.45 | -0.31 | -1.46 | -0.07 | 8.69 | 5.11 | 10.01 | 0.12 | 0.80 | -0.10 | 2.162 | 1.836 | 120.94 | 34.9 |
| 6.6 | -1.40 | 1.68 | 1.53 | -0.31 | -1.47 | -0.04 | 7.22 | 5.22 | 9.17 | -0.16 | 0.34 | -0.25 | 1.979 | 1.820 | 121.75 | 35.3 |
| 6.7 | -1.32 | 1.48 | 0.82 | -0.12 | -1.11 | 0.08 | 5.89 | 4.66 | 8.12 | -0.20 | 0.03 | -0.14 | 1.811 | 1.718 | 116.65 | 33.7 |
| 6.8 | -1.08 | 1.78 | 0.73 | -0.01 | -0.84 | -0.01 | 5.03 | 4.38 | 7.21 | -0.16 | 0.11 | -0.11 | 1.738 | 1.595 | 109.92 | 31.4 |
| 6.9 | -0.76 | 2.02 | 0.69 | 0.00 | -0.91 | 0.01 | 4.40 | 4.58 | 6.65 | -0.04 | 0.25 | -0.16 | 1.717 | 1.517 | 106.09 | 30.0 |
| 7.0 | -0.50 | 1.55 | 0.60 | -0.10 | -0.99 | 0.06 | 3.86 | 4.93 | 6.16 | -0.06 | 0.05 | -0.17 | 1.668 | 1.494 | 106.03 | 29.6 |
| 7.1 | -0.10 | 1.02 | 0.64 | -0.05 | -0.90 | 0.10 | 3.52 | 4.38 | 5.60 | -0.14 | -0.02 | -0.14 | 1.590 | 1.416 | 101.88 | 27.5 |
| 7.2 | 0.09 | 1.17 | 0.86 | 0.00 | -0.97 | 0.13 | 3.27 | 3.91 | 5.31 | -0.11 | -0.13 | -0.11 | 1.570 | 1.326 | 96.78 | 25.5 |
| 7.3 | 0.48 | 1.41 | 0.94 | 0.00 | -0.88 | 0.16 | 2.99 | 3.78 | 5.21 | -0.11 | -0.42 | -0.08 | 1.588 | 1.257 | 93.00 | 23.7 |
| 7.4 | 0.63 | 1.34 | 0.85 | 0.02 | -0.57 | 0.20 | 3.07 | 3.91 | 5.12 | -0.10 | -0.52 | 0.01 | 1.594 | 1.264 | 94.83 | 23.5 |
| 7.5 | 0.64 | 1.12 | 0.73 | 0.01 | -0.35 | 0.12 | 2.80 | 3.60 | 4.99 | -0.12 | -0.41 | 0.12 | 1.536 | 1.236 | 93.92 | 22.6 |
| 7.6 | 0.85 | 1.34 | 0.41 | 0.11 | -0.28 | -0.02 | 2.58 | 3.39 | 4.70 | -0.14 | -0.25 | 0.09 | 1.504 | 1.182 | 91.02 | 21.2 |
| 7.7 | 1.04 | 1.25 | 0.48 | 0.15 | -0.38 | -0.01 | 2.31 | 3.42 | 4.09 | -0.02 | -0.17 | -0.01 | 1.470 | 1.113 | 86.83 | 19.7 |
| 7.8 | 1.45 | 1.25 | 0.81 | 0.09 | -0.41 | 0.03 | 2.14 | 3.08 | 3.90 | 0.02 | -0.28 | -0.01 | 1.488 | 1.022 | 80.78 | 17.5 |
| 7.9 | 1.78 | 1.46 | 0.87 | 0.03 | -0.32 | 0.04 | 2.15 | 3.01 | 3.85 | 0.01 | -0.34 | 0.02 | 1.528 | 0.982 | 78.67 | 16.9 |
| 8.0 | 2.04 | 1.54 | 0.92 | 0.08 | -0.20 | 0.00 | 2.19 | 2.99 | 3.68 | -0.04 | -0.34 | 0.02 | 1.552 | 0.952 | 77.16 | 16.5 |
| 8.1 | 2.32 | 1.60 | 1.03 | 0.15 | -0.16 | 0.00 | 2.18 | 2.94 | 3.53 | 0.06 | -0.25 | -0.02 | 1.577 | 0.914 | 75.04 | 16.0 |
| 8.2 | 2.78 | 1.74 | 1.14 | 0.07 | -0.17 | 0.02 | 2.35 | 2.95 | 3.47 | 0.16 | -0.27 | -0.03 | 1.638 | 0.893 | 74.20 | 16.2 |
| 8.3 | 2.85 | 1.70 | 1.13 | -0.06 | -0.08 | 0.06 | 2.91 | 3.11 | 3.37 | 0.20 | -0.28 | -0.01 | 1.666 | 0.939 | 79.02 | 17.2 |
| 8.4 | 2.60 | 1.45 | 1.23 | -0.22 | 0.00 | 0.03 | 2.74 | 2.98 | 3.12 | 0.11 | -0.21 | 0.05 | 1.611 | 0.915 | 77.87 | 16.3 |
| 8.5 | 3.26 | 1.66 | 1.59 | -0.26 | 0.01 | -0.03 | 2.73 | 2.68 | 2.99 | -0.07 | -0.09 | -0.01 | 1.689 | 0.828 | 71.36 | 15.3 |
| 8.6 | 3.43 | 1.75 | 1.84 | -0.14 | -0.05 | 0.05 | 3.50 | 2.88 | 3.16 | -0.30 | -0.01 | -0.06 | 1.773 | 0.897 | 78.17 | 16.8 |
| 8.7 | 3.05 | 1.63 | 1.95 | 0.14 | -0.17 | 0.09 | 3.79 | 2.69 | 3.32 | -0.25 | 0.00 | 0.03 | 1.754 | 0.931 | 82.06 | 17.1 |
| 8.8 | 3.03 | 1.84 | 1.93 | 0.18 | -0.23 | 0.04 | 3.77 | 2.51 | 3.51 | -0.06 | -0.13 | 0.06 | 1.766 | 0.923 | 82.37 | 17.0 |
| 8.9 | 3.21 | 2.09 | 1.90 | 0.08 | -0.12 | 0.01 | 4.03 | 2.48 | 3.52 | 0.00 | -0.22 | 0.06 | 1.805 | 0.926 | 83.53 | 17.2 |
| 9.0 | 3.03 | 2.35 | 1.95 | 0.09 | -0.02 | -0.01 | 4.58 | 2.56 | 3.61 | -0.06 | -0.18 | 0.03 | 1.841 | 0.972 | 88.68 | 18.2 |
| 9.1 | 2.59 | 2.62 | 1.91 | 0.16 | 0.02 | -0.01 | 4.51 | 2.72 | 3.70 | 0.00 | -0.13 | 0.04 | 1.833 | 0.994 | 91.65 | 18.7 |
| 9.2 | 2.88 | 2.88 | 1.94 | 0.12 | 0.09 | -0.05 | 4.37 | 3.08 | 3.75 | 0.11 | -0.07 | 0.03 | 1.884 | 0.991 | 92.43 | 19.1 |
| 9.3 | 3.33 | 3.00 | 1.91 | 0.00 | 0.07 | -0.03 | 4.90 | 3.61 | 3.92 | 0.13 | 0.11 | -0.03 | 1.965 | 1.054 | 99.39 | 20.7 |
| 9.4 | 3.24 | 2.65 | 1.83 | -0.05 | -0.11 | 0.01 | 5.96 | 4.50 | 4.02 | 0.04 | 0.21 | 0.01 | 2.005 | 1.203 | 114.62 | 23.4 |
| 9.5 | 2.54 | 1.63 | 1.75 | -0.01 | -0.31 | -0.04 | 6.79 | 4.50 | 4.13 | 0.01 | 0.08 | 0.02 | 1.933 | 1.329 | 127.99 | 25.1 |
| 9.6 | 1.74 | 1.34 | 1.58 | -0.01 | -0.24 | -0.04 | 7.51 | 4.12 | 4.23 | 0.01 | -0.14 | -0.02 | 1.879 | 1.406 | 136.85 | 26.2 |
| 9.7 | -0.01 | 1.22 | 1.43 | -0.02 | -0.06 | -0.05 | 8.28 | 3.90 | 4.20 | -0.03 | -0.05 | -0.04 | 1.791 | 1.525 | 149.90 | 27.9 |
| 9.8 | -2.23 | 1.18 | 1.47 | 0.04 | -0.20 | 0.00 | 7.22 | 3.80 | 4.18 | -0.06 | 0.06 | -0.09 | 1.614 | 1.570 | 155.90 | 29.6 |
| 9.9 | -2.88 | 1.12 | 1.42 | 0.08 | -0.31 | 0.06 | 5.35 | 3.75 | 4.42 | 0.00 | -0.06 | -0.06 | 1.483 | 1.520 | 152.52 | 30.9 |
| 10.0 | -2.61 | 1.05 | 1.20 | 0.09 | -0.27 | 0.07 | 3.99 | 3.76 | 4.53 | 0.04 | -0.19 | 0.02 | 1.410 | 1.452 | 147.13 | 31.3 |
| 10.1 | -2.11 | 0.88 | 1.08 | 0.04 | -0.18 | 0.00 | 3.24 | 3.75 | 4.70 | 0.12 | -0.27 | 0.05 | 1.387 | 1.405 | 143.78 | 30.9 |
| 10.2 | -1.63 | 0.70 | 0.65 | -0.04 | -0.07 | -0.05 | 2.80 | 3.73 | 5.00 | 0.09 | -0.26 | 0.00 | 1.369 | 1.403 | 145.03 | 30.7 |
| 10.3 | -1.28 | 0.43 | -0.07 | -0.04 | -0.01 | -0.02 | 2.65 | 3.51 | 4.87 | 0.01 | -0.22 | -0.05 | 1.301 | 1.414 | 147.61 | 30.4 |
| 10.4 | -1.10 | 0.48 | -0.44 | 0.02 | 0.01 | 0.01 | 2.53 | 3.21 | 4.28 | 0.02 | -0.18 | -0.06 | 1.225 | 1.362 | 143.61 | 29.2 |
| 10.5 | -1.02 | 0.59 | -0.39 | -0.02 | 0.04 | 0.06 | 2.39 | 3.18 | 3.84 | 0.07 | -0.15 | -0.04 | 1.200 | 1.308 | 139.16 | 28.2 |
| 10.6 | -0.88 | 0.53 | -0.28 | -0.04 | 0.04 | 0.04 | 2.11 | 3.25 | 3.65 | 0.03 | -0.08 | 0.03 | 1.183 | 1.270 | 136.47 | 27.5 |
| 10.7 | -0.61 | 0.27 | -0.27 | -0.04 | -0.01 | -0.02 | 1.99 | 3.18 | 3.61 | 0.03 | -0.07 | -0.01 | 1.168 | 1.253 | 135.91 | 26.5 |
| 10.8 | -0.48 | 0.21 | -0.41 | -0.06 | -0.01 | 0.05 | 1.96 | 2.79 | 3.46 | 0.00 | -0.08 | -0.03 | 1.123 | 1.219 | 133.48 | 25.6 |
| 10.9 | -0.36 | 0.43 | -0.38 | -0.01 | -0.02 | 0.04 | 1.87 | 2.70 | 3.25 | -0.03 | -0.10 | 0.05 | 1.119 | 1.165 | 128.68 | 24.0 |
| 11.0 | -0.23 | 0.44 | -0.35 | -0.01 | 0.02 | -0.03 | 1.82 | 2.66 | 3.17 | 0.02 | -0.09 | 0.01 | 1.118 | 1.139 | 127.02 | 23.1 |
| 11.1 | -0.12 | 0.55 | -0.35 | -0.05 | -0.01 | -0.01 | 1.78 | 2.62 | 3.07 | 0.00 | -0.04 | -0.04 | 1.122 | 1.111 | 124.94 | 22.1 |
| 11.2 | -0.04 | 0.58 | -0.35 | -0.03 | -0.04 | 0.04 | 1.77 | 2.69 | 3.06 | -0.05 | -0.10 | -0.03 | 1.134 | 1.104 | 125.33 | 21.7 |
| 11.3 | 0.02 | 0.51 | -0.51 | 0.02 | 0.02 | 0.05 | 1.71 | 2.71 | 3.03 | -0.03 | -0.11 | 0.00 | 1.115 | 1.113 | 127.43 | 22.1 |
| 11.4 | 0.14 | 0.53 | -0.67 | 0.00 | 0.02 | 0.03 | 1.68 | 2.63 | 2.77 | -0.01 | -0.08 | 0.03 | 1.087 | 1.087 | 125.55 | 21.7 |
| 11.5 | 0.19 | 0.58 | -0.60 | 0.02 | 0.02 | 0.01 | 1.68 | 2.80 | 2.50 | -0.01 | -0.09 | 0.02 | 1.092 | 1.065 | 124.16 | 21.3 |
| 11.6 | 0.26 | 0.26 | -0.51 | 0.01 | 0.05 | 0.01 | 1.63 | 2.87 | 2.37 | 0.02 | -0.07 | 0.02 | 1.070 | 1.070 | 125.75 | 21.3 |
| 11.7 | 0.37 | 0.13 | -0.42 | -0.02 | 0.05 | 0.01 | 1.63 | 2.61 | 2.23 | 0.00 | -0.06 | 0.02 | 1.044 | 1.032 | 122.43 | 20.4 |
| 11.8 | 0.42 | 0.13 | -0.31 | 0.01 | 0.07 | -0.02 | 1.67 | 2.51 | 2.18 | -0.03 | -0.03 | 0.01 | 1.050 | 1.010 | 120.78 | 19.6 |
| 11.9 | 0.45 | 0.06 | -0.25 | 0.03 | 0.03 | -0.01 | 1.67 | 2.36 | 2.16 | 0.00 | 0.01 | -0.02 | 1.038 | 0.995 | 120.01 | 19.3 |
| 12.0 | 0.51 | 0.15 | -0.24 | 0.01 | 0.00 | 0.03 | 1.66 | 2.20 | 2.15 | 0.02 | -0.02 | -0.01 | 1.036 | 0.966 | 117.53 | 18.5 |
| 12.1 | 0.57 | 0.22 | -0.27 | 0.00 | 0.00 | 0.02 | 1.70 | 2.19 | 2.09 | 0.01 | -0.04 | 0.02 | 1.043 | 0.957 | 117.35 | 18.2 |
| 12.2 | 0.57 | 0.23 | -0.27 | -0.01 | 0.03 | -0.01 | 1.74 | 2.17 | 1.98 | 0.01 | -0.05 | 0.01 | 1.036 | 0.948 | 117.26 | 18.2 |
| 12.3 | 0.59 | 0.18 | -0.20 | 0.00 | 0.06 | 0.00 | 1.72 | 2.16 | 1.89 | 0.00 | -0.01 | -0.02 | 1.031 | 0.933 | 116.37 | 17.8 |
| 12.4 | 0.63 | 0.16 | -0.15 | 0.00 | 0.04 | 0.03 | 1.75 | 2.05 | 1.90 | 0.02 | 0.01 | -0.02 | 1.030 | 0.921 | 115.73 | 17.4 |
| 12.5 | 0.66 | 0.20 | -0.17 | -0.02 | 0.03 | 0.04 | 1.78 | 1.99 | 1.85 | 0.01 | 0.01 | 0.00 | 1.029 | 0.911 | 115.39 | 17.3 |
| 12.6 | 0.68 | 0.19 | -0.15 | 0.00 | 0.02 | 0.04 | 1.88 | 1.93 | 1.81 | -0.01 | 0.03 | 0.03 | 1.032 | 0.908 | 115.98 | 17.3 |
| 12.7 | 0.54 | 0.24 | -0.19 | -0.01 | -0.01 | 0.02 | 1.96 | 1.87 | 1.73 | 0.02 | 0.03 | 0.05 | 1.014 | 0.913 | 117.52 | 17.6 |
| 12.8 | 0.45 | 0.26 | -0.17 | -0.04 | -0.04 | 0.00 | 1.85 | 1.87 | 1.62 | 0.01 | 0.02 | 0.05 | 0.991 | 0.896 | 116.27 | 17.4 |
| 12.9 | 0.48 | 0.25 | -0.13 | -0.03 | -0.04 | -0.02 | 1.79 | 1.82 | 1.52 | -0.02 | -0.02 | 0.04 | 0.980 | 0.872 | 114.01 | 16.8 |
| 13.0 | 0.50 | 0.28 | -0.05 | 0.00 | -0.01 | -0.04 | 1.82 | 1.79 | 1.42 | -0.02 | -0.04 | 0.02 | 0.983 | 0.852 | 112.27 | 16.1 |
| 13.1 | 0.40 | 0.25 | 0.04 | -0.01 | 0.01 | -0.03 | 1.82 | 1.76 | 1.38 | -0.01 | -0.03 | 0.00 | 0.975 | 0.849 | 112.77 | 15.9 |
| 13.2 | 0.35 | 0.25 | 0.10 | -0.01 | 0.02 | -0.02 | 1.71 | 1.69 | 1.35 | -0.02 | 0.00 | 0.00 | 0.958 | 0.828 | 110.77 | 15.4 |
| 13.5 | 0.46 | 0.27 | 0.35 | 0.01 | -0.01 | -0.03 | 1.51 | 1.53 | 1.30 | 0.00 | 0.00 | 0.00 | 0.961 | 0.752 | 102.87 | 12.9 |
| 14.0 | 0.64 | 0.55 | 0.46 | -0.04 | 0.05 | 0.02 | 1.53 | 1.41 | 1.32 | 0.00 | 0.00 | -0.03 | 1.018 | 0.697 | 98.92 | 10.7 |
| 14.5 | 0.56 | 0.62 | 0.57 | -0.02 | 0.00 | 0.01 | 1.50 | 1.45 | 1.33 | 0.00 | 0.04 | 0.00 | 1.031 | 0.693 | 101.78 | 10.4 |
| 15.0 | 0.52 | 0.54 | 0.55 | 0.02 | 0.01 | 0.02 | 1.47 | 1.44 | 1.39 | -0.03 | -0.03 | 0.00 | 1.017 | 0.705 | 107.15 | 10.9 |
| 15.5 | 0.55 | 0.52 | 0.56 | 0.01 | 0.00 | 0.01 | 1.35 | 1.26 | 1.25 | 0.02 | 0.06 | -0.02 | 0.985 | 0.655 | 102.85 | 9.8 |
| 16.0 | 0.66 | 0.72 | 0.63 | 0.04 | -0.05 | 0.03 | 1.37 | 1.07 | 1.22 | -0.01 | 0.02 | 0.00 | 1.016 | 0.601 | 97.49 | 8.2 |
| 16.5 | 0.72 | 0.77 | 0.79 | 0.02 | -0.07 | 0.04 | 1.15 | 1.10 | 1.13 | 0.04 | 0.01 | 0.01 | 1.029 | 0.547 | 91.48 | 6.8 |
| 17.0 | 0.80 | 0.91 | 0.89 | 0.02 | -0.05 | 0.00 | 1.15 | 1.08 | 1.16 | -0.01 | 0.01 | 0.04 | 1.070 | 0.527 | 90.80 | 6.2 |
| 17.5 | 0.89 | 0.97 | 0.93 | 0.02 | -0.07 | 0.00 | 1.15 | 1.14 | 1.22 | -0.04 | -0.01 | -0.04 | 1.101 | 0.531 | 94.19 | 6.2 |
| 18.0 | 0.87 | 1.01 | 0.92 | 0.04 | -0.03 | 0.06 | 1.26 | 1.23 | 1.28 | 0.04 | -0.05 | 0.03 | 1.117 | 0.562 | 102.60 | 6.9 |
| 18.5 | 0.92 | 1.01 | 0.82 | -0.07 | 0.01 | -0.01 | 1.19 | 1.19 | 1.19 | 0.02 | -0.04 | 0.04 | 1.100 | 0.541 | 101.45 | 6.5 |
| 19.0 | 1.07 | 1.03 | 0.95 | -0.05 | -0.01 | -0.05 | 1.24 | 1.25 | 1.27 | 0.03 | -0.06 | 0.05 | 1.147 | 0.546 | 105.05 | 6.5 |
| 19.5 | 1.03 | 1.17 | 1.04 | -0.06 | 0.02 | -0.09 | 1.32 | 1.38 | 1.30 | -0.01 | -0.04 | 0.01 | 1.183 | 0.564 | 111.52 | 7.0 |
| 20.0 | 1.00 | 1.10 | 1.06 | -0.02 | -0.03 | -0.03 | 1.58 | 1.51 | 1.60 | 0.00 | -0.01 | -0.04 | 1.212 | 0.645 | 130.76 | 8.7 |
| 20.5 | 0.80 | 0.91 | 0.56 | -0.01 | 0.04 | -0.02 | 1.68 | 1.56 | 1.91 | -0.04 | -0.03 | -0.05 | 1.147 | 0.748 | 155.38 | 11.3 |
| 21.0 | 0.76 | 1.12 | 0.45 | -0.01 | 0.04 | 0.05 | 1.68 | 1.58 | 1.50 | -0.05 | -0.04 | -0.02 | 1.128 | 0.703 | 149.66 | 10.6 |
| 21.5 | 0.57 | 0.89 | 0.54 | 0.05 | 0.04 | 0.04 | 1.90 | 1.85 | 1.39 | -0.07 | 0.06 | -0.02 | 1.118 | 0.766 | 166.89 | 12.0 |
| 22.0 | 0.35 | 0.36 | 0.68 | 0.07 | 0.02 | 0.02 | 1.69 | 1.94 | 1.53 | 0.05 | -0.03 | 0.00 | 1.058 | 0.811 | 180.88 | 13.6 |
| 22.5 | 0.27 | 0.01 | 0.60 | 0.00 | 0.06 | 0.02 | 1.64 | 1.68 | 1.82 | 0.00 | 0.01 | 0.00 | 1.009 | 0.850 | 193.86 | 15.6 |
| 23.0 | 0.30 | -0.04 | 0.04 | 0.00 | 0.10 | 0.00 | 1.47 | 1.50 | 1.79 | 0.01 | 0.05 | 0.00 | 0.919 | 0.863 | 201.18 | 17.1 |
| 23.5 | -0.01 | 0.36 | -0.19 | 0.04 | -0.09 | -0.01 | 1.96 | 1.84 | 2.20 | -0.01 | 0.03 | 0.01 | 1.013 | 0.986 | 234.94 | 19.4 |
| 24.0 | -0.48 | -0.55 | -0.62 | -0.01 | -0.07 | 0.01 | 1.56 | 1.57 | 1.12 | 0.05 | 0.05 | 0.00 | 0.697 | 1.016 | 247.22 | 29.2 |
| 24.5 | -0.41 | -0.34 | -0.30 | 0.01 | -0.05 | 0.00 | 0.90 | 0.95 | 0.92 | 0.00 | -0.01 | 0.00 | 0.564 | 0.818 | 203.10 | 27.6 |
| 25.0 | -0.21 | -0.24 | -0.20 | 0.01 | -0.01 | 0.01 | 0.79 | 0.90 | 0.85 | 0.01 | 0.00 | 0.00 | 0.573 | 0.738 | 187.02 | 24.1 |

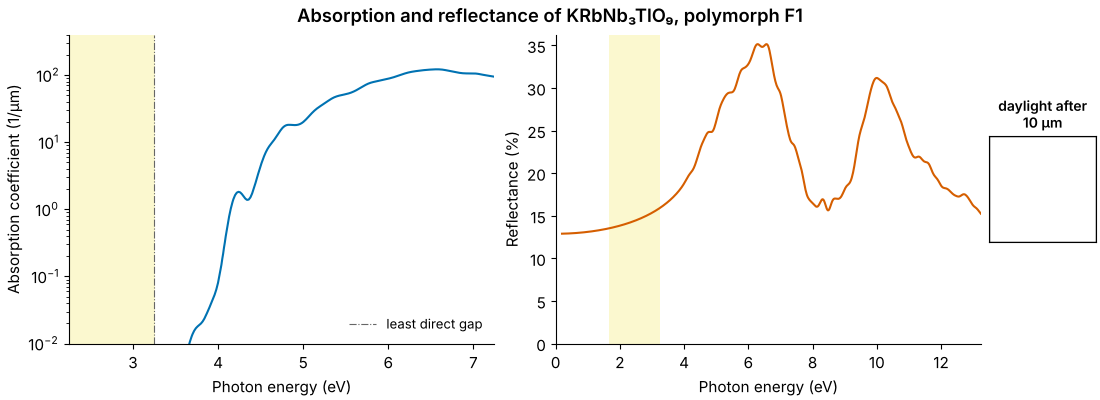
Ordering F1-2 (P1). The absorption coefficient of the mean permittivity (left), and the reflectance face on as a mean over polarisations, smoothed by 0.05 eV (middle), moved up by 0.69 eV to HSE06's gap. Yellow marks the visible range. The square is the colour of daylight after 10 µm of the crystal, with no loss to reflection.

Daylight that has passed 10 µm of the crystal has the CIELAB coordinates L* 100, a* 0, b* 0, which is colourless. With no shift it has L* 100, a* -1, b* 2, which is colourless. Daylight and the eye are the CIE's standards, D65 and the observer of 1931. Excitons, which are left out, absorb below the gap, and so could colour it.

These are the most prominent peaks of the mean ε₂ between bands below 13 eV, after smoothing by 0.1 eV. The shares are those of the transitions within 0.25 eV of each, by the shells on which they start and end.

| Energy (eV) | ε₂ | Largest shares |
| --- | --- | --- |
| 6.24 | 8.77 | O p → Nb d 60% and O p → O p 18% |
| 9.66 | 5.28 | O p → Nb d 44%, O p → O p 14% and O p → Tl p 8% |

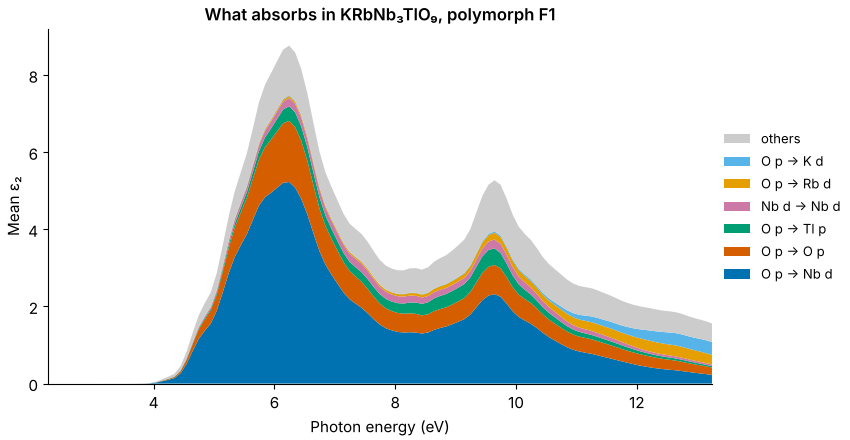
Ordering F1-2 (P1). The mean ε₂, moved up by 0.69 eV to HSE06's gap, smoothed by 0.1 eV and split by the shells on which its transitions start and end. The shares are those at the coarser mesh's points, by the states' weights in the atoms' spheres.

#### Energy loss and films

A fast electron loses energy in proportion to −Im(1/ε), which peaks at a plasmon, where ε₁ passes through zero. A peak at which ε₁ stays far from zero comes from transitions between bands, and the main plasmon can lie above the range shown. Local fields, which are left out, move such peaks, and transitions above 30 eV count here only by their static part. The curve is highest near the end of its range, and isn't reliable there, since local fields can damp such a rise strongly and the calculated bands are running out.

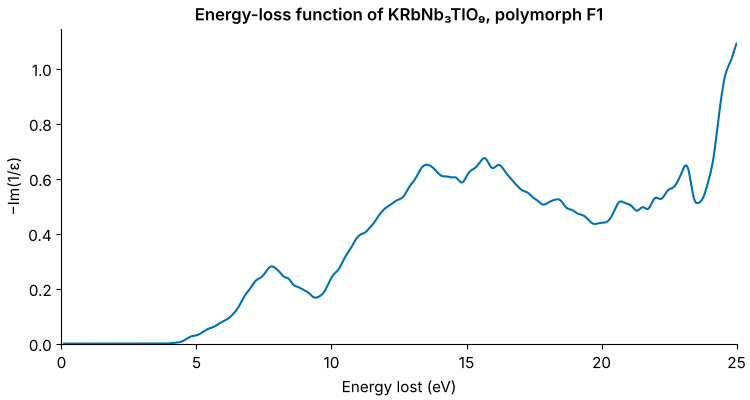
Ordering F1-2 (P1). The loss function of the mean permittivity, as fast electrons would see it at small angles, moved up by 0.69 eV to HSE06's gap, smoothed by 0.1 eV.

| Peak (eV) | −Im(1/ε) | ε₁ there | ε₂ there |
| --- | --- | --- | --- |
| 7.78 | 0.28 | 1.11 | 3.07 |
| 15.66 | 0.67 | 0.54 | 1.21 |
| 23.12 | 0.65 | 0.14 | 1.49 |

A free-standing film of thickness d passes the share |(1 − r²) e^(iδ) / (1 − r² e^(2iδ))|² of the light, with r = (√ε − 1)/(√ε + 1) and δ = 2π √ε d/λ. The table gives it in %, for the mean permittivity.

| Wavelength (nm) | 50 nm | 200 nm | 1000 nm |
| --- | --- | --- | --- |
| 193 | 0.2 | 0.0 | 0.0 |
| 248 | 20.5 | 1.0 | 0.0 |
| 355 | 58.5 | 59.3 | 53.8 |
| 405 | 54.7 | 67.2 | 59.3 |
| 486 | 56.0 | 84.1 | 79.7 |
| 589 | 61.0 | 57.0 | 57.7 |
| 656 | 64.5 | 64.8 | 62.3 |
| 1064 | 80.3 | 81.2 | 99.6 |
| 1550 | 89.2 | 59.8 | 74.2 |
| 2500 | 95.5 | 65.6 | 69.0 |

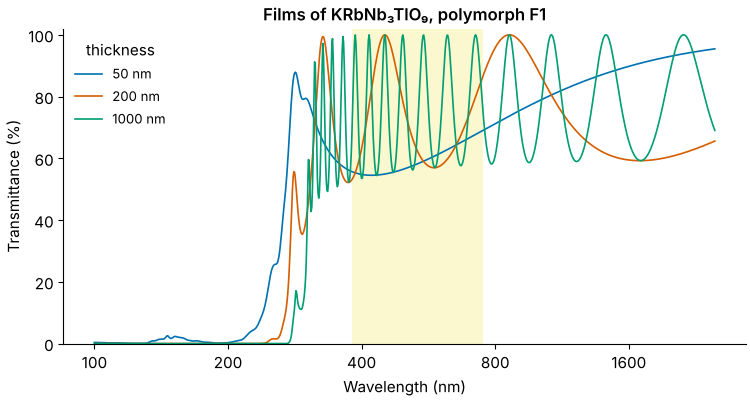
Ordering F1-2 (P1). The transmittance of free-standing films of fine grains, with their interference fringes, moved up by 0.69 eV to HSE06's gap. Yellow marks the visible range.

#### Refractive index

Under the gap the principal indices are the roots of the tensor's eigenvalues, and the birefringence is the greatest less the least. The lattice's part, which lowers the index in the infrared, is left out.

| Wavelength (nm) | Least | Middle | Greatest | Mean | Birefringence |
| --- | --- | --- | --- | --- | --- |
| 405 | 2.242 | 2.284 | 2.367 | 2.298 | 0.125 |
| 486 | 2.188 | 2.215 | 2.296 | 2.233 | 0.108 |
| 589 | 2.154 | 2.173 | 2.252 | 2.193 | 0.098 |
| 656 | 2.141 | 2.157 | 2.235 | 2.178 | 0.095 |
| 1064 | 2.109 | 2.119 | 2.195 | 2.141 | 0.087 |
| 1550 | 2.099 | 2.108 | 2.183 | 2.130 | 0.085 |
| 2500 | 2.094 | 2.102 | 2.177 | 2.124 | 0.083 |
| 5000 | 2.091 | 2.099 | 2.174 | 2.121 | 0.083 |

The Abbe number is (n₅₈₉ − 1)/(n₄₈₆ − n₆₅₆) = 1.1928/0.05551 = 21. Infrared phonons and excitons, which are missing, would both lower it.

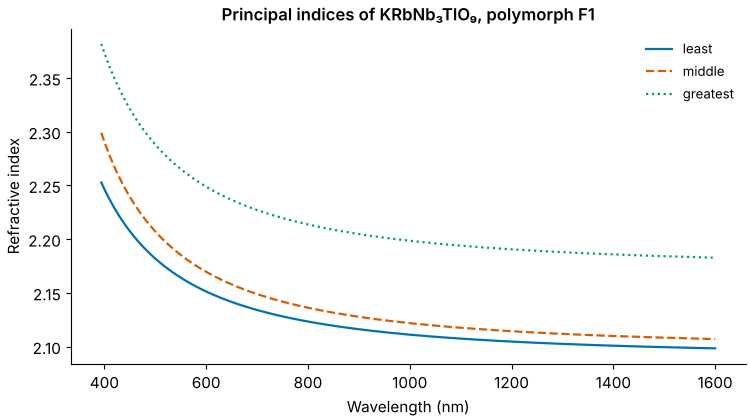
Ordering F1-2 (P1). The three principal refractive indices where the crystal doesn't absorb by direct transitions, moved up by 0.69 eV to HSE06's gap. The lattice's part is left out.

Up to 2.44 eV the mean permittivity fits Sellmeier's form n² = 2.1856 + 2.3121 λ²/(λ² − 0.04133), with λ in µm, and misses by 5.2e-05 as a root mean square. From it come the group index, n − λ dn/dλ, and the dispersion of the group velocity, λ³/(2πc²) d²n/dλ². The lattice's part, which turns the dispersion negative in the infrared, is left out.

| Wavelength (nm) | Index | Group index | Dispersion (fs²/mm) |
| --- | --- | --- | --- |
| 589 | 2.193 | 2.355 | 585 |
| 656 | 2.178 | 2.303 | 488 |
| 1064 | 2.141 | 2.184 | 251 |
| 1550 | 2.130 | 2.150 | 162 |
| 2500 | 2.124 | 2.132 | 98 |

#### Excitons

The gap is indirect, so this is the exciton between the two band edges, and not the one that light makes directly. The band structure's run gave the edges' curvatures along x, y and z, as inverse masses in units of the free electron's: 0.819, 0.252, 0.126 for holes and 2.184, 1.816, 0.010 for electrons. Their means are 0.399 and 1.337, so the reduced mass is μ = 1/(0.399 + 1.337) = 0.576. With the electronic permittivity ε = 4.50, the hydrogen model binds an exciton by 13.606 eV × μ/ε² = 388 meV, at a radius of 0.529 Å × ε/μ = 4.1 Å. That radius is under 8 Å, the least at which the model is trusted here, so the number only says that the exciton is tightly bound.

#### As a solar absorber

A film of thickness d with a mirror behind it absorbs the share 1 − exp(−2αd) of each energy in the standard spectrum AM1.5G (ASTM G173, 1000 W/m²), which gives its short-circuit current J. Its dark current is taken as the emission of a perfect absorber with its gap of 3.2466 eV, without spin–orbit coupling, at 300 K: J₀ = 2πq (kT)³ (x² + 2x + 2) exp(−x)/(h³c²) = 1.26e-48 mA/cm², with q the electron's charge and x the gap over kT. So a weak edge lowers the current, and isn't allowed to raise the open-circuit voltage, V = kT ln(J/J₀ + 1)/q. The efficiency is the greatest power on the diode's curve, J × V × the fill factor, over the sunlight's. All the sunlight above the gap would give 1.0 mA/cm² and 2.6%, which is Shockley and Queisser's limit. Defects, reflection and transport are left out.

| Thickness (nm) | J (mA/cm²) | Share of the light above the gap (%) | V (V) | Fill factor | Efficiency (%) |
| --- | --- | --- | --- | --- | --- |
| 50 | 0.00 | 0 | 2.665 | 0.946 | 0.0 |
| 100 | 0.00 | 0 | 2.683 | 0.946 | 0.0 |
| 200 | 0.00 | 0 | 2.701 | 0.946 | 0.0 |
| 500 | 0.01 | 1 | 2.724 | 0.947 | 0.0 |
| 1000 | 0.01 | 1 | 2.741 | 0.947 | 0.0 |
| 2000 | 0.03 | 3 | 2.758 | 0.947 | 0.1 |
| 5000 | 0.06 | 7 | 2.780 | 0.948 | 0.2 |

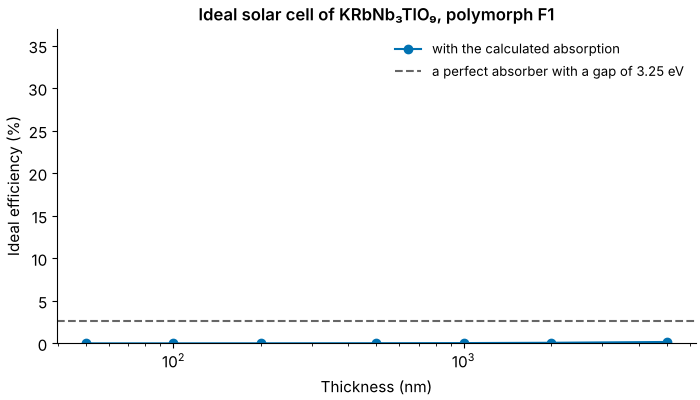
Ordering F1-2 (P1). An ideal solar cell's efficiency against the film's thickness, with two passes of the light and a perfect absorber's dark current.

#### Error bars

Each value was found again from the coarser mesh's spectrum, and with the gap raised by its own error bar. Its error bar is the root of the sum of the two changes' squares. That covers the sampling of the Brillouin zone alone. The last column has each value with r²SCAN+rVV10's own gap, and so shows how much it hangs on the functional. Neither covers excitons, local fields or the lattice's motion.

|  | Finer mesh | Coarser mesh | Gap raised by its error bar | ± | With no shift |
| --- | --- | --- | --- | --- | --- |
| Mean electronic permittivity after the shift | 4.498 | 4.475 | 4.484 | 0.027 | 4.831 |
| Least principal permittivity | 4.370 | 4.351 | 4.357 | 0.023 | 4.675 |
| Greatest principal permittivity | 4.722 | 4.674 | 4.707 | 0.050 | 5.086 |
| Mean index at 589 nm | 2.1928 | 2.1869 | 2.1885 | 0.0073 | 2.3010 |
| Birefringence at 589 nm without local fields | 0.0983 | 0.0902 | 0.0975 | 0.0081 | 0.1189 |
| Abbe number | 21.5 | 21.6 | 21.8 | 0.3 | – |
| Energy at which absorption first reaches 1 per µm (eV) | 4.147 | 4.204 | 4.179 | 0.065 | 3.470 |
| Absorption 0.5 eV above the least direct gap (1/µm) | 0.02 | 0.01 | 0.02 | 0.00 | 0.01 |
| Absorption 1 eV above the least direct gap (1/µm) | 1.81 | 2.02 | 1.83 | 0.21 | 1.51 |
| Ideal solar efficiency of a 500 nm film (%) | 0.02 | 0.01 | 0.02 | 0.01 | 1.02 |
| Ideal solar efficiency of a 2 µm film (%) | 0.07 | 0.05 | 0.06 | 0.03 | 1.63 |
| Solar limit of a perfect absorber with the same gap (%) | 2.58 | 2.58 | 2.39 | 0.19 | 11.58 |
| Reflectance at 589 nm (%) | 13.96 | 13.87 | 13.89 | 0.11 | 15.53 |

The error bar of HSE06's gaps is the 0.0320 eV between its two meshes, and covers the mesh alone.

### Means over the orderings

The weights are scaled to add to one: 0.589 and 0.411. The spread is the weighted standard deviation, and the error bar is the weighted mean of the orderings' own.

|  | F1-7 (P1) | F1-2 (P1) | Weighted mean | Spread |
| --- | --- | --- | --- | --- |
| Gap in r²SCAN+rVV10 (eV) | 2.54 | 2.55 | 2.55 | 0.00 |
| Least direct gap in r²SCAN+rVV10 (eV) | 2.54 | 2.55 | 2.55 | 0.00 |
| Gap in HSE06 (eV) | 3.24 | 3.25 | 3.24 ± 0.03 | 0.00 |
| Least direct gap after the shift (eV) | 3.24 | 3.25 | 3.25 ± 0.03 | 0.00 |
| Change of the gap by spin–orbit coupling (eV) | -0.01 | -0.01 | -0.01 | 0.00 |
| Gap in HSE06 with r²SCAN's spin–orbit change (eV) | 3.23 | 3.24 | 3.24 ± 0.03 | 0.00 |
| Mean electronic permittivity after the shift | 4.50 | 4.50 | 4.50 ± 0.03 | 0.00 |
| Most that the missing bands could add to it, by the sum rule | 0.51 | 0.51 | 0.51 | 0.00 |
| Least principal permittivity | 4.37 | 4.37 | 4.37 ± 0.02 | 0.00 |
| Greatest principal permittivity | 4.73 | 4.72 | 4.73 ± 0.05 | 0.00 |
| Mean permittivity with no shift | 4.84 | 4.83 | 4.84 | 0.00 |
| Mean index at 589 nm | 2.195 | 2.193 | 2.194 ± 0.007 | 0.001 |
| Birefringence at 589 nm without local fields | 0.100 | 0.098 | 0.099 ± 0.008 | 0.001 |
| Abbe number | 21 | 21 | 21 ± 1 | 0 |
| Energy at which absorption first reaches 1 per µm (eV) | 4.15 | 4.15 | 4.15 ± 0.07 | 0.00 |
| Absorption 0.5 eV above the least direct gap (1/µm) | 0.0 | 0.0 | 0.0 ± 0.1 | 0.0 |
| Absorption 1 eV above the least direct gap (1/µm) | 1.8 | 1.8 | 1.8 ± 0.2 | 0.0 |
| Exciton's radius in the hydrogen model (Å) | 4.2 | 4.1 | 4.2 | 0.0 |
| Ideal solar efficiency of a 500 nm film (%) | 0.0 | 0.0 | 0.0 ± 0.1 | 0.0 |
| Ideal solar efficiency of a 2 µm film (%) | 0.1 | 0.1 | 0.1 ± 0.1 | 0.0 |
| Solar limit of a perfect absorber with the same gap (%) | 2.6 | 2.6 | 2.6 ± 0.2 | 0.0 |
| Reflectance at 589 nm (%) | 14.0 | 14.0 | 14.0 ± 0.1 | 0.0 |

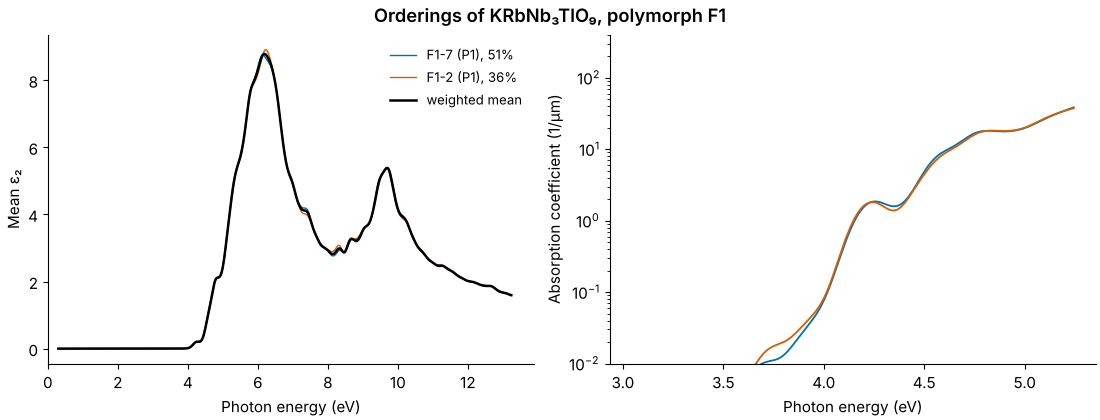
The mean ε₂ of each ordering, with the weight that it stands for at 300 K, and their weighted mean, smoothed by 0.05 eV (left), and each one's absorption near its edge (right). Any shift is each ordering's own.

### Limits

The shift rests on HSE06. Another hybrid can give another gap, which the error bars don't cover.

The exciton's radius is too small for the hydrogen model, so its binding is only a rough size.

Local fields differ between the axes, so they can change the birefringence by far more than its error bar here. A self-consistent response to a field includes them, and this spectrum doesn't.

Gaussians at a few k-points give the absorption just above the edge as separate bumps, and what they spill under the least direct gap is cut from ε₂ but kept in ε₁. So the onset and any thin film's efficiency are rough.

```

mean index at 589 nm: 2.224, not 2.195 (1% more)
local fields are still left out, and the other values, tables and pictures keep the first bands
wall time: 2456 s on 16 CPU cores (AMD EPYC)
```

Further known sources of error: the limited number of empty bands.

## Carrier masses

The bands are VASP's, in r²SCAN, with a Hubbard U where the polymorph has one.

### Carrier masses of KRbNb3TlO9 (F1)

The values are means over the orderings F1-1 (8%), F1-7 (51%) and F1-2 (36%), by the shares that they stand for at 300 K. The other 5% of the polymorph is left out, and may differ. Each is treated as a perfect crystal, so the scattering by disorder among them is left out.

### Ordering F1-1

#### The bands

The cell, in Å, is the one relaxed in r²SCAN+rVV10, with 15 atoms. Tensors below are in its Cartesian frame, directions in square brackets are the nearest short multiples of its vectors, within 8°, and k-points are fractions of its reciprocal vectors.

```
    0.0000    -3.9394     0.0000
   -4.0515     0.0000     0.0096
    1.3685     0.0000   -13.7409
```

The density was found in r²SCAN without spin–orbit coupling, in VASP, with plane waves to 500 eV on a 7×6×2 mesh. rVV10, which serves the forces, is left out.

VASP printed these iterations, with the energy, its change and the residuals:

```
       N       E                     dE             d eps       ncg     rms          rms(c)
DAV:   1    -0.249436325504E+03   -0.24944E+03   -0.37788E+00  7511   0.151E+01    0.260E+01
DAV:   2    -0.249170001215E+03    0.26632E+00   -0.76224E-01  8680   0.105E+01    0.105E+01
DAV:   3    -0.249172320628E+03   -0.23194E-02   -0.14324E-01  8376   0.382E+00    0.348E+00
DAV:   4    -0.249167922641E+03    0.43980E-02   -0.22387E-02  8912   0.113E+00    0.302E+00
DAV:   5    -0.249168375172E+03   -0.45253E-03   -0.61521E-03  9536   0.506E-01    0.102E+00
DAV:   6    -0.249168021654E+03    0.35352E-03   -0.15660E-03  8840   0.387E-01    0.420E-01
DAV:   7    -0.249168037801E+03   -0.16147E-04   -0.39513E-04  8640   0.152E-01    0.533E-01
DAV:   8    -0.249168010539E+03    0.27261E-04   -0.17097E-04  6896   0.133E-01    0.130E-01
DAV:   9    -0.249168012368E+03   -0.18289E-05   -0.29945E-05  3672   0.560E-02
   1 F= -.24916801E+03 E0= -.24916801E+03  d E =-.696851E-87
```

Transport needs the bands' slopes within a few kT of each edge, which a uniform mesh smooths over where a valley is narrow. So the levels were found on a 10×10×4 mesh, and its spacing was then halved, up to three times, wherever a band bends sharply near an edge. That gave 275 distinct k-points, 132 of them on the uniform mesh. 7 valence and 5 conduction bands come within 1.2 eV of the edges, and BoltzTraP2 fitted each by a Fourier series that reaches 101 Å in real space. The density, the levels and the fit took 280 s on 60 CPUs (Intel Xeon).

These are the levels in eV that VASP returned at the 160 k-points that come nearest to either edge, with the nearest first. V1 is the highest valence level and C1 the lowest conduction level.

| k | V3 | V2 | V1 | C1 | C2 | C3 |
| --- | --- | --- | --- | --- | --- | --- |
| (0.5, 0, 0.5) | 2.4225 | 2.5683 | 3.7448 | 7.0798 | 7.3654 | 7.5588 |
| (0, 0, 0.25) | 2.4174 | 2.5153 | 2.6307 | 6.1749 | 6.3810 | 6.7069 |
| (0, 0, 0.375) | 2.4173 | 2.5077 | 2.6396 | 6.1749 | 6.3806 | 6.7093 |
| (0, 0, 0.5) | 2.4173 | 2.5054 | 2.6428 | 6.1750 | 6.3804 | 6.7103 |
| (0, 0, 0) | 2.4177 | 2.5342 | 2.6132 | 6.1751 | 6.3819 | 6.7037 |
| (0, 0, 0.125) | 2.4177 | 2.5273 | 2.6194 | 6.1751 | 6.3816 | 6.7046 |
| (0.5, 0, 0.375) | 2.4236 | 2.5704 | 3.7433 | 7.0819 | 7.3724 | 7.5568 |
| (0.5, 0, 0.25) | 2.4260 | 2.5770 | 3.7395 | 7.0870 | 7.3904 | 7.5524 |
| (0.5, 0, 0.125) | 2.4282 | 2.5868 | 3.7356 | 7.0925 | 7.4112 | 7.5482 |
| (0.5, 0, 0) | 2.4414 | 2.5921 | 3.7341 | 7.0950 | 7.4213 | 7.5466 |
| (0.5, 0.05, 0.5) | 2.4525 | 2.5857 | 3.7197 | 7.0635 | 7.3911 | 7.5795 |
| (0.5, 0.05, 0.375) | 2.4598 | 2.5653 | 3.7192 | 7.0739 | 7.4127 | 7.5770 |
| (0.5, 0.05, −0.375) | 2.4449 | 2.6077 | 3.7171 | 7.0601 | 7.3831 | 7.5782 |
| (0, 0.5, 0) | 3.0330 | 3.1247 | 3.7164 | 7.0634 | 7.5302 | 7.8808 |
| (0.5, 0.05, 0.25) | 2.4629 | 2.5538 | 3.7156 | 7.0856 | 7.4445 | 7.5700 |
| (0, 0.5, 0.125) | 3.0217 | 3.1365 | 3.7152 | 7.0636 | 7.5290 | 7.8797 |
| (0.5, 0.05, −0.25) | 2.4419 | 2.6256 | 3.7127 | 7.0655 | 7.3867 | 7.5740 |
| (0, 0.5, 0.25) | 3.0011 | 3.1587 | 3.7124 | 7.0642 | 7.5263 | 7.8770 |
| (0.5, 0.05, 0.125) | 2.4674 | 2.5752 | 3.7111 | 7.0917 | 7.4544 | 7.5577 |
| (0, 0.5, 0.375) | 2.9847 | 3.1761 | 3.7095 | 7.0646 | 7.5235 | 7.8739 |
| (0.5, 0.05, −0.125) | 2.4457 | 2.6309 | 3.7091 | 7.0775 | 7.4008 | 7.5697 |
| (0, 0.5, 0.5) | 2.9788 | 3.1826 | 3.7083 | 7.0648 | 7.5223 | 7.8727 |
| (0.5, 0.05, 0) | 2.4533 | 2.6135 | 3.7083 | 7.0885 | 7.4260 | 7.5675 |
| (0.05, 0, 0.375) | 2.4518 | 2.5107 | 2.6477 | 6.2150 | 6.4027 | 6.7286 |
| (0.05, 0, 0.5) | 2.4518 | 2.5072 | 2.6515 | 6.2150 | 6.4024 | 6.7295 |
| (0.05, 0, 0.125) | 2.4520 | 2.5375 | 2.6216 | 6.2151 | 6.4040 | 6.7242 |
| (0.05, 0, 0.25) | 2.4519 | 2.5215 | 2.6367 | 6.2151 | 6.4034 | 6.7264 |
| (0.05, 0, 0) | 2.4519 | 2.5472 | 2.6128 | 6.2152 | 6.4043 | 6.7233 |
| (0, 0.05, 0.375) | 2.4276 | 2.5337 | 2.6124 | 6.2226 | 6.4234 | 6.7485 |
| (0, 0.05, 0.5) | 2.4180 | 2.5317 | 2.6215 | 6.2226 | 6.4232 | 6.7494 |
| (0, 0.05, −0.375) | 2.4137 | 2.5268 | 2.6276 | 6.2227 | 6.4234 | 6.7482 |
| (0, 0.05, 0) | 2.4400 | 2.5165 | 2.6133 | 6.2228 | 6.4246 | 6.7425 |
| (0, 0.05, 0.125) | 2.4437 | 2.5236 | 2.6053 | 6.2228 | 6.4245 | 6.7436 |
| (0, 0.05, 0.25) | 2.4381 | 2.5310 | 2.6052 | 6.2228 | 6.4240 | 6.7461 |
| (0, 0.05, −0.25) | 2.4171 | 2.5203 | 2.6283 | 6.2228 | 6.4239 | 6.7458 |
| (0, 0.05, −0.125) | 2.4282 | 2.5156 | 2.6228 | 6.2228 | 6.4243 | 6.7434 |
| (0.45, 0, 0.5) | 2.4242 | 2.5714 | 3.6961 | 7.0659 | 7.3682 | 7.5366 |
| (0.45, 0, 0.375) | 2.4251 | 2.5733 | 3.6946 | 7.0684 | 7.3718 | 7.5371 |
| (0.05, 0.5, 0) | 3.0359 | 3.1266 | 3.6934 | 7.0207 | 7.5639 | 7.9036 |
| (0.05, 0.5, 0.125) | 3.0249 | 3.1384 | 3.6924 | 7.0207 | 7.5630 | 7.9020 |
| (0.45, 0, 0.25) | 2.4274 | 2.5792 | 3.6910 | 7.0746 | 7.3801 | 7.5402 |
| (0.05, 0.5, 0.25) | 3.0047 | 3.1604 | 3.6894 | 7.0207 | 7.5609 | 7.8984 |
| (0.45, 0, 0.125) | 2.4344 | 2.5882 | 3.6872 | 7.0812 | 7.3879 | 7.5480 |
| (0.05, 0.5, 0.375) | 2.9889 | 3.1777 | 3.6864 | 7.0208 | 7.5588 | 7.8948 |
| (0.45, 0, 0) | 2.4452 | 2.5930 | 3.6856 | 7.0841 | 7.3908 | 7.5549 |
| (0.05, 0.5, 0.5) | 2.9830 | 3.1840 | 3.6851 | 7.0207 | 7.5579 | 7.8932 |
| (0.45, 0.05, 0.5) | 2.4556 | 2.5877 | 3.6732 | 7.0603 | 7.3794 | 7.5631 |
| (0.45, 0.05, 0.375) | 2.4639 | 2.5675 | 3.6726 | 7.0679 | 7.4078 | 7.5457 |
| (0.45, 0.05, −0.375) | 2.4476 | 2.6091 | 3.6708 | 7.0595 | 7.3638 | 7.5711 |
| (0, 0.45, −0.125) | 3.0132 | 3.1279 | 3.6700 | 7.0580 | 7.5958 | 7.8699 |
| (0, 0.45, 0) | 3.0216 | 3.1201 | 3.6697 | 7.0579 | 7.5979 | 7.8698 |
| (0.45, 0.05, 0.25) | 2.4708 | 2.5557 | 3.6691 | 7.0782 | 7.4410 | 7.5202 |
| (0, 0.45, −0.25) | 2.9927 | 3.1490 | 3.6678 | 7.0584 | 7.5928 | 7.8675 |
| (0, 0.45, 0.125) | 3.0082 | 3.1350 | 3.6669 | 7.0583 | 7.5977 | 7.8678 |
| (0.45, 0.05, −0.25) | 2.4443 | 2.6265 | 3.6664 | 7.0665 | 7.3608 | 7.5741 |
| (0.45, 0.05, 0.125) | 2.4746 | 2.5764 | 3.6648 | 7.0856 | 7.4328 | 7.5358 |
| (0, 0.45, −0.375) | 2.9753 | 3.1677 | 3.6642 | 7.0590 | 7.5905 | 7.8643 |
| (0, 0.45, 0.25) | 2.9878 | 3.1571 | 3.6633 | 7.0589 | 7.5955 | 7.8646 |
| (0.45, 0.05, −0.125) | 2.4477 | 2.6313 | 3.6628 | 7.0775 | 7.3713 | 7.5744 |
| (0.45, 0.05, 0) | 2.4573 | 2.6139 | 3.6621 | 7.0856 | 7.3969 | 7.5696 |
| (0, 0.45, 0.5) | 2.9680 | 3.1765 | 3.6613 | 7.0594 | 7.5903 | 7.8622 |
| (0, 0.45, 0.375) | 2.9726 | 3.1726 | 3.6610 | 7.0593 | 7.5924 | 7.8623 |
| (0.05, 0.05, 0.5) | 2.4249 | 2.5364 | 2.6292 | 6.2622 | 6.4446 | 6.7676 |
| (0.05, 0.05, 0.25) | 2.4444 | 2.5429 | 2.6066 | 6.2623 | 6.4454 | 6.7645 |
| (0.05, 0.05, 0.375) | 2.4337 | 2.5412 | 2.6177 | 6.2623 | 6.4448 | 6.7668 |
| (0.05, 0.05, −0.375) | 2.4214 | 2.5307 | 2.6358 | 6.2623 | 6.4449 | 6.7666 |
| (0.05, 0.05, −0.25) | 2.4254 | 2.5250 | 2.6352 | 6.2623 | 6.4455 | 6.7642 |
| (0.05, 0.05, −0.125) | 2.4371 | 2.5220 | 2.6277 | 6.2623 | 6.4461 | 6.7619 |
| (0.05, 0.05, 0) | 2.4488 | 2.5260 | 2.6156 | 6.2624 | 6.4463 | 6.7611 |
| (0.05, 0.05, 0.125) | 2.4512 | 2.5365 | 2.6055 | 6.2624 | 6.4461 | 6.7622 |
| (0.05, 0.45, −0.125) | 3.0164 | 3.1294 | 3.6492 | 7.0217 | 7.6155 | 7.9015 |
| (0.05, 0.45, 0) | 3.0246 | 3.1219 | 3.6489 | 7.0215 | 7.6181 | 7.9011 |
| (0.05, 0.45, −0.25) | 2.9964 | 3.1504 | 3.6469 | 7.0217 | 7.6130 | 7.8984 |
| (0.5, 0.1, 0.375) | 2.5092 | 2.6027 | 3.6462 | 7.0555 | 7.4977 | 7.6274 |
| (0.05, 0.45, 0.125) | 3.0114 | 3.1367 | 3.6459 | 7.0213 | 7.6193 | 7.8972 |
| (0.5, 0.1, 0.5) | 2.4995 | 2.6250 | 3.6457 | 7.0389 | 7.4743 | 7.6302 |
| (0.05, 0.45, −0.375) | 2.9794 | 3.1691 | 3.6433 | 7.0218 | 7.6121 | 7.8936 |
| (0.5, 0.1, 0.25) | 2.5131 | 2.5878 | 3.6425 | 7.0742 | 7.5295 | 7.6101 |
| (0.05, 0.45, 0.25) | 2.9912 | 3.1585 | 3.6422 | 7.0214 | 7.6183 | 7.8925 |
| (0.5, 0.1, −0.375) | 2.4899 | 2.6493 | 3.6416 | 7.0334 | 7.4615 | 7.6299 |
| (0.05, 0.45, 0.5) | 2.9720 | 3.1778 | 3.6402 | 7.0216 | 7.6133 | 7.8899 |
| (0.05, 0.45, 0.375) | 2.9764 | 3.1739 | 3.6397 | 7.0215 | 7.6159 | 7.8894 |
| (0.5, 0.1, 0.125) | 2.5097 | 2.6027 | 3.6367 | 7.0839 | 7.5200 | 7.6105 |
| (0.5, 0.1, −0.25) | 2.4861 | 2.6679 | 3.6359 | 7.0417 | 7.4575 | 7.6267 |
| (0.5, 0.1, 0) | 2.5006 | 2.6454 | 3.6323 | 7.0778 | 7.4832 | 7.6202 |
| (0.5, 0.1, −0.125) | 2.4908 | 2.6697 | 3.6319 | 7.0597 | 7.4633 | 7.6227 |
| (0.1, 0.5, 0) | 3.0433 | 3.1330 | 3.6263 | 6.9462 | 7.6036 | 7.9744 |
| (0.1, 0.5, 0.125) | 3.0332 | 3.1442 | 3.6250 | 6.9460 | 7.6034 | 7.9707 |
| (0.1, 0.5, 0.25) | 3.0145 | 3.1653 | 3.6217 | 6.9452 | 7.6029 | 7.9621 |
| (0.1, 0.5, 0.375) | 2.9998 | 3.1821 | 3.6182 | 6.9444 | 7.6024 | 7.9538 |
| (0.1, 0.5, 0.5) | 2.9943 | 3.1883 | 3.6167 | 6.9440 | 7.6022 | 7.9505 |
| (0.45, 0.1, 0.375) | 2.5100 | 2.6042 | 3.6059 | 7.0652 | 7.4711 | 7.6032 |
| (0.45, 0.1, 0.5) | 2.5007 | 2.6264 | 3.6056 | 7.0515 | 7.4417 | 7.6173 |
| (0.45, 0.1, 0.25) | 2.5142 | 2.5897 | 3.6023 | 7.0820 | 7.5093 | 7.5666 |
| (0.45, 0.1, −0.375) | 2.4913 | 2.6499 | 3.6015 | 7.0483 | 7.4239 | 7.6221 |
| (0.45, 0.1, 0.125) | 2.5118 | 2.6040 | 3.5968 | 7.0924 | 7.4905 | 7.5819 |
| (0.45, 0.1, −0.25) | 2.4883 | 2.6680 | 3.5959 | 7.0574 | 7.4170 | 7.6232 |
| (0.1, 0, 0) | 2.4805 | 2.5799 | 2.6110 | 6.3264 | 6.4849 | 6.7808 |
| (0.1, 0, 0.25) | 2.4749 | 2.5364 | 2.6536 | 6.3265 | 6.4837 | 6.7831 |
| (0.1, 0, 0.125) | 2.4791 | 2.5601 | 2.6300 | 6.3265 | 6.4845 | 6.7815 |
| (0.1, 0, 0.375) | 2.4695 | 2.5231 | 2.6691 | 6.3265 | 6.4828 | 6.7845 |
| (0.1, 0, 0.5) | 2.4672 | 2.5192 | 2.6743 | 6.3266 | 6.4825 | 6.7851 |
| (0.45, 0.1, 0) | 2.5041 | 2.6454 | 3.5924 | 7.0894 | 7.4470 | 7.6171 |
| (0.45, 0.1, −0.125) | 2.4936 | 2.6695 | 3.5920 | 7.0744 | 7.4230 | 7.6222 |
| (0.1, 0.45, −0.125) | 3.0247 | 3.1341 | 3.5879 | 6.9551 | 7.6313 | 7.9857 |
| (0.1, 0.45, 0) | 3.0320 | 3.1271 | 3.5875 | 6.9550 | 7.6341 | 7.9866 |
| (0.1, 0.45, −0.25) | 3.0059 | 3.1543 | 3.5853 | 6.9545 | 7.6304 | 7.9764 |
| (0.1, 0.45, 0.125) | 3.0193 | 3.1416 | 3.5841 | 6.9543 | 7.6370 | 7.9787 |
| (0.1, 0.45, −0.375) | 2.9899 | 3.1727 | 3.5810 | 6.9535 | 7.6318 | 7.9653 |
| (0.1, 0.45, 0.25) | 3.0006 | 3.1629 | 3.5798 | 6.9533 | 7.6384 | 7.9677 |
| (0.1, 0.45, 0.5) | 2.9829 | 3.1818 | 3.5775 | 6.9528 | 7.6347 | 7.9588 |
| (0.1, 0.45, 0.375) | 2.9869 | 3.1781 | 3.5770 | 6.9526 | 7.6374 | 7.9597 |
| (0, 0.1, 0.5) | 2.3736 | 2.5473 | 2.6690 | 6.3559 | 6.5454 | 6.8610 |
| (0, 0.1, 0.25) | 2.3857 | 2.5461 | 2.6595 | 6.3560 | 6.5462 | 6.8575 |
| (0, 0.1, 0) | 2.3805 | 2.5410 | 2.6687 | 6.3561 | 6.5468 | 6.8533 |
| (0, 0.1, −0.25) | 2.3682 | 2.5432 | 2.6774 | 6.3561 | 6.5459 | 6.8569 |
| (0.4, 0, 0.5) | 2.4316 | 2.5804 | 3.5607 | 7.0201 | 7.3235 | 7.5091 |
| (0.4, 0, 0.25) | 2.4355 | 2.5846 | 3.5560 | 7.0295 | 7.3206 | 7.5224 |
| (0.4, 0, 0) | 2.4559 | 2.5930 | 3.5512 | 7.0397 | 7.3177 | 7.5387 |
| (0.1, 0.05, −0.375) | 2.4358 | 2.5391 | 2.6582 | 6.3716 | 6.5232 | 6.8198 |
| (0.1, 0.05, −0.25) | 2.4381 | 2.5355 | 2.6550 | 6.3716 | 6.5241 | 6.8181 |
| (0.1, 0.05, −0.125) | 2.4487 | 2.5368 | 2.6426 | 6.3716 | 6.5249 | 6.8164 |
| (0.1, 0.05, 0) | 2.4603 | 2.5487 | 2.6235 | 6.3717 | 6.5251 | 6.8159 |
| (0.1, 0.05, 0.5) | 2.4369 | 2.5450 | 2.6515 | 6.3717 | 6.5227 | 6.8206 |
| (0.1, 0.05, 0.125) | 2.4611 | 2.5685 | 2.6054 | 6.3718 | 6.5246 | 6.8169 |
| (0.1, 0.05, 0.375) | 2.4428 | 2.5544 | 2.6356 | 6.3718 | 6.5229 | 6.8202 |
| (0.1, 0.05, 0.25) | 2.4532 | 2.5674 | 2.6137 | 6.3719 | 6.5237 | 6.8187 |
| (0, 0.4, −0.25) | 2.9613 | 3.1261 | 3.5403 | 7.0412 | 7.7792 | 7.8305 |
| (0, 0.4, 0) | 2.9861 | 3.1050 | 3.5400 | 7.0407 | 7.7843 | 7.8304 |
| (0, 0.4, 0.5) | 2.9345 | 3.1565 | 3.5313 | 7.0423 | 7.7767 | 7.8249 |
| (0, 0.4, 0.25) | 2.9522 | 3.1425 | 3.5310 | 7.0419 | 7.7817 | 7.8250 |
| (0.5, 0.15, 0.375) | 2.5714 | 2.6661 | 3.5293 | 7.0705 | 7.6166 | 7.6804 |
| (0.5, 0.15, 0.5) | 2.5614 | 2.6835 | 3.5273 | 7.0515 | 7.6008 | 7.6826 |
| (0.5, 0.15, 0.25) | 2.5774 | 2.6546 | 3.5253 | 7.0928 | 7.6344 | 7.6782 |
| (0.15, 0.5, 0) | 3.0502 | 3.1445 | 3.5214 | 6.9122 | 7.6037 | 8.0215 |
| (0.5, 0.15, −0.375) | 2.5536 | 2.7024 | 3.5206 | 7.0453 | 7.5907 | 7.6836 |
| (0.15, 0.5, 0.125) | 3.0420 | 3.1542 | 3.5195 | 6.9115 | 7.6041 | 8.0146 |
| (0.5, 0.15, 0.125) | 2.5764 | 2.6589 | 3.5173 | 7.1046 | 7.6238 | 7.6774 |
| (0.15, 0.5, 0.25) | 3.0264 | 3.1735 | 3.5150 | 6.9099 | 7.6054 | 7.9995 |
| (0.5, 0.15, −0.25) | 2.5528 | 2.7161 | 3.5124 | 7.0550 | 7.5856 | 7.6828 |
| (0.15, 0.5, 0.375) | 3.0141 | 3.1896 | 3.5105 | 6.9082 | 7.6067 | 7.9858 |
| (0.5, 0.15, 0) | 2.5691 | 2.6882 | 3.5099 | 7.0972 | 7.5981 | 7.6785 |
| (0.15, 0.5, 0.5) | 3.0095 | 3.1957 | 3.5086 | 6.9074 | 7.6072 | 7.9803 |
| (0.5, 0.15, −0.125) | 2.5594 | 2.7135 | 3.5078 | 7.0762 | 7.5867 | 7.6807 |
| (0.45, 0.15, 0.375) | 2.5695 | 2.6687 | 3.4988 | 7.0890 | 7.5733 | 7.6683 |
| (0.45, 0.15, 0.5) | 2.5601 | 2.6855 | 3.4970 | 7.0717 | 7.5532 | 7.6738 |
| (0.45, 0.15, 0.25) | 2.5747 | 2.6575 | 3.4949 | 7.1100 | 7.5946 | 7.6561 |
| (0.15, 0.45, −0.125) | 3.0338 | 3.1419 | 3.4919 | 6.9240 | 7.6187 | 8.0211 |
| (0.4, 0.1, 0.5) | 2.5040 | 2.6294 | 3.4918 | 7.0645 | 7.3674 | 7.5667 |
| (0.15, 0.45, 0) | 3.0393 | 3.1363 | 3.4914 | 6.9241 | 7.6205 | 8.0265 |
| (0.45, 0.15, −0.375) | 2.5530 | 2.7036 | 3.4904 | 7.0670 | 7.5395 | 7.6771 |
| (0.4, 0.1, 0.25) | 2.5171 | 2.5941 | 3.4888 | 7.0811 | 7.4159 | 7.5715 |
| (0.15, 0.45, −0.25) | 3.0178 | 3.1606 | 3.4883 | 6.9226 | 7.6193 | 8.0060 |
| (0.45, 0.15, 0.125) | 2.5732 | 2.6616 | 3.4872 | 7.1224 | 7.5805 | 7.6637 |
| (0.15, 0.45, 0.125) | 3.0282 | 3.1500 | 3.4870 | 6.9228 | 7.6236 | 8.0181 |
| (0.4, 0.1, −0.25) | 2.4954 | 2.6672 | 3.4832 | 7.0783 | 7.3354 | 7.5751 |
| (0.15, 0.45, −0.375) | 3.0038 | 3.1787 | 3.4826 | 6.9207 | 7.6219 | 7.9915 |
| (0.45, 0.15, −0.25) | 2.5532 | 2.7166 | 3.4824 | 7.0774 | 7.5323 | 7.6796 |
| (0.15, 0.45, 0.25) | 3.0121 | 3.1703 | 3.4812 | 6.9209 | 7.6260 | 8.0030 |
| (0.45, 0.15, 0) | 2.5684 | 2.6893 | 3.4801 | 7.1171 | 7.5493 | 7.6785 |

BoltzTraP2 returned 3.7445 eV for the valence band's top and 6.1749 eV for the conduction band's bottom. Their difference is a gap of 2.430 eV, against 2.418 eV in the run that relaxed the cell, which had rVV10 and other settings. A semilocal gap is too narrow, and a hybrid functional widens it by mixing in exact exchange. In separate runs in our DFT code, the dielectric-dependent hybrid of r²SCAN made this state's gap 1.472 eV wider than r²SCAN did, so for transport the two sides were moved that much further apart. That matters only for carriers that heat excites across it, and leaves the masses as they are.

A series can swing between its points, so 40 further k-points beside the edges were calculated and kept out of the fit:

| k | V1 calculated | V1 fitted | C1 calculated | C1 fitted |
| --- | --- | --- | --- | --- |
| (0.003, −0.007, −0.011) | 2.6129 | 2.6129 | 6.1762 | 6.1762 |
| (−0.016, −0.005, 0.028) | 2.6140 | 2.6136 | 6.1796 | 6.1796 |
| (−0.01, 0.019, −0.071) | 2.6179 | 2.6162 | 6.1837 | 6.1837 |
| (−0.041, 0.035, 0.057) | 2.6078 | 2.6086 | 6.2259 | 6.2258 |
| (0.003, −0.007, 0.239) | 2.6319 | 2.6313 | 6.1761 | 6.1760 |
| (−0.016, −0.005, 0.278) | 2.6352 | 2.6349 | 6.1795 | 6.1794 |
| (−0.01, 0.019, 0.179) | 2.6150 | 2.6158 | 6.1837 | 6.1836 |
| (−0.041, 0.035, 0.307) | 2.6183 | 2.6166 | 6.2258 | 6.2257 |
| (0.003, −0.007, 0.489) | 2.6422 | 2.6421 | 6.1761 | 6.1761 |
| (−0.016, −0.005, −0.472) | 2.6429 | 2.6427 | 6.1795 | 6.1794 |
| (−0.01, 0.019, 0.429) | 2.6356 | 2.6340 | 6.1835 | 6.1835 |
| (−0.041, 0.035, −0.443) | 2.6379 | 2.6360 | 6.2258 | 6.2256 |
| (0.003, 0.493, −0.011) | 3.7153 | 3.7153 | 7.0631 | 7.0631 |
| (−0.016, 0.495, 0.028) | 3.7135 | 3.7135 | 7.0585 | 7.0585 |
| (−0.01, −0.481, −0.071) | 3.7078 | 3.7077 | 7.0609 | 7.0608 |
| (−0.041, −0.465, 0.057) | 3.6786 | 3.6784 | 7.0332 | 7.0331 |
| (0.003, 0.493, 0.239) | 3.7114 | 3.7112 | 7.0639 | 7.0639 |
| (−0.016, 0.495, 0.278) | 3.7087 | 3.7086 | 7.0592 | 7.0593 |
| (−0.01, −0.481, 0.179) | 3.7071 | 3.7070 | 7.0611 | 7.0611 |
| (−0.041, −0.465, 0.307) | 3.6742 | 3.6742 | 7.0335 | 7.0335 |
| (0.103, −0.007, −0.011) | 2.6107 | 2.6112 | 6.3356 | 6.3354 |
| (0.084, −0.005, 0.028) | 2.6141 | 2.6131 | 6.2854 | 6.2861 |
| (0.09, 0.019, −0.071) | 2.6257 | 2.6222 | 6.3069 | 6.3074 |
| (0.059, 0.035, 0.057) | 2.6079 | 2.6091 | 6.2542 | 6.2545 |
| (0.103, −0.007, 0.239) | 2.6560 | 2.6565 | 6.3357 | 6.3354 |
| (0.084, −0.005, 0.278) | 2.6530 | 2.6529 | 6.2855 | 6.2861 |
| (0.09, 0.019, 0.179) | 2.6240 | 2.6242 | 6.3070 | 6.3075 |
| (0.059, 0.035, 0.307) | 2.6222 | 2.6198 | 6.2542 | 6.2544 |
| (−0.497, −0.007, −0.011) | 3.7334 | 3.7334 | 7.0949 | 7.0949 |
| (0.484, −0.005, 0.028) | 3.7290 | 3.7290 | 7.0936 | 7.0937 |
| (0.49, 0.019, −0.071) | 3.7288 | 3.7287 | 7.0912 | 7.0911 |
| (0.459, 0.035, 0.057) | 3.6901 | 3.6901 | 7.0886 | 7.0886 |
| (−0.497, −0.007, 0.239) | 3.7382 | 3.7382 | 7.0857 | 7.0857 |
| (0.484, −0.005, 0.278) | 3.7352 | 3.7353 | 7.0834 | 7.0834 |
| (0.49, 0.019, 0.179) | 3.7321 | 3.7321 | 7.0920 | 7.0920 |
| (0.459, 0.035, 0.307) | 3.6976 | 3.6978 | 7.0773 | 7.0773 |
| (−0.497, −0.007, 0.489) | 3.7441 | 3.7441 | 7.0794 | 7.0793 |
| (0.484, −0.005, −0.472) | 3.7396 | 3.7397 | 7.0786 | 7.0785 |
| (0.49, 0.019, 0.429) | 3.7390 | 3.7390 | 7.0792 | 7.0791 |
| (0.459, 0.035, −0.443) | 3.6996 | 3.6997 | 7.0650 | 7.0649 |

Over all the bands, weighted by how near each level is to its edge, the root mean square miss is 0.2 meV. The series doesn't overshoot the calculated edges.

#### Valleys and band edges

A valley is a minimum of a band's distance from the gap. Minima with a barrier of under 15 meV between them count as one valley, which is placed at a point of symmetry if it holds one, and its depth is that of its lowest point. These lie within 0.3 eV of their edge. Copies are those that symmetry makes, less any that are joined in that way, and more copies or bands hold more carriers at the same energy.

| Carriers | k | Depth (eV) | Copies | Bands |
| --- | --- | --- | --- | --- |
| holes | (0.5, 0, 0.5) | 0.000 | 1 | 1 |
| holes | (0, 0.5, 0) | 0.028 | 1 | 1 |
| electrons | (0, 0, 0.5) | 0.000 | 1 | 1 |
| electrons | (0, 0, 0.5) | 0.206 | 1 | 1 |

The highest valence band is 1.14 eV wide among the calculated points, and the lowest conduction band 1.63 eV.

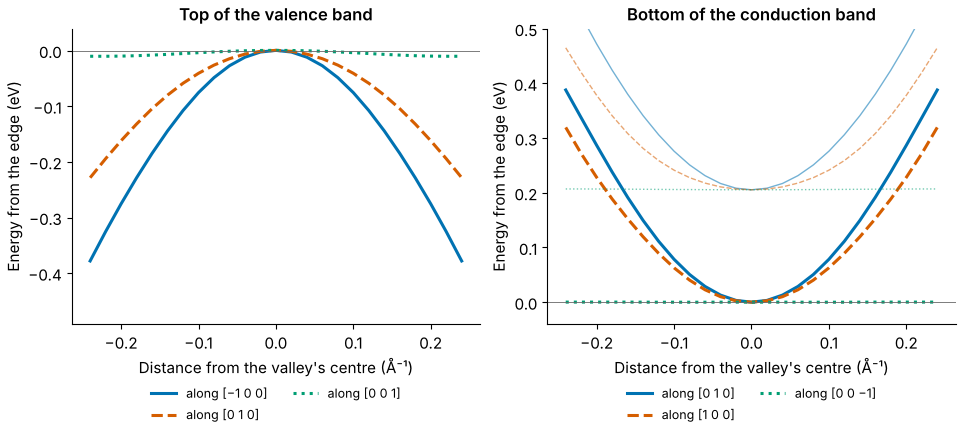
The interpolated bands of ordering F1-1 of KRbNb3TlO9 (F1) near each edge, in r²SCAN, along the three principal axes of that side's conductivity. Thick lines are the band at the edge, and thin ones any of the next three that come into view. The two panels have their own scales.

The band at the holes' edge, in eV from that edge, through k = (0.5, 0, 0.5):

| Distance (Å⁻¹) | Along [−1 0 0] | Along [0 1 0] | Along [0 0 1] |
| --- | --- | --- | --- |
| −0.24 | −0.3781 | −0.2285 | −0.0103 |
| −0.22 | −0.3253 | −0.1943 | −0.0103 |
| −0.20 | −0.2754 | −0.1620 | −0.0100 |
| −0.18 | −0.2286 | −0.1320 | −0.0093 |
| −0.16 | −0.1848 | −0.1045 | −0.0082 |
| −0.14 | −0.1444 | −0.0801 | −0.0069 |
| −0.12 | −0.1078 | −0.0588 | −0.0054 |
| −0.10 | −0.0756 | −0.0409 | −0.0039 |
| −0.08 | −0.0487 | −0.0262 | −0.0025 |
| −0.06 | −0.0273 | −0.0147 | −0.0013 |
| −0.04 | −0.0120 | −0.0064 | −0.0004 |
| −0.02 | −0.0027 | −0.0014 | 0.0001 |
| 0.00 | 0.0003 | 0.0003 | 0.0003 |
| 0.02 | −0.0027 | −0.0014 | 0.0001 |
| 0.04 | −0.0120 | −0.0064 | −0.0004 |
| 0.06 | −0.0273 | −0.0147 | −0.0013 |
| 0.08 | −0.0487 | −0.0262 | −0.0025 |
| 0.10 | −0.0756 | −0.0409 | −0.0039 |
| 0.12 | −0.1078 | −0.0588 | −0.0054 |
| 0.14 | −0.1444 | −0.0801 | −0.0069 |
| 0.16 | −0.1848 | −0.1045 | −0.0082 |
| 0.18 | −0.2286 | −0.1320 | −0.0093 |
| 0.20 | −0.2754 | −0.1620 | −0.0100 |
| 0.22 | −0.3253 | −0.1943 | −0.0103 |
| 0.24 | −0.3781 | −0.2285 | −0.0103 |

Its rise is its mean move away from the gap at ±0.04 Å⁻¹, and a parabola has m/mₑ = 3.81 eV Å² × k² over that rise. These masses are the fitted series' at this one point, and the next section's average over all the warm carriers.

| Along | Rise (meV) | Mass (mₑ) |
| --- | --- | --- |
| [−1 0 0] | 12.30 | 0.50 |
| [0 1 0] | 6.70 | 0.91 |
| [0 0 1] | 0.70 | 8.7 |

The band at the electrons' edge, in eV from that edge, through k = (0, 0, 0.5):

| Distance (Å⁻¹) | Along [0 1 0] | Along [1 0 0] | Along [0 0 −1] |
| --- | --- | --- | --- |
| −0.24 | 0.3879 | 0.3195 | 0.0002 |
| −0.22 | 0.3371 | 0.2716 | 0.0002 |
| −0.20 | 0.2867 | 0.2281 | 0.0002 |
| −0.18 | 0.2379 | 0.1886 | 0.0002 |
| −0.16 | 0.1918 | 0.1526 | 0.0002 |
| −0.14 | 0.1494 | 0.1195 | 0.0001 |
| −0.12 | 0.1114 | 0.0894 | 0.0000 |
| −0.10 | 0.0784 | 0.0628 | 0.0000 |
| −0.08 | 0.0507 | 0.0404 | 0.0000 |
| −0.06 | 0.0288 | 0.0227 | 0.0000 |
| −0.04 | 0.0130 | 0.0101 | 0.0001 |
| −0.02 | 0.0033 | 0.0026 | 0.0001 |
| 0.00 | 0.0001 | 0.0001 | 0.0001 |
| 0.02 | 0.0033 | 0.0026 | 0.0001 |
| 0.04 | 0.0130 | 0.0101 | 0.0001 |
| 0.06 | 0.0288 | 0.0227 | 0.0000 |
| 0.08 | 0.0507 | 0.0404 | 0.0000 |
| 0.10 | 0.0784 | 0.0628 | 0.0000 |
| 0.12 | 0.1114 | 0.0894 | 0.0000 |
| 0.14 | 0.1494 | 0.1195 | 0.0001 |
| 0.16 | 0.1918 | 0.1526 | 0.0002 |
| 0.18 | 0.2379 | 0.1886 | 0.0002 |
| 0.20 | 0.2867 | 0.2281 | 0.0002 |
| 0.22 | 0.3371 | 0.2716 | 0.0002 |
| 0.24 | 0.3879 | 0.3195 | 0.0002 |

Its rises and masses are found in the same way.

| Along | Rise (meV) | Mass (mₑ) |
| --- | --- | --- |
| [0 1 0] | 12.90 | 0.47 |
| [1 0 0] | 10.00 | 0.61 |
| [0 0 −1] | 0.00 | flat |

#### Effective masses

The mass that counts for conduction averages over every valley and band that the carriers occupy. With one time τ between collisions, σ = ne²τ/m, so the calculated σ/τ and n give the tensor 1/m without any knowledge of τ.

For holes at 300 K, BoltzTraP2 returned these densities and conductivities, with σ/τ in 10¹⁶ S/(m s):

| Fermi level into the band (eV) | Holes per cm³ | xx | xy | xz | yy | yz | zz |
| --- | --- | --- | --- | --- | --- | --- | --- |
| −0.220 | 1.23×10¹⁶ | 0.0455 | 0.0000 | −0.0001 | 0.0577 | 0.0000 | 0.0005 |
| −0.200 | 2.67×10¹⁶ | 0.0986 | 0.0000 | −0.0002 | 0.1250 | 0.0000 | 0.0010 |
| −0.180 | 5.79×10¹⁶ | 0.2137 | 0.0000 | −0.0005 | 0.2710 | 0.0000 | 0.0022 |
| −0.160 | 1.25×10¹⁷ | 0.4632 | 0.0000 | −0.0011 | 0.5872 | 0.0000 | 0.0048 |
| −0.140 | 2.72×10¹⁷ | 1.0034 | 0.0000 | −0.0024 | 1.2718 | 0.0000 | 0.0103 |
| −0.120 | 5.88×10¹⁷ | 2.1715 | 0.0000 | −0.0051 | 2.7513 | 0.0000 | 0.0222 |
| −0.100 | 1.27×10¹⁸ | 4.6905 | 0.0000 | −0.0111 | 5.9380 | 0.0000 | 0.0479 |
| −0.080 | 2.73×10¹⁸ | 10.0912 | 0.0000 | −0.0240 | 12.7528 | 0.0000 | 0.1020 |
| −0.060 | 5.81×10¹⁸ | 21.5291 | 0.0000 | −0.0518 | 27.1081 | 0.0000 | 0.2137 |
| −0.040 | 1.22×10¹⁹ | 45.1667 | 0.0000 | −0.1113 | 56.4499 | 0.0000 | 0.4318 |
| −0.020 | 2.46×10¹⁹ | 91.8360 | 0.0000 | −0.2356 | 113.1680 | 0.0000 | 0.8192 |
| 0.000 | 4.70×10¹⁹ | 177.2930 | 0.0000 | −0.4793 | 213.2970 | 0.0000 | 1.4110 |
| +0.020 | 8.32×10¹⁹ | 318.0750 | 0.0000 | −0.9021 | 369.6930 | 0.0000 | 2.1595 |

Between those rows, the 1.0×10¹⁷ holes per cm³ of a net doping of 10¹⁷ have this σ/τ, in the same unit:

```
    0.3693     0.0000    -0.0009
    0.0000     0.4681     0.0000
   -0.0009     0.0000     0.0038
```

Dividing by ne²/mₑ = 0.2818, also in that unit, gives 1/m in 1/mₑ:

```
    1.310     0.000    -0.003
    0.000     1.661     0.000
   -0.003     0.000     0.013
```

Its principal masses are 0.60 along [−1 0 0], 0.76 along [0 −1 0] and over 30 along [0 0 −1]. The conductivity mass of grains side by side is their harmonic mean, 1.00 mₑ. The Fermi level lies 0.166 eV from the edge, inside the gap, where one parabolic band of free electrons would hold 4.10×10¹⁶ per cm³. The density-of-states mass is therefore (1.00×10¹⁷/4.10×10¹⁶)^(2/3) = 1.81 mₑ.

With four different tenths of the k-points left out of the fit, though never the two at the edges, the conductivity mass is 1.005, 1.005, 1.005 and 1.009. Its largest change, 0.0037 mₑ, is taken as the error from the sampling.

For electrons at 300 K, BoltzTraP2 returned these densities and conductivities, with σ/τ in 10¹⁶ S/(m s):

| Fermi level into the band (eV) | Electrons per cm³ | xx | xy | xz | yy | yz | zz |
| --- | --- | --- | --- | --- | --- | --- | --- |
| −0.210 | 1.25×10¹⁶ | 0.0725 | 0.0000 | −0.0002 | 0.0572 | 0.0000 | 0.0000 |
| −0.190 | 2.71×10¹⁶ | 0.1571 | 0.0000 | −0.0004 | 0.1241 | 0.0000 | 0.0000 |
| −0.170 | 5.87×10¹⁶ | 0.3404 | 0.0000 | −0.0008 | 0.2689 | 0.0000 | 0.0000 |
| −0.150 | 1.27×10¹⁷ | 0.7372 | 0.0000 | −0.0018 | 0.5824 | 0.0000 | 0.0000 |
| −0.130 | 2.75×10¹⁷ | 1.5953 | 0.0000 | −0.0038 | 1.2602 | 0.0000 | 0.0000 |
| −0.110 | 5.94×10¹⁷ | 3.4450 | 0.0000 | −0.0082 | 2.7214 | 0.0000 | 0.0000 |
| −0.090 | 1.28×10¹⁸ | 7.4069 | 0.0000 | −0.0176 | 5.8510 | 0.0000 | 0.0001 |
| −0.070 | 2.72×10¹⁸ | 15.7798 | 0.0000 | −0.0375 | 12.4652 | 0.0000 | 0.0002 |
| −0.050 | 5.69×10¹⁸ | 32.9973 | 0.0000 | −0.0784 | 26.0660 | 0.0000 | 0.0003 |
| −0.030 | 1.15×10¹⁹ | 66.5959 | 0.0000 | −0.1581 | 52.6056 | 0.0000 | 0.0006 |
| −0.010 | 2.19×10¹⁹ | 126.5480 | 0.0000 | −0.3005 | 99.9535 | 0.0000 | 0.0011 |
| +0.010 | 3.84×10¹⁹ | 220.6920 | 0.0000 | −0.5240 | 174.2460 | 0.0000 | 0.0019 |
| +0.030 | 6.10×10¹⁹ | 348.6990 | 0.0000 | −0.8279 | 274.9980 | 0.0000 | 0.0028 |
| +0.050 | 8.85×10¹⁹ | 502.2200 | 0.0000 | −1.1924 | 395.0660 | 0.0000 | 0.0038 |

Between those rows, the 1.0×10¹⁷ electrons per cm³ of a net doping of 10¹⁷ have this σ/τ, in the same unit:

```
    0.5802     0.0000    -0.0014
    0.0000     0.4584     0.0000
   -0.0014     0.0000     0.0000
```

Dividing by ne²/mₑ = 0.2818, also in that unit, gives 1/m in 1/mₑ:

```
    2.059     0.000    -0.005
    0.000     1.627     0.000
   -0.005     0.000     0.000
```

Its principal masses are 0.49 along [0 −1 0], 0.61 along [−1 0 0] and over 30 along [0 0 −1]. The conductivity mass of grains side by side is their harmonic mean, 0.814 mₑ. The Fermi level lies 0.156 eV from the edge, inside the gap, where one parabolic band of free electrons would hold 5.96×10¹⁶ per cm³. The density-of-states mass is therefore (1.00×10¹⁷/5.96×10¹⁶)^(2/3) = 1.41 mₑ.

With four different tenths of the k-points left out of the fit, though never the two at the edges, the conductivity mass is 0.8142, 0.8138, 0.8140 and 0.8141. Its largest change, 2.7×10⁻⁴ mₑ, is taken as the error from the sampling. BoltzTraP2's four fits and sums, for both carriers, took 18 s on 4 CPUs (Intel Xeon).

Hotter carriers reach further from the edge, where a band is no longer a parabola and other valleys begin:

| Carriers | T (K) | Lightest | Middle | Heaviest | Conductivity mass | Density-of-states mass |
| --- | --- | --- | --- | --- | --- | --- |
| holes | 300 | 0.602 | 0.763 | over 30 | 1.00 | 1.81 |
| holes | 600 | 0.688 | 0.743 | over 30 | 1.07 | 1.74 |
| holes | 900 | 0.774 | 0.774 | over 30 | 1.16 | 1.69 |
| electrons | 300 | 0.486 | 0.615 | over 30 | 0.814 | 1.41 |
| electrons | 600 | 0.504 | 0.648 | over 30 | 0.851 | 1.16 |
| electrons | 900 | 0.529 | 0.687 | over 30 | 0.897 | 1.07 |

#### The undoped crystal

A band holds carriers as N = 2(m kT/2πħ²)^(3/2) levels at its edge would, with m the density-of-states mass above. Heat then excites nᵢ = √(N_c N_v) exp(−E_g/2kT) of each kind. The gap is 2.430 + 1.472 = 3.902 eV, with the correction from the dielectric-dependent hybrid of r²SCAN, and is kept at its value for atoms at rest. Hybrids differ in how much exact exchange they mix in, and so in the gap. In the calculation of this polymorph's optics, HSE06 widens it by 3.245 − 2.547 = 0.698 eV. That would multiply nᵢ at 300 K by exp((1.472 − 0.698) eV/2kT), which is about 3.2×10⁶, and shows how uncertain nᵢ is.

| T (K) | N_c (per cm³) | N_v (per cm³) | E_g/2kT | nᵢ (per cm³) | Fermi level above the valence top (eV) |
| --- | --- | --- | --- | --- | --- |
| 300 | 4.21×10¹⁹ | 6.12×10¹⁹ | 75.48 | 8.45×10⁻¹⁴ | 1.956 |
| 600 | 8.82×10¹⁹ | 1.63×10²⁰ | 37.74 | 4900 | 1.967 |
| 900 | 1.44×10²⁰ | 2.86×10²⁰ | 25.16 | 2.41×10⁹ | 1.978 |

#### The Hall effect

With one kind of carrier alone, a Hall measurement gives n/r in place of the carriers' density n. With one time between collisions, the factor r is 1 for a single parabolic band, and departs from it where bands are warped or where light and heavy carriers conduct together. The sums were taken on a mesh of 125×125×35. For each carrier, S is the sum of v²(−∂f/∂E) along an axis, in 1/mₑ, and A is that of the slopes times the band's curvature in the plane of two axes, in 1/mₑ². For a field along axis 3, r₃ = A₁₂/(S₁S₂), and likewise for the others. None is given where the carriers would have to move along an axis with a mass over 3, since they would hop. A time that changes with energy would raise r. The fit and these sums took 9 s on 16 CPUs (AMD EPYC).

For holes, axes 1, 2 and 3 lie along [−1 0 0], [0 −1 0] and [0 0 1].

| T (K) | Per cm³ | S₁ | S₂ | S₃ | A₂₃ | A₁₃ | A₁₂ | r₃ |
| --- | --- | --- | --- | --- | --- | --- | --- | --- |
| 300 | 10¹⁷ | 1.661 | 1.311 | 0.01346 | 0.01480 | 0.02373 | 1.996 | 0.92 |
| 300 | 10¹⁹ | 1.650 | 1.317 | 0.01274 | 0.01401 | 0.02225 | 1.988 | 0.92 |
| 300 | 10²⁰ | 1.561 | 1.363 | 0.008660 | 0.009333 | 0.01393 | 1.926 | 0.91 |
| 600 | 10¹⁷ | 1.453 | 1.347 | 0.007326 | 0.006758 | 0.01106 | 1.771 | 0.91 |
| 600 | 10¹⁹ | 1.448 | 1.348 | 0.007190 | 0.006579 | 0.01078 | 1.766 | 0.90 |
| 600 | 10²⁰ | 1.408 | 1.351 | 0.006194 | 0.005193 | 0.008708 | 1.719 | 0.90 |
| 900 | 10¹⁷ | 1.292 | 1.293 | 0.006054 | 0.003407 | 0.007009 | 1.532 | 0.92 |
| 900 | 10¹⁹ | 1.288 | 1.292 | 0.006013 | 0.003325 | 0.006903 | 1.527 | 0.92 |
| 900 | 10²⁰ | 1.259 | 1.284 | 0.005700 | 0.002648 | 0.006050 | 1.484 | 0.92 |

For electrons, axes 1, 2 and 3 lie along [0 1 0], [1 0 0] and [0 0 −1].

| T (K) | Per cm³ | S₁ | S₂ | S₃ | A₂₃ | A₁₃ | A₁₂ | r₃ |
| --- | --- | --- | --- | --- | --- | --- | --- | --- |
| 300 | 10¹⁷ | 2.055 | 1.624 | 9.628×10⁻⁶ | 1.796×10⁻⁵ | 2.047×10⁻⁵ | 3.337 | 1.00 |
| 300 | 10¹⁹ | 2.050 | 1.621 | 8.280×10⁻⁶ | 1.533×10⁻⁵ | 1.690×10⁻⁵ | 3.325 | 1.00 |
| 300 | 10²⁰ | 2.007 | 1.577 | 3.851×10⁻⁶ | 6.006×10⁻⁶ | 4.390×10⁻⁶ | 3.165 | 1.00 |
| 600 | 10¹⁷ | 1.981 | 1.544 | 9.966×10⁻⁶ | 1.220×10⁻⁵ | 1.341×10⁻⁵ | 3.066 | 1.00 |
| 600 | 10¹⁹ | 1.977 | 1.539 | 1.001×10⁻⁵ | 1.192×10⁻⁵ | 1.308×10⁻⁵ | 3.051 | 1.00 |
| 600 | 10²⁰ | 1.938 | 1.495 | 1.229×10⁻⁵ | 1.199×10⁻⁵ | 1.369×10⁻⁵ | 2.904 | 1.00 |
| 900 | 10¹⁷ | 1.888 | 1.455 | 2.398×10⁻⁵ | 1.729×10⁻⁵ | 2.319×10⁻⁵ | 2.770 | 1.01 |
| 900 | 10¹⁹ | 1.884 | 1.451 | 2.449×10⁻⁵ | 1.745×10⁻⁵ | 2.351×10⁻⁵ | 2.756 | 1.01 |
| 900 | 10²⁰ | 1.846 | 1.414 | 2.996×10⁻⁵ | 1.967×10⁻⁵ | 2.748×10⁻⁵ | 2.633 | 1.01 |

### Ordering F1-7

#### The bands

The cell, in Å, is the one relaxed in r²SCAN+rVV10, with 60 atoms. Tensors below are in its Cartesian frame, directions in square brackets are the nearest short multiples of its vectors, within 8°, and k-points are fractions of its reciprocal vectors.

```
    8.0910    -0.0001     0.0177
    4.0442     7.8750     0.0128
    1.4254     3.9556    13.7498
```

The density was found in r²SCAN without spin–orbit coupling, in VASP, with plane waves to 500 eV on a 4×4×2 mesh. rVV10, which serves the forces, is left out. The last run stopped on the change in energy, with the density's residual still at 0.021.

VASP printed these iterations, with the energy, its change and the residuals:

```
       N       E                     dE             d eps       ncg     rms          rms(c)
DAV:   1    -0.100778413747E+04   -0.10078E+04   -0.60300E+01 20820   0.251E+01    0.491E+01
DAV:   2    -0.996715440154E+03    0.11069E+02   -0.41212E+01 20790   0.266E+01    0.141E+01
DAV:   3    -0.996773759742E+03   -0.58320E-01   -0.52470E+00 21340   0.913E+00    0.172E+01
DAV:   4    -0.996700387634E+03    0.73372E-01   -0.66357E-01 22960   0.288E+00    0.104E+01
DAV:   5    -0.996658617027E+03    0.41771E-01   -0.21530E-01 22150   0.189E+00    0.263E+00
DAV:   6    -0.996657854628E+03    0.76240E-03   -0.68958E-02 21570   0.117E+00    0.101E+00
DAV:   7    -0.996657449877E+03    0.40475E-03   -0.86912E-03 23240   0.293E-01    0.968E-01
DAV:   8    -0.996655674735E+03    0.17751E-02   -0.40754E-03 20520   0.280E-01    0.556E-01
DAV:   9    -0.996654444119E+03    0.12306E-02   -0.45496E-03 20270   0.342E-01    0.165E-01
DAV:  10    -0.996654614029E+03   -0.16991E-03   -0.23703E-03 19000   0.169E-01    0.208E-01
DAV:  11    -0.996654622858E+03   -0.88295E-05   -0.10481E-04  9800   0.625E-02
   1 F= -.99665462E+03 E0= -.99665462E+03  d E =-.433923E-40
```

Transport needs the bands' slopes within a few kT of each edge, which a uniform mesh smooths over where a valley is narrow. So the levels were found on a 6×6×4 mesh, and its spacing was then halved, up to three times, wherever a band bends sharply near an edge. That gave 146 distinct k-points, 76 of them on the uniform mesh. 23 valence and 10 conduction bands come within 1.2 eV of the edges, and BoltzTraP2 fitted each by a Fourier series that reaches 102 Å in real space. The density, the levels and the fit took 8712 s on 60 CPUs (Intel Xeon).

These are the levels in eV that VASP returned at those k-points, beginning with the nearest to either edge. V1 is the highest valence level and C1 the lowest conduction level.

| k | V3 | V2 | V1 | C1 | C2 | C3 |
| --- | --- | --- | --- | --- | --- | --- |
| (0, 0, 0.5) | 3.3534 | 3.3952 | 3.6293 | 6.1979 | 6.3725 | 6.6581 |
| (0, 0, 0) | 3.3238 | 3.4167 | 3.6408 | 6.1985 | 6.3738 | 6.6524 |
| (0, 0, 0.375) | 3.3479 | 3.3997 | 3.6310 | 6.1980 | 6.3727 | 6.6573 |
| (0, 0, 0.25) | 3.3370 | 3.4079 | 3.6351 | 6.1982 | 6.3732 | 6.6552 |
| (0, 0, 0.125) | 3.3276 | 3.4143 | 3.6391 | 6.1984 | 6.3736 | 6.6532 |
| (0, 0.083, 0) | 3.3129 | 3.4140 | 3.6364 | 6.2291 | 6.3908 | 6.6688 |
| (0, 0.083, 0.125) | 3.3143 | 3.4137 | 3.6353 | 6.2291 | 6.3907 | 6.6689 |
| (0, 0.083, −0.125) | 3.3184 | 3.4095 | 3.6348 | 6.2290 | 6.3904 | 6.6702 |
| (0, 0.083, 0.25) | 3.3220 | 3.4089 | 3.6320 | 6.2289 | 6.3903 | 6.6707 |
| (0, 0.083, −0.25) | 3.3283 | 3.4020 | 3.6313 | 6.2288 | 6.3898 | 6.6724 |
| (0, 0.083, 0.375) | 3.3322 | 3.4011 | 3.6284 | 6.2286 | 6.3897 | 6.6728 |
| (0, 0.083, −0.375) | 3.3377 | 3.3950 | 3.6279 | 6.2286 | 6.3893 | 6.6741 |
| (0, 0.083, 0.5) | 3.3394 | 3.3945 | 3.6267 | 6.2285 | 6.3892 | 6.6743 |
| (0.083, 0, 0) | 3.3084 | 3.4007 | 3.6267 | 6.2418 | 6.4100 | 6.6839 |
| (0.083, 0, 0.125) | 3.3129 | 3.3971 | 3.6255 | 6.2417 | 6.4097 | 6.6849 |
| (0.083, 0.083, 0) | 3.3064 | 3.4039 | 3.6251 | 6.2414 | 6.4098 | 6.6838 |
| (0.083, 0, −0.125) | 3.3112 | 3.3999 | 3.6245 | 6.2417 | 6.4099 | 6.6846 |
| (0.083, 0.083, 0.125) | 3.3092 | 3.4020 | 3.6245 | 6.2413 | 6.4097 | 6.6842 |
| (0, 0.167, 0) | 3.2840 | 3.4060 | 3.6244 | 6.3173 | 6.4459 | 6.7163 |
| (0, 0.167, 0.125) | 3.2835 | 3.4072 | 3.6235 | 6.3173 | 6.4460 | 6.7158 |
| (0, 0.167, −0.125) | 3.2895 | 3.4009 | 3.6234 | 6.3173 | 6.4451 | 6.7182 |
| (0.083, 0.083, −0.125) | 3.3114 | 3.4009 | 3.6227 | 6.2412 | 6.4096 | 6.6851 |
| (0.083, 0, 0.25) | 3.3228 | 3.3902 | 3.6215 | 6.2414 | 6.4092 | 6.6870 |
| (0, 0.167, 0.25) | 3.2886 | 3.4041 | 3.6214 | 6.3172 | 6.4455 | 6.7169 |
| (0, 0.167, −0.25) | 3.2973 | 3.3943 | 3.6213 | 6.3172 | 6.4442 | 6.7203 |
| (0.083, 0.083, 0.25) | 3.3180 | 3.3961 | 3.6212 | 6.2410 | 6.4092 | 6.6860 |
| (0.083, 0, −0.25) | 3.3202 | 3.3946 | 3.6200 | 6.2414 | 6.4095 | 6.6866 |
| (0, 0.167, 0.375) | 3.2968 | 3.3978 | 3.6192 | 6.3172 | 6.4446 | 6.7191 |
| (0, 0.167, −0.375) | 3.3033 | 3.3900 | 3.6191 | 6.3171 | 6.4436 | 6.7214 |
| (0.083, 0.083, −0.25) | 3.3218 | 3.3939 | 3.6187 | 6.2409 | 6.4091 | 6.6874 |
| (0, 0.167, 0.5) | 3.3031 | 3.3916 | 3.6183 | 6.3171 | 6.4438 | 6.7209 |
| (0.083, 0.083, 0.375) | 3.3289 | 3.3882 | 3.6170 | 6.2408 | 6.4087 | 6.6882 |
| (0.083, 0, 0.375) | 3.3333 | 3.3826 | 3.6169 | 6.2412 | 6.4087 | 6.6890 |
| (0.083, −0.083, 0) | 3.2918 | 3.3940 | 3.6165 | 6.3013 | 6.4448 | 6.7154 |
| (0.083, 0, −0.375) | 3.3312 | 3.3864 | 3.6159 | 6.2412 | 6.4090 | 6.6888 |
| (0.083, 0.083, −0.375) | 3.3323 | 3.3858 | 3.6152 | 6.2407 | 6.4087 | 6.6893 |
| (0.083, −0.083, 0.125) | 3.2977 | 3.3888 | 3.6152 | 6.3013 | 6.4442 | 6.7169 |
| (0.083, −0.083, −0.125) | 3.2921 | 3.3954 | 3.6150 | 6.3014 | 6.4448 | 6.7157 |
| (0.083, 0, 0.5) | 3.3376 | 3.3803 | 3.6145 | 6.2411 | 6.4087 | 6.6898 |
| (0.083, 0.083, 0.5) | 3.3357 | 3.3828 | 3.6145 | 6.2407 | 6.4085 | 6.6896 |
| (0.083, 0.167, 0) | 3.2871 | 3.4013 | 3.6129 | 6.3001 | 6.4444 | 6.7154 |
| (0.083, 0.167, 0.125) | 3.2882 | 3.4008 | 3.6126 | 6.3000 | 6.4445 | 6.7149 |
| (0.083, −0.083, 0.25) | 3.3072 | 3.3815 | 3.6118 | 6.3011 | 6.4434 | 6.7192 |
| (0.083, 0.167, −0.125) | 3.2932 | 3.3969 | 3.6113 | 6.2999 | 6.4437 | 6.7174 |
| (0.083, −0.083, −0.25) | 3.2985 | 3.3921 | 3.6113 | 6.3012 | 6.4442 | 6.7174 |
| (0.083, 0.167, 0.25) | 3.2960 | 3.3958 | 3.6106 | 6.2999 | 6.4439 | 6.7161 |
| (0.083, 0.167, −0.25) | 3.3032 | 3.3894 | 3.6087 | 6.2997 | 6.4430 | 6.7197 |
| (0.083, −0.083, 0.375) | 3.3150 | 3.3763 | 3.6081 | 6.3010 | 6.4428 | 6.7209 |
| (0.083, 0.167, 0.375) | 3.3062 | 3.3882 | 3.6079 | 6.2997 | 6.4431 | 6.7184 |
| (0.083, −0.083, −0.375) | 3.3079 | 3.3851 | 3.6078 | 6.3011 | 6.4434 | 6.7197 |
| (0, 0.25, 0) | 3.3377 | 3.3949 | 3.6077 | 6.4541 | 6.5466 | 6.7891 |
| (0, 0.25, −0.125) | 3.3378 | 3.3910 | 3.6077 | 6.4541 | 6.5456 | 6.7908 |
| (0, 0.25, 0.125) | 3.3376 | 3.3966 | 3.6067 | 6.4541 | 6.5471 | 6.7882 |
| (0, 0.25, −0.25) | 3.3380 | 3.3868 | 3.6067 | 6.4541 | 6.5446 | 6.7923 |
| (0.083, 0.167, −0.375) | 3.3118 | 3.3826 | 3.6065 | 6.2996 | 6.4425 | 6.7210 |
| (0.083, −0.083, 0.5) | 3.3152 | 3.3779 | 3.6064 | 6.3010 | 6.4429 | 6.7211 |
| (0.083, 0.167, 0.5) | 3.3133 | 3.3820 | 3.6062 | 6.2995 | 6.4426 | 6.7205 |
| (0, 0.25, −0.375) | 3.3382 | 3.3848 | 3.6054 | 6.4542 | 6.5442 | 6.7926 |
| (0, 0.25, 0.25) | 3.3377 | 3.3951 | 3.6053 | 6.4541 | 6.5466 | 6.7884 |
| (0, 0.25, 0.375) | 3.3380 | 3.3911 | 3.6044 | 6.4542 | 6.5456 | 6.7899 |
| (0, 0.25, 0.5) | 3.3382 | 3.3866 | 3.6044 | 6.4542 | 6.5446 | 6.7916 |
| (0.083, −0.167, 0) | 3.2840 | 3.3847 | 3.5986 | 6.4135 | 6.5211 | 6.7753 |
| (0.083, −0.167, 0.125) | 3.2851 | 3.3794 | 3.5979 | 6.4134 | 6.5202 | 6.7768 |
| (0.083, −0.167, −0.125) | 3.2839 | 3.3874 | 3.5974 | 6.4136 | 6.5213 | 6.7753 |
| (0.083, −0.167, 0.25) | 3.2872 | 3.3740 | 3.5958 | 6.4133 | 6.5191 | 6.7790 |
| (0.083, 0.25, 0) | 3.2837 | 3.3919 | 3.5952 | 6.4114 | 6.5206 | 6.7758 |
| (0.083, −0.167, −0.25) | 3.2846 | 3.3863 | 3.5949 | 6.4136 | 6.5207 | 6.7767 |
| (0.083, 0.25, −0.125) | 3.2846 | 3.3875 | 3.5948 | 6.4113 | 6.5196 | 6.7782 |
| (0.083, 0.25, 0.125) | 3.2835 | 3.3926 | 3.5945 | 6.4114 | 6.5211 | 6.7742 |
| (0.083, 0.25, −0.25) | 3.2862 | 3.3815 | 3.5937 | 6.4112 | 6.5186 | 6.7801 |
| (0.083, −0.167, 0.375) | 3.2889 | 3.3719 | 3.5935 | 6.4135 | 6.5185 | 6.7805 |
| (0.083, 0.25, 0.25) | 3.2841 | 3.3891 | 3.5933 | 6.4112 | 6.5206 | 6.7743 |
| (0.083, −0.167, −0.375) | 3.2862 | 3.3813 | 3.5928 | 6.4136 | 6.5196 | 6.7788 |
| (0.083, 0.25, −0.375) | 3.2880 | 3.3772 | 3.5925 | 6.4111 | 6.5181 | 6.7803 |
| (0.083, 0.25, 0.375) | 3.2857 | 3.3830 | 3.5922 | 6.4110 | 6.5195 | 6.7762 |
| (0.083, −0.167, 0.5) | 3.2884 | 3.3752 | 3.5922 | 6.4135 | 6.5187 | 6.7804 |
| (0.083, 0.25, 0.5) | 3.2880 | 3.3779 | 3.5919 | 6.4110 | 6.5186 | 6.7787 |
| (0, 0.333, 0) | 3.3814 | 3.4077 | 3.5915 | 6.6257 | 6.6924 | 6.8696 |
| (0, 0.333, −0.25) | 3.3779 | 3.4074 | 3.5914 | 6.6253 | 6.6909 | 6.8697 |
| (0, 0.333, 0.25) | 3.3821 | 3.4075 | 3.5888 | 6.6259 | 6.6928 | 6.8680 |
| (0, 0.333, 0.5) | 3.3786 | 3.4072 | 3.5888 | 6.6256 | 6.6912 | 6.8677 |
| (0.167, 0, 0) | 3.2673 | 3.3564 | 3.5809 | 6.3649 | 6.5150 | 6.7739 |
| (0, 0.5, 0) | 3.3742 | 3.4583 | 3.5764 | 6.8402 | 6.8528 | 7.0408 |
| (0.167, 0.167, 0) | 3.2604 | 3.3668 | 3.5756 | 6.3635 | 6.5145 | 6.7737 |
| (0.167, 0, 0.25) | 3.2815 | 3.3458 | 3.5752 | 6.3645 | 6.5139 | 6.7775 |
| (0, 0.5, 0.25) | 3.3736 | 3.4583 | 3.5745 | 6.8427 | 6.8497 | 7.0396 |
| (0.167, 0.167, 0.25) | 3.2729 | 3.3582 | 3.5738 | 6.3631 | 6.5138 | 6.7750 |
| (0.167, 0, −0.25) | 3.2783 | 3.3525 | 3.5729 | 6.3646 | 6.5146 | 6.7768 |
| (0, 0.5, 0.5) | 3.3736 | 3.4583 | 3.5721 | 6.8449 | 6.8467 | 7.0385 |
| (0.167, 0.167, −0.25) | 3.2775 | 3.3572 | 3.5686 | 6.3630 | 6.5135 | 6.7783 |
| (0.167, 0, 0.5) | 3.2957 | 3.3381 | 3.5670 | 6.3642 | 6.5135 | 6.7804 |
| (0.167, 0.167, 0.5) | 3.2912 | 3.3459 | 3.5668 | 6.3627 | 6.5129 | 6.7796 |
| (0.167, −0.167, 0) | 3.2888 | 3.3419 | 3.5321 | 6.5747 | 6.6635 | 6.8837 |
| (0.167, −0.167, 0.25) | 3.2902 | 3.3313 | 3.5293 | 6.5745 | 6.6613 | 6.8875 |
| (0.167, −0.167, −0.25) | 3.2896 | 3.3467 | 3.5275 | 6.5751 | 6.6632 | 6.8869 |
| (0.167, 0.333, 0) | 3.2894 | 3.3552 | 3.5258 | 6.5704 | 6.6629 | 6.8859 |
| (0.167, 0.333, −0.25) | 3.2902 | 3.3461 | 3.5255 | 6.5698 | 6.6605 | 6.8906 |
| (0.167, −0.167, 0.5) | 3.2910 | 3.3364 | 3.5248 | 6.5749 | 6.6610 | 6.8909 |
| (0.167, 0.333, 0.25) | 3.2889 | 3.3522 | 3.5236 | 6.5702 | 6.6632 | 6.8809 |
| (0.167, 0.333, 0.5) | 3.2901 | 3.3422 | 3.5235 | 6.5696 | 6.6608 | 6.8853 |
| (0.167, −0.333, 0) | 3.3277 | 3.3852 | 3.5077 | 6.8726 | 6.9515 | 6.9739 |
| (0.167, 0.5, 0) | 3.3304 | 3.3849 | 3.5073 | 6.8681 | 6.9538 | 6.9743 |
| (0.167, 0.5, −0.25) | 3.3324 | 3.3849 | 3.5057 | 6.8662 | 6.9510 | 6.9745 |
| (0.167, −0.333, 0.25) | 3.3260 | 3.3852 | 3.5055 | 6.8728 | 6.9515 | 6.9741 |
| (0.167, −0.333, −0.25) | 3.3336 | 3.3850 | 3.5034 | 6.8732 | 6.9533 | 6.9739 |
| (0.167, 0.5, 0.25) | 3.3304 | 3.3850 | 3.5026 | 6.8707 | 6.9542 | 6.9739 |
| (0.167, −0.333, 0.5) | 3.3328 | 3.3851 | 3.5008 | 6.8735 | 6.9528 | 6.9740 |
| (0.167, 0.5, 0.5) | 3.3332 | 3.3849 | 3.5006 | 6.8687 | 6.9507 | 6.9741 |
| (0.333, 0.167, 0) | 3.1215 | 3.2166 | 3.4411 | 6.6680 | 6.8319 | 7.0372 |
| (0.333, 0.167, 0.25) | 3.1336 | 3.2079 | 3.4394 | 6.6675 | 6.8312 | 7.0410 |
| (0.333, 0.167, −0.25) | 3.1333 | 3.2166 | 3.4264 | 6.6673 | 6.8319 | 7.0420 |
| (0.333, 0.167, 0.5) | 3.1457 | 3.2061 | 3.4244 | 6.6668 | 6.8311 | 7.0457 |
| (0.333, 0, 0) | 3.1512 | 3.2294 | 3.3958 | 6.7672 | 6.8806 | 7.0707 |
| (0.333, 0, 0.25) | 3.1530 | 3.2231 | 3.3878 | 6.7656 | 6.8797 | 7.0816 |
| (0.333, 0.333, 0.25) | 3.1553 | 3.2340 | 3.3856 | 6.7642 | 6.8775 | 7.0715 |
| (0.333, 0, −0.25) | 3.1714 | 3.2197 | 3.3849 | 6.7674 | 6.8805 | 7.0740 |
| (0.333, 0.333, 0) | 3.1409 | 3.2488 | 3.3812 | 6.7658 | 6.8776 | 7.0723 |
| (0.333, 0, 0.5) | 3.1737 | 3.2117 | 3.3764 | 6.7659 | 6.8796 | 7.0863 |
| (0.333, 0.333, 0.5) | 3.1725 | 3.2313 | 3.3760 | 6.7628 | 6.8763 | 7.0789 |
| (0.333, 0.333, −0.25) | 3.1592 | 3.2471 | 3.3713 | 6.7644 | 6.8763 | 7.0787 |
| (0.333, −0.333, 0) | 3.1938 | 3.2181 | 3.3308 | 7.0760 | 7.1014 | 7.1273 |
| (0.333, −0.333, −0.25) | 3.2036 | 3.2183 | 3.3268 | 7.0849 | 7.0989 | 7.1270 |
| (0.333, −0.167, 0) | 3.1753 | 3.2284 | 3.3208 | 6.9782 | 7.0721 | 7.1075 |
| (0.333, −0.333, 0.25) | 3.1961 | 3.2212 | 3.3198 | 7.0770 | 7.1060 | 7.1287 |
| (0.333, −0.167, 0.25) | 3.1768 | 3.2172 | 3.3154 | 6.9775 | 7.0706 | 7.1106 |
| (0.333, −0.333, 0.5) | 3.2047 | 3.2263 | 3.3132 | 7.0857 | 7.1033 | 7.1285 |
| (0.333, 0.5, −0.25) | 3.1933 | 3.2301 | 3.3117 | 6.9662 | 7.0756 | 7.1006 |
| (0.333, −0.167, −0.25) | 3.1881 | 3.2319 | 3.3117 | 6.9785 | 7.0776 | 7.1066 |
| (0.333, 0.5, 0) | 3.1884 | 3.2333 | 3.3111 | 6.9698 | 7.0784 | 7.1037 |
| (0.333, −0.167, 0.5) | 3.1898 | 3.2234 | 3.3052 | 6.9779 | 7.0759 | 7.1102 |
| (0.333, 0.5, 0.25) | 3.1875 | 3.2371 | 3.2995 | 6.9708 | 7.0717 | 7.1079 |
| (0.333, 0.5, 0.5) | 3.1936 | 3.2337 | 3.2995 | 6.9671 | 7.0690 | 7.1052 |
| (0.5, 0, 0) | 3.0252 | 3.1554 | 3.2674 | 7.0384 | 7.0557 | 7.2464 |
| (0.5, 0.333, 0.25) | 3.0296 | 3.1187 | 3.2674 | 6.9835 | 7.1232 | 7.2335 |
| (0.5, 0.5, 0) | 3.0513 | 3.1319 | 3.2636 | 7.0308 | 7.0639 | 7.2867 |
| (0.5, 0.5, 0.25) | 3.0543 | 3.1252 | 3.2629 | 7.0260 | 7.0632 | 7.3053 |
| (0.5, 0.5, 0.5) | 3.0611 | 3.1191 | 3.2614 | 7.0210 | 7.0633 | 7.3184 |
| (0.5, 0.167, 0) | 3.0170 | 3.1377 | 3.2612 | 6.9859 | 7.1105 | 7.2234 |
| (0.5, 0.167, 0.25) | 3.0183 | 3.1301 | 3.2609 | 6.9852 | 7.1195 | 7.2658 |
| (0.5, 0.333, 0) | 3.0277 | 3.1280 | 3.2595 | 6.9850 | 7.1115 | 7.2430 |
| (0.5, 0, 0.25) | 3.0266 | 3.1474 | 3.2568 | 7.0404 | 7.0582 | 7.2526 |
| (0.5, 0.333, 0.5) | 3.0364 | 3.1146 | 3.2463 | 6.9841 | 7.1137 | 7.2489 |
| (0.5, 0, 0.5) | 3.0277 | 3.1399 | 3.2453 | 7.0431 | 7.0605 | 7.2594 |
| (0.5, 0.167, 0.5) | 3.0251 | 3.1289 | 3.2374 | 6.9862 | 7.1271 | 7.2399 |
| (0.5, 0.167, −0.25) | 3.0000 | 3.1390 | 3.2374 | 6.9869 | 7.1165 | 7.2146 |
| (0.5, 0.333, −0.25) | 3.0311 | 3.1251 | 3.2372 | 6.9856 | 7.1044 | 7.2618 |

BoltzTraP2 returned 3.6408 eV for the valence band's top and 6.1979 eV for the conduction band's bottom. Their difference is a gap of 2.557 eV, against 2.544 eV in the run that relaxed the cell, which had rVV10 and other settings. A semilocal gap is too narrow, and a hybrid functional widens it by mixing in exact exchange. In separate runs in our DFT code, the dielectric-dependent hybrid of r²SCAN made this state's gap 1.478 eV wider than r²SCAN did, so for transport the two sides were moved that much further apart. That matters only for carriers that heat excites across it, and leaves the masses as they are.

A series can swing between its points, so 20 further k-points beside the edges were calculated and kept out of the fit:

| k | V1 calculated | V1 fitted | C1 calculated | C1 fitted |
| --- | --- | --- | --- | --- |
| (0.005, −0.012, −0.011) | 3.6406 | 3.6406 | 6.1996 | 6.1995 |
| (−0.026, −0.009, 0.028) | 3.6393 | 3.6394 | 6.2022 | 6.2021 |
| (−0.016, 0.032, −0.071) | 3.6389 | 3.6388 | 6.2069 | 6.2069 |
| (−0.068, 0.059, 0.057) | 3.6261 | 3.6261 | 6.2602 | 6.2602 |
| (0.005, −0.012, 0.239) | 3.6353 | 3.6353 | 6.1993 | 6.1992 |
| (−0.026, −0.009, 0.278) | 3.6324 | 3.6325 | 6.2018 | 6.2017 |
| (−0.016, 0.032, 0.179) | 3.6363 | 3.6363 | 6.2068 | 6.2068 |
| (−0.068, 0.059, 0.307) | 3.6190 | 3.6190 | 6.2599 | 6.2599 |
| (0.005, −0.012, 0.489) | 3.6292 | 3.6292 | 6.1990 | 6.1989 |
| (−0.026, −0.009, −0.472) | 3.6281 | 3.6281 | 6.2016 | 6.2015 |
| (−0.016, 0.032, 0.429) | 3.6287 | 3.6288 | 6.2065 | 6.2063 |
| (−0.068, 0.059, −0.443) | 3.6160 | 3.6160 | 6.2597 | 6.2597 |
| (0.005, 0.155, −0.011) | 3.6267 | 3.6267 | 6.2985 | 6.2986 |
| (−0.026, 0.158, 0.028) | 3.6223 | 3.6223 | 6.3270 | 6.3271 |
| (−0.016, 0.199, −0.071) | 3.6162 | 3.6161 | 6.3789 | 6.3787 |
| (−0.068, 0.226, 0.057) | 3.5926 | 3.5927 | 6.4935 | 6.4943 |
| (0.005, 0.155, 0.239) | 3.6239 | 3.6238 | 6.2984 | 6.2985 |
| (−0.026, 0.158, 0.278) | 3.6184 | 3.6184 | 6.3270 | 6.3270 |
| (−0.016, 0.199, 0.179) | 3.6146 | 3.6145 | 6.3790 | 6.3787 |
| (−0.068, 0.226, 0.307) | 3.5894 | 3.5894 | 6.4937 | 6.4944 |

Over all the bands, weighted by how near each level is to its edge, the root mean square miss is 1.4 meV. The series doesn't overshoot the calculated edges.

#### Valleys and band edges

A valley is a minimum of a band's distance from the gap. Minima with a barrier of under 15 meV between them count as one valley, which is placed at a point of symmetry if it holds one, and its depth is that of its lowest point. These lie within 0.3 eV of their edge. Copies are those that symmetry makes, less any that are joined in that way, and more copies or bands hold more carriers at the same energy.

| Carriers | k | Depth (eV) | Copies | Bands |
| --- | --- | --- | --- | --- |
| holes | (0, 0, 0) | 0.000 | 1 | 1 |
| holes | (0, 0.5, 0) | 0.182 | 1 | 1 |
| holes | (0, 0, 0) | 0.224 | 1 | 1 |
| holes | (0, 0.5, 0) | 0.255 | 1 | 1 |
| holes | (0, 0, 0.5) | 0.287 | 1 | 1 |
| electrons | (0, 0, 0.5) | 0.000 | 1 | 1 |
| electrons | (0, 0, 0.5) | 0.175 | 1 | 1 |

The highest valence band is 0.40 eV wide among the calculated points, and the lowest conduction band 0.89 eV.

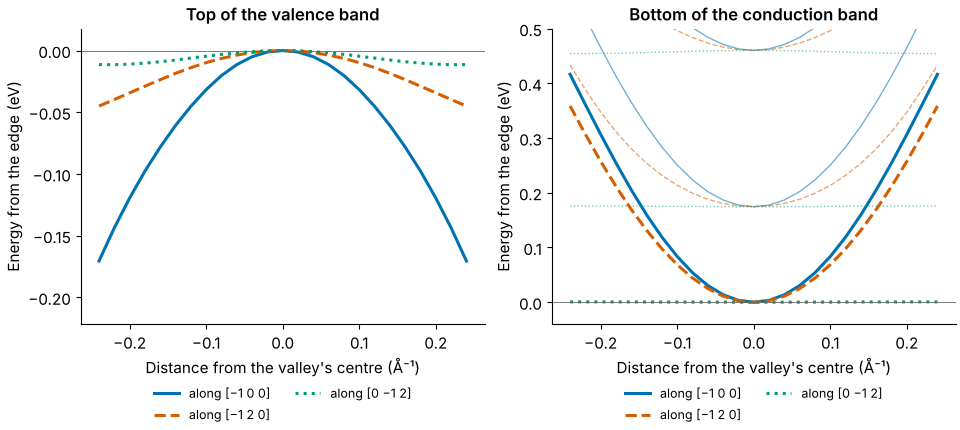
The interpolated bands of ordering F1-7 of KRbNb3TlO9 (F1) near each edge, in r²SCAN, along the three principal axes of that side's conductivity. Thick lines are the band at the edge, and thin ones any of the next three that come into view. The two panels have their own scales.

The band at the holes' edge, in eV from that edge, through k = (0, 0, 0):

| Distance (Å⁻¹) | Along [−1 0 0] | Along [−1 2 0] | Along [0 −1 2] |
| --- | --- | --- | --- |
| −0.24 | −0.1705 | −0.0450 | −0.0114 |
| −0.22 | −0.1437 | −0.0397 | −0.0115 |
| −0.20 | −0.1195 | −0.0343 | −0.0110 |
| −0.18 | −0.0977 | −0.0289 | −0.0102 |
| −0.16 | −0.0782 | −0.0236 | −0.0091 |
| −0.14 | −0.0607 | −0.0185 | −0.0077 |
| −0.12 | −0.0452 | −0.0139 | −0.0061 |
| −0.10 | −0.0317 | −0.0098 | −0.0046 |
| −0.08 | −0.0203 | −0.0064 | −0.0031 |
| −0.06 | −0.0114 | −0.0037 | −0.0019 |
| −0.04 | −0.0050 | −0.0016 | −0.0009 |
| −0.02 | −0.0012 | −0.0004 | −0.0002 |
| 0.00 | 0.0000 | 0.0000 | 0.0000 |
| 0.02 | −0.0012 | −0.0004 | −0.0002 |
| 0.04 | −0.0050 | −0.0016 | −0.0009 |
| 0.06 | −0.0114 | −0.0037 | −0.0019 |
| 0.08 | −0.0203 | −0.0064 | −0.0031 |
| 0.10 | −0.0317 | −0.0098 | −0.0046 |
| 0.12 | −0.0452 | −0.0139 | −0.0061 |
| 0.14 | −0.0607 | −0.0185 | −0.0077 |
| 0.16 | −0.0782 | −0.0236 | −0.0091 |
| 0.18 | −0.0977 | −0.0289 | −0.0102 |
| 0.20 | −0.1195 | −0.0343 | −0.0110 |
| 0.22 | −0.1437 | −0.0397 | −0.0115 |
| 0.24 | −0.1705 | −0.0450 | −0.0114 |

Its rise is its mean move away from the gap at ±0.04 Å⁻¹, and a parabola has m/mₑ = 3.81 eV Å² × k² over that rise. These masses are the fitted series' at this one point, and the next section's average over all the warm carriers. A rise that is smaller than the fit's miss of 1.4 meV gives only a rough one.

| Along | Rise (meV) | Mass (mₑ) |
| --- | --- | --- |
| [−1 0 0] | 5.00 | 1.2 |
| [−1 2 0] | 1.60 | 3.8 |
| [0 −1 2] | 0.90 | 6.8 |

The band at the electrons' edge, in eV from that edge, through k = (0, 0, 0.5):

| Distance (Å⁻¹) | Along [−1 0 0] | Along [−1 2 0] | Along [0 −1 2] |
| --- | --- | --- | --- |
| −0.24 | 0.4166 | 0.3587 | 0.0006 |
| −0.22 | 0.3612 | 0.3069 | 0.0006 |
| −0.20 | 0.3068 | 0.2575 | 0.0006 |
| −0.18 | 0.2545 | 0.2116 | 0.0005 |
| −0.16 | 0.2052 | 0.1695 | 0.0005 |
| −0.14 | 0.1598 | 0.1315 | 0.0004 |
| −0.12 | 0.1190 | 0.0977 | 0.0003 |
| −0.10 | 0.0836 | 0.0685 | 0.0002 |
| −0.08 | 0.0539 | 0.0442 | 0.0002 |
| −0.06 | 0.0305 | 0.0250 | 0.0001 |
| −0.04 | 0.0136 | 0.0111 | 0.0001 |
| −0.02 | 0.0034 | 0.0028 | 0.0000 |
| 0.00 | 0.0000 | 0.0000 | 0.0000 |
| 0.02 | 0.0034 | 0.0028 | 0.0000 |
| 0.04 | 0.0136 | 0.0111 | 0.0001 |
| 0.06 | 0.0305 | 0.0250 | 0.0001 |
| 0.08 | 0.0539 | 0.0442 | 0.0002 |
| 0.10 | 0.0836 | 0.0685 | 0.0002 |
| 0.12 | 0.1190 | 0.0977 | 0.0003 |
| 0.14 | 0.1598 | 0.1315 | 0.0004 |
| 0.16 | 0.2052 | 0.1695 | 0.0005 |
| 0.18 | 0.2545 | 0.2116 | 0.0005 |
| 0.20 | 0.3068 | 0.2575 | 0.0006 |
| 0.22 | 0.3612 | 0.3069 | 0.0006 |
| 0.24 | 0.4166 | 0.3587 | 0.0006 |

Its rises and masses are found in the same way.

| Along | Rise (meV) | Mass (mₑ) |
| --- | --- | --- |
| [−1 0 0] | 13.60 | 0.45 |
| [−1 2 0] | 11.10 | 0.55 |
| [0 −1 2] | 0.10 | flat |

#### Effective masses

The mass that counts for conduction averages over every valley and band that the carriers occupy. With one time τ between collisions, σ = ne²τ/m, so the calculated σ/τ and n give the tensor 1/m without any knowledge of τ.

For holes at 300 K, BoltzTraP2 returned these densities and conductivities, with σ/τ in 10¹⁶ S/(m s):

| Fermi level into the band (eV) | Holes per cm³ | xx | xy | xz | yy | yz | zz |
| --- | --- | --- | --- | --- | --- | --- | --- |
| −0.240 | 1.40×10¹⁶ | 0.0395 | 0.0003 | 0.0001 | 0.0062 | 0.0001 | 0.0004 |
| −0.220 | 3.04×10¹⁶ | 0.0857 | 0.0006 | 0.0001 | 0.0133 | 0.0002 | 0.0008 |
| −0.200 | 6.58×10¹⁶ | 0.1857 | 0.0012 | 0.0003 | 0.0289 | 0.0004 | 0.0018 |
| −0.180 | 1.43×10¹⁷ | 0.4025 | 0.0026 | 0.0007 | 0.0627 | 0.0009 | 0.0039 |
| −0.160 | 3.09×10¹⁷ | 0.8722 | 0.0057 | 0.0015 | 0.1358 | 0.0020 | 0.0084 |
| −0.140 | 6.69×10¹⁷ | 1.8890 | 0.0123 | 0.0031 | 0.2941 | 0.0043 | 0.0183 |
| −0.120 | 1.45×10¹⁸ | 4.0866 | 0.0266 | 0.0068 | 0.6357 | 0.0093 | 0.0394 |
| −0.100 | 3.12×10¹⁸ | 8.8204 | 0.0571 | 0.0147 | 1.3699 | 0.0198 | 0.0846 |
| −0.080 | 6.71×10¹⁸ | 18.9451 | 0.1214 | 0.0319 | 2.9320 | 0.0421 | 0.1793 |
| −0.060 | 1.43×10¹⁹ | 40.2790 | 0.2528 | 0.0686 | 6.1870 | 0.0872 | 0.3713 |
| −0.040 | 2.96×10¹⁹ | 83.9059 | 0.5046 | 0.1463 | 12.6903 | 0.1720 | 0.7331 |
| −0.020 | 5.93×10¹⁹ | 168.2830 | 0.9327 | 0.3053 | 24.6878 | 0.3113 | 1.3300 |

Between those rows, the 1.0×10¹⁷ holes per cm³ of a net doping of 10¹⁷ have this σ/τ, in the same unit:

```
    0.2822     0.0018     0.0005
    0.0018     0.0440     0.0006
    0.0005     0.0006     0.0027
```

Dividing by ne²/mₑ = 0.2818, also in that unit, gives 1/m in 1/mₑ:

```
    1.001     0.007     0.002
    0.007     0.156     0.002
    0.002     0.002     0.010
```

Its principal masses are 1.0 along [1 0 0], 6.4 along [−1 2 0] and over 30 along [0 −1 2]. The conductivity mass of grains side by side is their harmonic mean, 2.57 mₑ. The Fermi level lies 0.189 eV from the edge, inside the gap, where one parabolic band of free electrons would hold 1.66×10¹⁶ per cm³. The density-of-states mass is therefore (1.00×10¹⁷/1.66×10¹⁶)^(2/3) = 3.30 mₑ.

With four different tenths of the k-points left out of the fit, though never the two at the edges, the conductivity mass is 2.562, 2.569, 2.567 and 2.572. Its largest change, 0.0082 mₑ, is taken as the error from the sampling.

For electrons at 300 K, BoltzTraP2 returned these densities and conductivities, with σ/τ in 10¹⁶ S/(m s):

| Fermi level into the band (eV) | Electrons per cm³ | xx | xy | xz | yy | yz | zz |
| --- | --- | --- | --- | --- | --- | --- | --- |
| −0.210 | 1.15×10¹⁶ | 0.0708 | −0.0005 | 0.0002 | 0.0578 | 0.0000 | 0.0000 |
| −0.190 | 2.50×10¹⁶ | 0.1536 | −0.0010 | 0.0003 | 0.1254 | 0.0001 | 0.0000 |
| −0.170 | 5.42×10¹⁶ | 0.3328 | −0.0021 | 0.0007 | 0.2717 | 0.0001 | 0.0000 |
| −0.150 | 1.17×10¹⁷ | 0.7209 | −0.0046 | 0.0016 | 0.5885 | 0.0003 | 0.0000 |
| −0.130 | 2.54×10¹⁷ | 1.5599 | −0.0099 | 0.0034 | 1.2735 | 0.0006 | 0.0000 |
| −0.110 | 5.49×10¹⁷ | 3.3686 | −0.0214 | 0.0074 | 2.7501 | 0.0014 | 0.0001 |
| −0.090 | 1.18×10¹⁸ | 7.2431 | −0.0461 | 0.0158 | 5.9131 | 0.0029 | 0.0002 |
| −0.070 | 2.51×10¹⁸ | 15.4329 | −0.0985 | 0.0337 | 12.5988 | 0.0062 | 0.0004 |
| −0.050 | 5.26×10¹⁸ | 32.2802 | −0.2068 | 0.0704 | 26.3516 | 0.0129 | 0.0009 |
| −0.030 | 1.06×10¹⁹ | 65.1819 | −0.4207 | 0.1422 | 53.2074 | 0.0261 | 0.0017 |
| −0.010 | 2.03×10¹⁹ | 123.9740 | −0.8095 | 0.2705 | 101.1860 | 0.0496 | 0.0029 |
| +0.010 | 3.55×10¹⁹ | 216.4880 | −1.4333 | 0.4724 | 176.6480 | 0.0865 | 0.0046 |
| +0.030 | 5.65×10¹⁹ | 342.5650 | −2.2913 | 0.7475 | 279.3880 | 0.1366 | 0.0062 |
| +0.050 | 8.21×10¹⁹ | 494.1330 | −3.2982 | 1.0784 | 402.6730 | 0.1968 | 0.0078 |

Between those rows, the 1.0×10¹⁷ electrons per cm³ of a net doping of 10¹⁷ have this σ/τ, in the same unit:

```
    0.6142    -0.0039     0.0013
   -0.0039     0.5014     0.0002
    0.0013     0.0002     0.0000
```

Dividing by ne²/mₑ = 0.2818, also in that unit, gives 1/m in 1/mₑ:

```
    2.179    -0.014     0.005
   -0.014     1.779     0.001
    0.005     0.001     0.000
```

Its principal masses are 0.46 along [1 0 0], 0.56 along [−1 2 0] and over 30 along [0 −1 2]. The conductivity mass of grains side by side is their harmonic mean, 0.758 mₑ. The Fermi level lies 0.154 eV from the edge, inside the gap, where one parabolic band of free electrons would hold 6.45×10¹⁶ per cm³. The density-of-states mass is therefore (1.00×10¹⁷/6.45×10¹⁶)^(2/3) = 1.34 mₑ.

With four different tenths of the k-points left out of the fit, though never the two at the edges, the conductivity mass is 0.7582, 0.7579, 0.7571 and 0.7579. Its largest change, 6.9×10⁻⁴ mₑ, is taken as the error from the sampling. BoltzTraP2's four fits and sums, for both carriers, took 15 s on 4 CPUs (AMD EPYC).

Hotter carriers reach further from the edge, where a band is no longer a parabola and other valleys begin:

| Carriers | T (K) | Lightest | Middle | Heaviest | Conductivity mass | Density-of-states mass |
| --- | --- | --- | --- | --- | --- | --- |
| holes | 300 | 0.999 | 6.41 | over 30 | 2.57 | 3.30 |
| holes | 600 | 1.01 | 8.98 | over 30 | 2.70 | 2.85 |
| holes | 900 | 1.10 | 10.4 | over 30 | 2.98 | 2.66 |
| electrons | 300 | 0.459 | 0.562 | over 30 | 0.758 | 1.34 |
| electrons | 600 | 0.477 | 0.591 | over 30 | 0.791 | 1.11 |
| electrons | 900 | 0.498 | 0.629 | over 30 | 0.834 | 1.04 |

#### The undoped crystal

A band holds carriers as N = 2(m kT/2πħ²)^(3/2) levels at its edge would, with m the density-of-states mass above. Heat then excites nᵢ = √(N_c N_v) exp(−E_g/2kT) of each kind. The gap is 2.557 + 1.478 = 4.035 eV, with the correction from the dielectric-dependent hybrid of r²SCAN, and is kept at its value for atoms at rest. Hybrids differ in how much exact exchange they mix in, and so in the gap. In the calculation of this polymorph's optics, HSE06 widens it by 3.245 − 2.547 = 0.698 eV. That would multiply nᵢ at 300 K by exp((1.478 − 0.698) eV/2kT), which is about 3.6×10⁶, and shows how uncertain nᵢ is.

| T (K) | N_c (per cm³) | N_v (per cm³) | E_g/2kT | nᵢ (per cm³) | Fermi level above the valence top (eV) |
| --- | --- | --- | --- | --- | --- |
| 300 | 3.89×10¹⁹ | 1.51×10²⁰ | 78.04 | 9.79×10⁻¹⁵ | 2.035 |
| 600 | 8.31×10¹⁹ | 3.41×10²⁰ | 39.02 | 1900 | 2.054 |
| 900 | 1.39×10²⁰ | 5.64×10²⁰ | 26.01 | 1.41×10⁹ | 2.072 |

#### The Hall effect

With one kind of carrier alone, a Hall measurement gives n/r in place of the carriers' density n. With one time between collisions, the factor r is 1 for a single parabolic band, and departs from it where bands are warped or where light and heavy carriers conduct together. The sums were taken on a mesh of 75×63×35. For each carrier, S is the sum of v²(−∂f/∂E) along an axis, in 1/mₑ, and A is that of the slopes times the band's curvature in the plane of two axes, in 1/mₑ². For a field along axis 3, r₃ = A₁₂/(S₁S₂), and likewise for the others. None is given where the carriers would have to move along an axis with a mass over 3, since they would hop. A time that changes with energy would raise r. The fit and these sums took 8 s on 16 CPUs (Intel Xeon @ 2.80GHz).

For electrons, axes 1, 2 and 3 lie along [−1 0 0], [−1 2 0] and [0 −1 2].

| T (K) | Per cm³ | S₁ | S₂ | S₃ | A₂₃ | A₁₃ | A₁₂ | r₃ |
| --- | --- | --- | --- | --- | --- | --- | --- | --- |
| 300 | 10¹⁷ | 2.179 | 1.778 | 5.098×10⁻⁵ | 9.666×10⁻⁵ | 1.008×10⁻⁴ | 3.878 | 1.00 |
| 300 | 10¹⁹ | 2.175 | 1.774 | 4.556×10⁻⁵ | 8.740×10⁻⁵ | 8.921×10⁻⁵ | 3.862 | 1.00 |
| 300 | 10²⁰ | 2.124 | 1.727 | 2.047×10⁻⁵ | 4.160×10⁻⁵ | 3.503×10⁻⁵ | 3.672 | 1.00 |
| 600 | 10¹⁷ | 2.098 | 1.693 | 3.394×10⁻⁵ | 5.351×10⁻⁵ | 5.738×10⁻⁵ | 3.564 | 1.00 |
| 600 | 10¹⁹ | 2.094 | 1.688 | 3.306×10⁻⁵ | 5.120×10⁻⁵ | 5.510×10⁻⁵ | 3.546 | 1.00 |
| 600 | 10²⁰ | 2.049 | 1.639 | 3.055×10⁻⁵ | 3.734×10⁻⁵ | 4.479×10⁻⁵ | 3.370 | 1.00 |
| 900 | 10¹⁷ | 2.007 | 1.589 | 4.516×10⁻⁵ | 4.294×10⁻⁵ | 5.839×10⁻⁵ | 3.219 | 1.01 |
| 900 | 10¹⁹ | 2.003 | 1.585 | 4.544×10⁻⁵ | 4.221×10⁻⁵ | 5.812×10⁻⁵ | 3.203 | 1.01 |
| 900 | 10²⁰ | 1.965 | 1.542 | 4.976×10⁻⁵ | 3.783×10⁻⁵ | 5.863×10⁻⁵ | 3.061 | 1.01 |

### Ordering F1-2

#### The bands

The cell, in Å, is the one relaxed in r²SCAN+rVV10, with 60 atoms. Tensors below are in its Cartesian frame, directions in square brackets are the nearest short multiples of its vectors, within 8°, and k-points are fractions of its reciprocal vectors.

```
    8.0955     0.0001     0.0180
    4.0467     7.8738     0.0083
    1.3961     3.9852    13.7524
```

The density was found in r²SCAN without spin–orbit coupling, in VASP, with plane waves to 500 eV on a 4×4×2 mesh. rVV10, which serves the forces, is left out.

VASP printed these iterations, with the energy, its change and the residuals:

```
       N       E                     dE             d eps       ncg     rms          rms(c)
DAV:   1    -0.100812342173E+04   -0.10081E+04   -0.61141E+01 20700   0.255E+01    0.494E+01
DAV:   2    -0.996749146539E+03    0.11374E+02   -0.41644E+01 21020   0.270E+01    0.150E+01
DAV:   3    -0.996806115789E+03   -0.56969E-01   -0.54254E+00 21460   0.924E+00    0.172E+01
DAV:   4    -0.996719543456E+03    0.86572E-01   -0.10045E+00 22610   0.368E+00    0.656E+00
DAV:   5    -0.996681675721E+03    0.37868E-01   -0.26066E-01 22370   0.188E+00    0.332E+00
DAV:   6    -0.996682269758E+03   -0.59404E-03   -0.49790E-02 20180   0.126E+00    0.134E+00
DAV:   7    -0.996680824216E+03    0.14455E-02   -0.92092E-03 21690   0.336E-01    0.103E+00
DAV:   8    -0.996678481575E+03    0.23426E-02   -0.71271E-03 21490   0.432E-01    0.632E-01
DAV:   9    -0.996678370532E+03    0.11104E-03   -0.34198E-03 20830   0.223E-01    0.304E-01
DAV:  10    -0.996678386353E+03   -0.15821E-04   -0.58401E-04 13800   0.102E-01    0.173E-01
DAV:  11    -0.996678398969E+03   -0.12616E-04   -0.10986E-04  9800   0.645E-02    0.124E-01
DAV:  12    -0.996678394860E+03    0.41096E-05   -0.79667E-05  9620   0.555E-02
   1 F= -.99667839E+03 E0= -.99667839E+03  d E =-.273787E-17
```

Transport needs the bands' slopes within a few kT of each edge, which a uniform mesh smooths over where a valley is narrow. So the levels were found on a 6×6×4 mesh, and its spacing was then halved, up to three times, wherever a band bends sharply near an edge. That gave 146 distinct k-points, 76 of them on the uniform mesh. 23 valence and 11 conduction bands come within 1.2 eV of the edges, and BoltzTraP2 fitted each by a Fourier series that reaches 102 Å in real space. The density, the levels and the fit took 8886 s on 60 CPUs (Intel Xeon).

These are the levels in eV that VASP returned at those k-points, beginning with the nearest to either edge. V1 is the highest valence level and C1 the lowest conduction level.

| k | V3 | V2 | V1 | C1 | C2 | C3 |
| --- | --- | --- | --- | --- | --- | --- |
| (0, 0, 0.5) | 3.3501 | 3.4013 | 3.6344 | 6.2109 | 6.3729 | 6.6575 |
| (0, 0, 0) | 3.3267 | 3.4132 | 3.6458 | 6.2116 | 6.3741 | 6.6516 |
| (0, 0, 0.375) | 3.3463 | 3.4035 | 3.6361 | 6.2110 | 6.3731 | 6.6566 |
| (0, 0, 0.25) | 3.3379 | 3.4082 | 3.6402 | 6.2113 | 6.3735 | 6.6545 |
| (0, 0, 0.125) | 3.3300 | 3.4119 | 3.6443 | 6.2115 | 6.3739 | 6.6524 |
| (0, 0.083, 0) | 3.3188 | 3.4076 | 3.6416 | 6.2420 | 6.3903 | 6.6678 |
| (0, 0.083, 0.125) | 3.3223 | 3.4055 | 3.6406 | 6.2419 | 6.3903 | 6.6681 |
| (0, 0.083, −0.125) | 3.3208 | 3.4075 | 3.6400 | 6.2418 | 6.3900 | 6.6691 |
| (0, 0.083, 0.25) | 3.3294 | 3.4019 | 3.6371 | 6.2417 | 6.3898 | 6.6699 |
| (0, 0.083, −0.25) | 3.3267 | 3.4051 | 3.6363 | 6.2415 | 6.3894 | 6.6714 |
| (0, 0.083, 0.375) | 3.3359 | 3.3988 | 3.6333 | 6.2414 | 6.3893 | 6.6721 |
| (0, 0.083, −0.375) | 3.3335 | 3.4014 | 3.6327 | 6.2413 | 6.3889 | 6.6732 |
| (0, 0.083, 0.5) | 3.3375 | 3.3986 | 3.6314 | 6.2412 | 6.3888 | 6.6735 |
| (0.083, 0, 0) | 3.3093 | 3.4009 | 3.6312 | 6.2540 | 6.4101 | 6.6827 |
| (0.083, 0.083, 0) | 3.3115 | 3.3976 | 3.6312 | 6.2535 | 6.4098 | 6.6827 |
| (0, 0.167, 0) | 3.2956 | 3.3929 | 3.6306 | 6.3293 | 6.4433 | 6.7147 |
| (0.083, 0.083, 0.125) | 3.3145 | 3.3962 | 3.6304 | 6.2535 | 6.4097 | 6.6832 |
| (0.083, 0, 0.125) | 3.3115 | 3.4006 | 3.6298 | 6.2538 | 6.4097 | 6.6837 |
| (0, 0.167, 0.125) | 3.2972 | 3.3916 | 3.6295 | 6.3293 | 6.4435 | 6.7145 |
| (0, 0.167, −0.125) | 3.2963 | 3.3936 | 3.6294 | 6.3292 | 6.4426 | 6.7165 |
| (0.083, 0, −0.125) | 3.3135 | 3.3984 | 3.6291 | 6.2538 | 6.4100 | 6.6835 |
| (0.083, 0.083, −0.125) | 3.3149 | 3.3963 | 3.6289 | 6.2533 | 6.4096 | 6.6840 |
| (0.083, 0.083, 0.25) | 3.3222 | 3.3926 | 3.6271 | 6.2532 | 6.4092 | 6.6851 |
| (0, 0.167, 0.25) | 3.3002 | 3.3907 | 3.6267 | 6.3292 | 6.4430 | 6.7159 |
| (0, 0.167, −0.25) | 3.2984 | 3.3934 | 3.6266 | 6.3290 | 6.4418 | 6.7186 |
| (0.083, 0, 0.25) | 3.3186 | 3.3977 | 3.6258 | 6.2535 | 6.4093 | 6.6860 |
| (0.083, 0.083, −0.25) | 3.3227 | 3.3927 | 3.6248 | 6.2531 | 6.4092 | 6.6862 |
| (0.083, 0, −0.25) | 3.3221 | 3.3942 | 3.6247 | 6.2536 | 6.4096 | 6.6855 |
| (0, 0.167, 0.375) | 3.3023 | 3.3909 | 3.6238 | 6.3291 | 6.4422 | 6.7181 |
| (0, 0.167, −0.375) | 3.3007 | 3.3927 | 3.6237 | 6.3290 | 6.4413 | 6.7200 |
| (0.083, 0.083, 0.375) | 3.3306 | 3.3884 | 3.6228 | 6.2529 | 6.4088 | 6.6874 |
| (0, 0.167, 0.5) | 3.3022 | 3.3918 | 3.6225 | 6.3290 | 6.4414 | 6.7198 |
| (0.083, 0, 0.375) | 3.3270 | 3.3932 | 3.6213 | 6.2533 | 6.4089 | 6.6881 |
| (0.083, 0.083, −0.375) | 3.3307 | 3.3884 | 3.6212 | 6.2528 | 6.4088 | 6.6882 |
| (0.083, 0.083, 0.5) | 3.3342 | 3.3863 | 3.6205 | 6.2528 | 6.4087 | 6.6887 |
| (0.083, 0, −0.375) | 3.3301 | 3.3902 | 3.6204 | 6.2533 | 6.4092 | 6.6878 |
| (0.083, 0.167, 0) | 3.3000 | 3.3857 | 3.6203 | 6.3118 | 6.4428 | 6.7140 |
| (0.083, −0.083, 0) | 3.2954 | 3.3933 | 3.6203 | 6.3132 | 6.4433 | 6.7137 |
| (0.083, 0.167, 0.125) | 3.3025 | 3.3841 | 3.6197 | 6.3118 | 6.4428 | 6.7137 |
| (0.083, 0, 0.5) | 3.3320 | 3.3898 | 3.6190 | 6.2532 | 6.4089 | 6.6889 |
| (0.083, −0.083, −0.125) | 3.2991 | 3.3906 | 3.6188 | 6.3132 | 6.4434 | 6.7142 |
| (0.083, 0.167, −0.125) | 3.3019 | 3.3855 | 3.6187 | 6.3117 | 6.4422 | 6.7158 |
| (0.083, −0.083, 0.125) | 3.2965 | 3.3940 | 3.6187 | 6.3130 | 6.4428 | 6.7152 |
| (0.083, 0.167, 0.25) | 3.3084 | 3.3817 | 3.6172 | 6.3117 | 6.4423 | 6.7151 |
| (0, 0.25, 0) | 3.3304 | 3.3744 | 3.6165 | 6.4637 | 6.5419 | 6.7870 |
| (0, 0.25, −0.125) | 3.3306 | 3.3755 | 3.6161 | 6.4637 | 6.5411 | 6.7885 |
| (0.083, 0.167, −0.25) | 3.3067 | 3.3838 | 3.6157 | 6.3115 | 6.4415 | 6.7181 |
| (0.083, −0.083, 0.25) | 3.3010 | 3.3925 | 3.6149 | 6.3128 | 6.4421 | 6.7176 |
| (0.083, −0.083, −0.25) | 3.3056 | 3.3874 | 3.6149 | 6.3131 | 6.4429 | 6.7161 |
| (0, 0.25, 0.125) | 3.3302 | 3.3754 | 3.6147 | 6.4637 | 6.5424 | 6.7864 |
| (0.083, 0.167, 0.375) | 3.3133 | 3.3799 | 3.6142 | 6.3115 | 6.4416 | 6.7175 |
| (0, 0.25, −0.25) | 3.3308 | 3.3783 | 3.6138 | 6.4637 | 6.5401 | 6.7900 |
| (0.083, 0.167, −0.375) | 3.3116 | 3.3814 | 3.6131 | 6.3113 | 6.4411 | 6.7196 |
| (0.083, 0.167, 0.5) | 3.3144 | 3.3798 | 3.6125 | 6.3113 | 6.4411 | 6.7192 |
| (0, 0.25, 0.25) | 3.3302 | 3.3784 | 3.6119 | 6.4637 | 6.5420 | 6.7870 |
| (0, 0.25, −0.375) | 3.3308 | 3.3815 | 3.6109 | 6.4638 | 6.5398 | 6.7907 |
| (0.083, −0.083, 0.375) | 3.3066 | 3.3895 | 3.6109 | 6.3127 | 6.4416 | 6.7196 |
| (0.083, −0.083, −0.375) | 3.3103 | 3.3857 | 3.6109 | 6.3129 | 6.4422 | 6.7185 |
| (0, 0.25, 0.375) | 3.3304 | 3.3818 | 3.6095 | 6.4638 | 6.5411 | 6.7885 |
| (0.083, −0.083, 0.5) | 3.3105 | 3.3867 | 3.6092 | 6.3127 | 6.4417 | 6.7199 |
| (0, 0.25, 0.5) | 3.3306 | 3.3831 | 3.6090 | 6.4638 | 6.5402 | 6.7901 |
| (0.083, −0.167, 0) | 3.2817 | 3.3757 | 3.6042 | 6.4242 | 6.5173 | 6.7729 |
| (0, 0.333, 0) | 3.3582 | 3.3982 | 3.6040 | 6.6304 | 6.6870 | 6.8676 |
| (0.083, 0.25, 0) | 3.2832 | 3.3688 | 3.6039 | 6.4218 | 6.5166 | 6.7739 |
| (0.083, 0.25, −0.125) | 3.2842 | 3.3692 | 3.6035 | 6.4218 | 6.5157 | 6.7760 |
| (0.083, −0.167, 0.125) | 3.2820 | 3.3772 | 3.6029 | 6.4241 | 6.5165 | 6.7744 |
| (0.083, −0.167, −0.125) | 3.2821 | 3.3746 | 3.6028 | 6.4244 | 6.5175 | 6.7731 |
| (0.083, 0.25, 0.125) | 3.2827 | 3.3690 | 3.6025 | 6.4218 | 6.5171 | 6.7727 |
| (0.083, 0.25, −0.25) | 3.2849 | 3.3702 | 3.6016 | 6.4217 | 6.5148 | 6.7779 |
| (0, 0.333, −0.25) | 3.3649 | 3.3982 | 3.6013 | 6.6305 | 6.6857 | 6.8675 |
| (0.083, 0.25, 0.25) | 3.2831 | 3.3703 | 3.6002 | 6.4217 | 6.5166 | 6.7731 |
| (0.083, −0.167, 0.25) | 3.2823 | 3.3782 | 3.5996 | 6.4240 | 6.5154 | 6.7767 |
| (0.083, −0.167, −0.25) | 3.2829 | 3.3748 | 3.5994 | 6.4244 | 6.5169 | 6.7748 |
| (0.083, 0.25, −0.375) | 3.2849 | 3.3717 | 3.5993 | 6.4216 | 6.5144 | 6.7784 |
| (0.083, 0.25, 0.375) | 3.2838 | 3.3720 | 3.5983 | 6.4216 | 6.5156 | 6.7750 |
| (0.083, 0.25, 0.5) | 3.2845 | 3.3725 | 3.5979 | 6.4216 | 6.5148 | 6.7772 |
| (0, 0.333, 0.25) | 3.3667 | 3.3980 | 3.5976 | 6.6303 | 6.6873 | 6.8671 |
| (0.083, −0.167, 0.375) | 3.2825 | 3.3788 | 3.5962 | 6.4241 | 6.5149 | 6.7785 |
| (0.083, −0.167, −0.375) | 3.2831 | 3.3766 | 3.5960 | 6.4243 | 6.5160 | 6.7772 |
| (0.083, −0.167, 0.5) | 3.2827 | 3.3784 | 3.5947 | 6.4242 | 6.5152 | 6.7787 |
| (0, 0.333, 0.5) | 3.3744 | 3.3981 | 3.5945 | 6.6304 | 6.6860 | 6.8668 |
| (0, 0.5, 0) | 3.3477 | 3.4506 | 3.5933 | 6.8351 | 6.8507 | 7.0359 |
| (0, 0.5, 0.25) | 3.3563 | 3.4504 | 3.5867 | 6.8372 | 6.8462 | 7.0349 |
| (0.167, 0, 0) | 3.2633 | 3.3652 | 3.5839 | 6.3744 | 6.5145 | 6.7716 |
| (0.167, 0.167, 0) | 3.2702 | 3.3544 | 3.5838 | 6.3730 | 6.5137 | 6.7719 |
| (0.167, 0.167, 0.25) | 3.2809 | 3.3496 | 3.5813 | 6.3728 | 6.5131 | 6.7736 |
| (0, 0.5, 0.5) | 3.3676 | 3.4502 | 3.5792 | 6.8385 | 6.8424 | 7.0342 |
| (0.167, 0, 0.25) | 3.2712 | 3.3636 | 3.5779 | 6.3739 | 6.5136 | 6.7755 |
| (0.167, 0.167, −0.25) | 3.2821 | 3.3500 | 3.5772 | 6.3726 | 6.5129 | 6.7763 |
| (0.167, 0, −0.25) | 3.2777 | 3.3577 | 3.5760 | 6.3741 | 6.5142 | 6.7748 |
| (0.167, 0.167, 0.5) | 3.2927 | 3.3443 | 3.5747 | 6.3723 | 6.5123 | 6.7780 |
| (0.167, 0, 0.5) | 3.2850 | 3.3556 | 3.5697 | 6.3736 | 6.5133 | 6.7787 |
| (0.167, −0.167, 0) | 3.2836 | 3.3368 | 3.5371 | 6.5834 | 6.6582 | 6.8795 |
| (0.167, 0.333, 0) | 3.2852 | 3.3232 | 3.5366 | 6.5782 | 6.6571 | 6.8833 |
| (0.167, 0.333, −0.25) | 3.2866 | 3.3249 | 3.5362 | 6.5779 | 6.6551 | 6.8873 |
| (0.167, 0.333, 0.25) | 3.2840 | 3.3290 | 3.5319 | 6.5779 | 6.6575 | 6.8796 |
| (0.167, −0.167, −0.25) | 3.2843 | 3.3360 | 3.5318 | 6.5836 | 6.6580 | 6.8837 |
| (0.167, 0.333, 0.5) | 3.2852 | 3.3315 | 3.5314 | 6.5776 | 6.6555 | 6.8834 |
| (0.167, −0.167, 0.25) | 3.2839 | 3.3412 | 3.5309 | 6.5832 | 6.6561 | 6.8836 |
| (0.167, −0.167, 0.5) | 3.2840 | 3.3425 | 3.5252 | 6.5834 | 6.6560 | 6.8879 |
| (0.167, −0.333, 0) | 3.3033 | 3.3773 | 3.5200 | 6.8727 | 6.9461 | 6.9674 |
| (0.167, 0.5, 0) | 3.3046 | 3.3775 | 3.5186 | 6.8657 | 6.9545 | 6.9683 |
| (0.167, 0.5, −0.25) | 3.3115 | 3.3777 | 3.5171 | 6.8652 | 6.9433 | 6.9681 |
| (0.167, −0.333, −0.25) | 3.3138 | 3.3769 | 3.5145 | 6.8690 | 6.9457 | 6.9675 |
| (0.167, −0.333, 0.25) | 3.3171 | 3.3769 | 3.5117 | 6.8752 | 6.9451 | 6.9676 |
| (0.167, 0.5, 0.25) | 3.3185 | 3.3769 | 3.5084 | 6.8656 | 6.9514 | 6.9670 |
| (0.167, 0.5, 0.5) | 3.3268 | 3.3770 | 3.5063 | 6.8648 | 6.9398 | 6.9677 |
| (0.167, −0.333, 0.5) | 3.3297 | 3.3767 | 3.5051 | 6.8712 | 6.9450 | 6.9677 |
| (0.333, 0.167, 0) | 3.1168 | 3.2262 | 3.4475 | 6.6668 | 6.8343 | 7.0327 |
| (0.333, 0.167, 0.25) | 3.1291 | 3.2223 | 3.4455 | 6.6662 | 6.8335 | 7.0372 |
| (0.333, 0.167, −0.25) | 3.1313 | 3.2245 | 3.4335 | 6.6661 | 6.8343 | 7.0374 |
| (0.333, 0.167, 0.5) | 3.1404 | 3.2203 | 3.4314 | 6.6656 | 6.8335 | 7.0420 |
| (0.333, 0.333, 0.25) | 3.1659 | 3.2196 | 3.3962 | 6.7642 | 6.8765 | 7.0687 |
| (0.333, 0, 0) | 3.1378 | 3.2552 | 3.3954 | 6.7652 | 6.8818 | 7.0588 |
| (0.333, 0.333, 0) | 3.1566 | 3.2271 | 3.3943 | 6.7649 | 6.8766 | 7.0678 |
| (0.333, 0.333, 0.5) | 3.1804 | 3.2173 | 3.3892 | 6.7633 | 6.8759 | 7.0767 |
| (0.333, 0.333, −0.25) | 3.1715 | 3.2253 | 3.3872 | 6.7640 | 6.8759 | 7.0788 |
| (0.333, 0, 0.25) | 3.1402 | 3.2516 | 3.3859 | 6.7632 | 6.8815 | 7.0659 |
| (0.333, 0, −0.25) | 3.1546 | 3.2469 | 3.3841 | 6.7653 | 6.8820 | 7.0673 |
| (0.333, 0, 0.5) | 3.1548 | 3.2435 | 3.3737 | 6.7634 | 6.8817 | 7.0758 |
| (0.333, −0.333, −0.25) | 3.1830 | 3.2197 | 3.3285 | 7.0652 | 7.0892 | 7.1193 |
| (0.333, −0.333, 0) | 3.1790 | 3.2161 | 3.3276 | 7.0707 | 7.0984 | 7.1218 |
| (0.333, 0.5, −0.25) | 3.1765 | 3.2215 | 3.3225 | 6.9666 | 7.0627 | 7.1006 |
| (0.333, −0.167, 0) | 3.1853 | 3.2227 | 3.3196 | 6.9763 | 7.0591 | 7.0971 |
| (0.333, 0.5, 0) | 3.1797 | 3.2137 | 3.3184 | 6.9644 | 7.0661 | 7.1003 |
| (0.333, −0.167, −0.25) | 3.1945 | 3.2160 | 3.3169 | 6.9718 | 7.0681 | 7.0981 |
| (0.333, −0.333, 0.25) | 3.1924 | 3.2191 | 3.3133 | 7.0643 | 7.0999 | 7.1237 |
| (0.333, −0.333, 0.5) | 3.1941 | 3.2258 | 3.3131 | 7.0554 | 7.0959 | 7.1215 |
| (0.333, 0.5, 0.5) | 3.1882 | 3.2200 | 3.3120 | 6.9669 | 7.0591 | 7.1016 |
| (0.333, 0.5, 0.25) | 3.1909 | 3.2139 | 3.3073 | 6.9646 | 7.0631 | 7.1010 |
| (0.333, −0.167, 0.25) | 3.1886 | 3.2213 | 3.3069 | 6.9764 | 7.0607 | 7.0977 |
| (0.333, −0.167, 0.5) | 3.1934 | 3.2211 | 3.3028 | 6.9723 | 7.0689 | 7.0989 |
| (0.5, 0, 0) | 3.0662 | 3.1381 | 3.2785 | 7.0082 | 7.0642 | 7.3004 |
| (0.5, 0.167, 0) | 3.0260 | 3.1352 | 3.2674 | 6.9712 | 7.1132 | 7.2308 |
| (0.5, 0, 0.25) | 3.0455 | 3.1381 | 3.2669 | 7.0111 | 7.0639 | 7.3168 |
| (0.5, 0.333, 0.25) | 3.0073 | 3.1449 | 3.2664 | 6.9744 | 7.1157 | 7.2286 |
| (0.5, 0.167, 0.25) | 3.0248 | 3.1368 | 3.2656 | 6.9710 | 7.1062 | 7.2489 |
| (0.5, 0.5, 0.5) | 3.0567 | 3.1430 | 3.2653 | 7.0283 | 7.0513 | 7.2723 |
| (0.5, 0.5, 0.25) | 3.0400 | 3.1457 | 3.2651 | 7.0296 | 7.0450 | 7.2629 |
| (0.5, 0.5, 0) | 3.0264 | 3.1484 | 3.2643 | 7.0315 | 7.0383 | 7.2536 |
| (0.5, 0.333, 0) | 2.9984 | 3.1427 | 3.2599 | 6.9750 | 7.1014 | 7.2657 |
| (0.5, 0, 0.5) | 3.0215 | 3.1372 | 3.2540 | 7.0139 | 7.0644 | 7.3421 |
| (0.5, 0.333, 0.5) | 3.0218 | 3.1420 | 3.2470 | 6.9748 | 7.1112 | 7.2145 |
| (0.5, 0.167, −0.25) | 3.0123 | 3.1353 | 3.2448 | 6.9722 | 7.1180 | 7.2333 |
| (0.5, 0.167, 0.5) | 3.0147 | 3.1361 | 3.2425 | 6.9720 | 7.1096 | 7.2534 |
| (0.5, 0.333, −0.25) | 3.0151 | 3.1390 | 3.2398 | 6.9754 | 7.0978 | 7.2316 |

BoltzTraP2 returned 3.6458 eV for the valence band's top and 6.2109 eV for the conduction band's bottom. Their difference is a gap of 2.565 eV, against 2.554 eV in the run that relaxed the cell, which had rVV10 and other settings. A semilocal gap is too narrow, and a hybrid functional widens it by mixing in exact exchange. In separate runs in our DFT code, the dielectric-dependent hybrid of r²SCAN made this state's gap 1.471 eV wider than r²SCAN did, so for transport the two sides were moved that much further apart. That matters only for carriers that heat excites across it, and leaves the masses as they are.

A series can swing between its points, so 20 further k-points beside the edges were calculated and kept out of the fit:

| k | V1 calculated | V1 fitted | C1 calculated | C1 fitted |
| --- | --- | --- | --- | --- |
| (0.005, −0.012, −0.011) | 3.6457 | 3.6456 | 6.2126 | 6.2126 |
| (−0.026, −0.009, 0.028) | 3.6444 | 3.6444 | 6.2152 | 6.2151 |
| (−0.016, 0.032, −0.071) | 3.6438 | 3.6438 | 6.2199 | 6.2199 |
| (−0.068, 0.059, 0.057) | 3.6302 | 3.6302 | 6.2724 | 6.2725 |
| (0.005, −0.012, 0.239) | 3.6404 | 3.6404 | 6.2123 | 6.2123 |
| (−0.026, −0.009, 0.278) | 3.6376 | 3.6376 | 6.2147 | 6.2148 |
| (−0.016, 0.032, 0.179) | 3.6413 | 3.6414 | 6.2197 | 6.2198 |
| (−0.068, 0.059, 0.307) | 3.6229 | 3.6229 | 6.2721 | 6.2722 |
| (0.005, −0.012, 0.489) | 3.6343 | 3.6343 | 6.2120 | 6.2119 |
| (−0.026, −0.009, −0.472) | 3.6332 | 3.6332 | 6.2145 | 6.2144 |
| (−0.016, 0.032, 0.429) | 3.6337 | 3.6337 | 6.2194 | 6.2193 |
| (−0.068, 0.059, −0.443) | 3.6195 | 3.6195 | 6.2718 | 6.2719 |
| (0.005, 0.155, −0.011) | 3.6327 | 3.6328 | 6.3107 | 6.3108 |
| (−0.026, 0.158, 0.028) | 3.6280 | 3.6280 | 6.3389 | 6.3390 |
| (−0.016, 0.199, −0.071) | 3.6230 | 3.6229 | 6.3900 | 6.3898 |
| (−0.068, 0.226, 0.057) | 3.6009 | 3.6011 | 6.5026 | 6.5033 |
| (0.005, 0.155, 0.239) | 3.6292 | 3.6292 | 6.3106 | 6.3107 |
| (−0.026, 0.158, 0.278) | 3.6231 | 3.6231 | 6.3389 | 6.3389 |
| (−0.016, 0.199, 0.179) | 3.6207 | 3.6207 | 6.3901 | 6.3899 |
| (−0.068, 0.226, 0.307) | 3.5948 | 3.5950 | 6.5028 | 6.5035 |

Over all the bands, weighted by how near each level is to its edge, the root mean square miss is 1.5 meV. The series doesn't overshoot the calculated edges.

#### Valleys and band edges

A valley is a minimum of a band's distance from the gap. Minima with a barrier of under 15 meV between them count as one valley, which is placed at a point of symmetry if it holds one, and its depth is that of its lowest point. These lie within 0.3 eV of their edge. Copies are those that symmetry makes, less any that are joined in that way, and more copies or bands hold more carriers at the same energy.

| Carriers | k | Depth (eV) | Copies | Bands |
| --- | --- | --- | --- | --- |
| holes | (0, 0, 0) | 0.000 | 1 | 1 |
| holes | (0, 0.5, 0) | 0.195 | 1 | 1 |
| holes | (0, 0, 0) | 0.233 | 1 | 1 |
| holes | (0, 0.5, 0.5) | 0.266 | 1 | 1 |
| holes | (0, 0, 0.5) | 0.296 | 1 | 1 |
| electrons | (0, 0, 0.5) | 0.000 | 1 | 1 |
| electrons | (0, 0, 0.5) | 0.162 | 1 | 1 |

The highest valence band is 0.41 eV wide among the calculated points, and the lowest conduction band 0.86 eV.

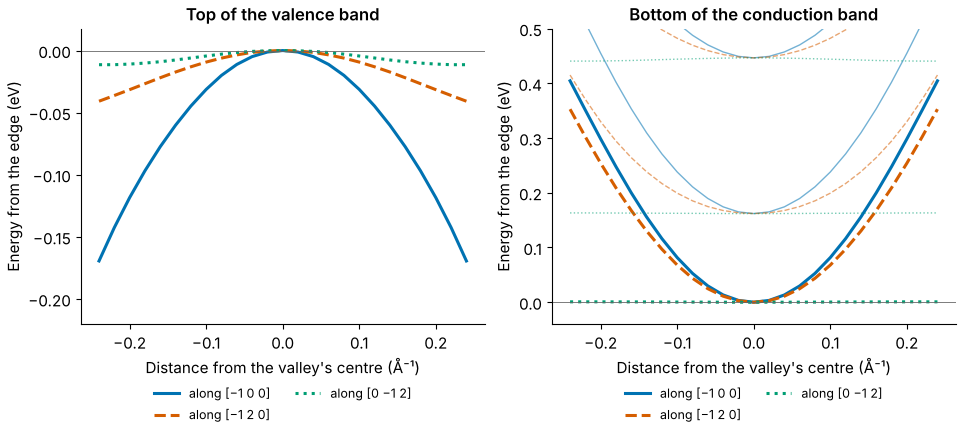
The interpolated bands of ordering F1-2 of KRbNb3TlO9 (F1) near each edge, in r²SCAN, along the three principal axes of that side's conductivity. Thick lines are the band at the edge, and thin ones any of the next three that come into view. The two panels have their own scales.

The band at the holes' edge, in eV from that edge, through k = (0, 0, 0):

| Distance (Å⁻¹) | Along [−1 0 0] | Along [−1 2 0] | Along [0 −1 2] |
| --- | --- | --- | --- |
| −0.24 | −0.1694 | −0.0408 | −0.0114 |
| −0.22 | −0.1425 | −0.0362 | −0.0114 |
| −0.20 | −0.1184 | −0.0315 | −0.0109 |
| −0.18 | −0.0968 | −0.0267 | −0.0101 |
| −0.16 | −0.0774 | −0.0219 | −0.0090 |
| −0.14 | −0.0601 | −0.0173 | −0.0076 |
| −0.12 | −0.0447 | −0.0131 | −0.0060 |
| −0.10 | −0.0313 | −0.0093 | −0.0044 |
| −0.08 | −0.0200 | −0.0061 | −0.0029 |
| −0.06 | −0.0112 | −0.0035 | −0.0016 |
| −0.04 | −0.0049 | −0.0015 | −0.0007 |
| −0.02 | −0.0012 | −0.0004 | −0.0002 |
| 0.00 | 0.0000 | 0.0000 | 0.0000 |
| 0.02 | −0.0012 | −0.0004 | −0.0002 |
| 0.04 | −0.0049 | −0.0015 | −0.0007 |
| 0.06 | −0.0112 | −0.0035 | −0.0016 |
| 0.08 | −0.0200 | −0.0061 | −0.0029 |
| 0.10 | −0.0313 | −0.0093 | −0.0044 |
| 0.12 | −0.0447 | −0.0131 | −0.0060 |
| 0.14 | −0.0601 | −0.0173 | −0.0076 |
| 0.16 | −0.0774 | −0.0219 | −0.0090 |
| 0.18 | −0.0968 | −0.0267 | −0.0101 |
| 0.20 | −0.1184 | −0.0315 | −0.0109 |
| 0.22 | −0.1425 | −0.0362 | −0.0114 |
| 0.24 | −0.1694 | −0.0408 | −0.0114 |

Its rise is its mean move away from the gap at ±0.04 Å⁻¹, and a parabola has m/mₑ = 3.81 eV Å² × k² over that rise. These masses are the fitted series' at this one point, and the next section's average over all the warm carriers. A rise that is smaller than the fit's miss of 1.5 meV gives only a rough one.

| Along | Rise (meV) | Mass (mₑ) |
| --- | --- | --- |
| [−1 0 0] | 4.90 | 1.2 |
| [−1 2 0] | 1.50 | 4.1 |
| [0 −1 2] | 0.70 | 8.7 |

The band at the electrons' edge, in eV from that edge, through k = (0, 0, 0.5):

| Distance (Å⁻¹) | Along [−1 0 0] | Along [−1 2 0] | Along [0 −1 2] |
| --- | --- | --- | --- |
| −0.24 | 0.4046 | 0.3528 | 0.0007 |
| −0.22 | 0.3510 | 0.3022 | 0.0007 |
| −0.20 | 0.2984 | 0.2540 | 0.0007 |
| −0.18 | 0.2477 | 0.2090 | 0.0006 |
| −0.16 | 0.1999 | 0.1676 | 0.0006 |
| −0.14 | 0.1558 | 0.1302 | 0.0005 |
| −0.12 | 0.1162 | 0.0969 | 0.0004 |
| −0.10 | 0.0816 | 0.0679 | 0.0003 |
| −0.08 | 0.0527 | 0.0437 | 0.0002 |
| −0.06 | 0.0298 | 0.0247 | 0.0001 |
| −0.04 | 0.0133 | 0.0110 | 0.0000 |
| −0.02 | 0.0033 | 0.0027 | 0.0000 |
| 0.00 | 0.0000 | 0.0000 | 0.0000 |
| 0.02 | 0.0033 | 0.0027 | 0.0000 |
| 0.04 | 0.0133 | 0.0110 | 0.0000 |
| 0.06 | 0.0298 | 0.0247 | 0.0001 |
| 0.08 | 0.0527 | 0.0437 | 0.0002 |
| 0.10 | 0.0816 | 0.0679 | 0.0003 |
| 0.12 | 0.1162 | 0.0969 | 0.0004 |
| 0.14 | 0.1558 | 0.1302 | 0.0005 |
| 0.16 | 0.1999 | 0.1676 | 0.0006 |
| 0.18 | 0.2477 | 0.2090 | 0.0006 |
| 0.20 | 0.2984 | 0.2540 | 0.0007 |
| 0.22 | 0.3510 | 0.3022 | 0.0007 |
| 0.24 | 0.4046 | 0.3528 | 0.0007 |

Its rises and masses are found in the same way.

| Along | Rise (meV) | Mass (mₑ) |
| --- | --- | --- |
| [−1 0 0] | 13.30 | 0.46 |
| [−1 2 0] | 11.00 | 0.55 |
| [0 −1 2] | 0.00 | flat |

#### Effective masses

The mass that counts for conduction averages over every valley and band that the carriers occupy. With one time τ between collisions, σ = ne²τ/m, so the calculated σ/τ and n give the tensor 1/m without any knowledge of τ.

For holes at 300 K, BoltzTraP2 returned these densities and conductivities, with σ/τ in 10¹⁶ S/(m s):

| Fermi level into the band (eV) | Holes per cm³ | xx | xy | xz | yy | yz | zz |
| --- | --- | --- | --- | --- | --- | --- | --- |
| −0.240 | 1.46×10¹⁶ | 0.0415 | −0.0001 | 0.0001 | 0.0056 | 0.0001 | 0.0005 |
| −0.220 | 3.16×10¹⁶ | 0.0900 | −0.0003 | 0.0003 | 0.0122 | 0.0003 | 0.0012 |
| −0.200 | 6.85×10¹⁶ | 0.1952 | −0.0007 | 0.0006 | 0.0265 | 0.0006 | 0.0026 |
| −0.180 | 1.49×10¹⁷ | 0.4231 | −0.0015 | 0.0013 | 0.0575 | 0.0013 | 0.0055 |
| −0.160 | 3.22×10¹⁷ | 0.9168 | −0.0033 | 0.0028 | 0.1245 | 0.0029 | 0.0120 |
| −0.140 | 6.97×10¹⁷ | 1.9856 | −0.0071 | 0.0061 | 0.2695 | 0.0062 | 0.0259 |
| −0.120 | 1.51×10¹⁸ | 4.2957 | −0.0153 | 0.0131 | 0.5824 | 0.0133 | 0.0560 |
| −0.100 | 3.25×10¹⁸ | 9.2723 | −0.0330 | 0.0284 | 1.2548 | 0.0286 | 0.1203 |
| −0.080 | 6.98×10¹⁸ | 19.9182 | −0.0702 | 0.0611 | 2.6844 | 0.0609 | 0.2560 |
| −0.060 | 1.48×10¹⁹ | 42.3591 | −0.1467 | 0.1308 | 5.6593 | 0.1268 | 0.5342 |
| −0.040 | 3.09×10¹⁹ | 88.2847 | −0.2948 | 0.2758 | 11.5863 | 0.2537 | 1.0721 |
| −0.020 | 6.18×10¹⁹ | 177.2300 | −0.5511 | 0.5647 | 22.4625 | 0.4711 | 2.0079 |

Between those rows, the 1.0×10¹⁷ holes per cm³ of a net doping of 10¹⁷ have this σ/τ, in the same unit:

```
    0.2849    -0.0010     0.0009
   -0.0010     0.0387     0.0009
    0.0009     0.0009     0.0037
```

Dividing by ne²/mₑ = 0.2818, also in that unit, gives 1/m in 1/mₑ:

```
    1.011    -0.004     0.003
   -0.004     0.137     0.003
    0.003     0.003     0.013
```

Its principal masses are 0.99 along [1 0 0], 7.3 along [−1 2 0] and over 30 along [0 −1 2]. The conductivity mass of grains side by side is their harmonic mean, 2.58 mₑ. The Fermi level lies 0.190 eV from the edge, inside the gap, where one parabolic band of free electrons would hold 1.60×10¹⁶ per cm³. The density-of-states mass is therefore (1.00×10¹⁷/1.60×10¹⁶)^(2/3) = 3.39 mₑ.

With four different tenths of the k-points left out of the fit, though never the two at the edges, the conductivity mass is 2.575, 2.584, 2.579 and 2.585. Its largest change, 0.0080 mₑ, is taken as the error from the sampling.

For electrons at 300 K, BoltzTraP2 returned these densities and conductivities, with σ/τ in 10¹⁶ S/(m s):

| Fermi level into the band (eV) | Electrons per cm³ | xx | xy | xz | yy | yz | zz |
| --- | --- | --- | --- | --- | --- | --- | --- |
| −0.210 | 1.17×10¹⁶ | 0.0702 | −0.0005 | 0.0002 | 0.0582 | 0.0000 | 0.0000 |
| −0.190 | 2.54×10¹⁶ | 0.1521 | −0.0010 | 0.0003 | 0.1261 | 0.0000 | 0.0000 |
| −0.170 | 5.50×10¹⁶ | 0.3297 | −0.0022 | 0.0007 | 0.2732 | 0.0000 | 0.0000 |
| −0.150 | 1.19×10¹⁷ | 0.7141 | −0.0047 | 0.0016 | 0.5919 | −0.0001 | 0.0000 |
| −0.130 | 2.58×10¹⁷ | 1.5453 | −0.0103 | 0.0034 | 1.2807 | −0.0001 | 0.0001 |
| −0.110 | 5.57×10¹⁷ | 3.3371 | −0.0222 | 0.0074 | 2.7658 | −0.0003 | 0.0001 |
| −0.090 | 1.20×10¹⁸ | 7.1755 | −0.0477 | 0.0160 | 5.9469 | −0.0007 | 0.0003 |
| −0.070 | 2.55×10¹⁸ | 15.2896 | −0.1015 | 0.0341 | 12.6713 | −0.0015 | 0.0006 |
| −0.050 | 5.34×10¹⁸ | 31.9839 | −0.2118 | 0.0714 | 26.5051 | −0.0030 | 0.0011 |
| −0.030 | 1.08×10¹⁹ | 64.5965 | −0.4261 | 0.1441 | 53.5242 | −0.0061 | 0.0022 |
| −0.010 | 2.06×10¹⁹ | 122.9020 | −0.8060 | 0.2742 | 101.8090 | −0.0117 | 0.0038 |
| +0.010 | 3.61×10¹⁹ | 214.7220 | −1.3984 | 0.4790 | 177.7890 | −0.0204 | 0.0057 |
| +0.030 | 5.75×10¹⁹ | 340.0090 | −2.2005 | 0.7584 | 281.2970 | −0.0324 | 0.0076 |
| +0.050 | 8.37×10¹⁹ | 490.9780 | −3.1583 | 1.0952 | 405.6470 | −0.0467 | 0.0091 |

Between those rows, the 1.0×10¹⁷ electrons per cm³ of a net doping of 10¹⁷ have this σ/τ, in the same unit:

```
    0.5993    -0.0040     0.0013
   -0.0040     0.4967    -0.0001
    0.0013    -0.0001     0.0000
```

Dividing by ne²/mₑ = 0.2818, also in that unit, gives 1/m in 1/mₑ:

```
    2.127    -0.014     0.005
   -0.014     1.763     0.000
    0.005     0.000     0.000
```

Its principal masses are 0.47 along [1 0 0], 0.57 along [−1 2 0] and over 30 along [0 −1 2]. The conductivity mass of grains side by side is their harmonic mean, 0.771 mₑ. The Fermi level lies 0.155 eV from the edge, inside the gap, where one parabolic band of free electrons would hold 6.35×10¹⁶ per cm³. The density-of-states mass is therefore (1.00×10¹⁷/6.35×10¹⁶)^(2/3) = 1.35 mₑ.

With four different tenths of the k-points left out of the fit, though never the two at the edges, the conductivity mass is 0.7715, 0.7715, 0.7702 and 0.7715. Its largest change, 0.0010 mₑ, is taken as the error from the sampling. BoltzTraP2's four fits and sums, for both carriers, took 20 s on 4 CPUs (Intel Xeon @ 2.80GHz).

Hotter carriers reach further from the edge, where a band is no longer a parabola and other valleys begin:

| Carriers | T (K) | Lightest | Middle | Heaviest | Conductivity mass | Density-of-states mass |
| --- | --- | --- | --- | --- | --- | --- |
| holes | 300 | 0.989 | 7.28 | over 30 | 2.58 | 3.39 |
| holes | 600 | 0.990 | 10.0 | over 30 | 2.69 | 2.89 |
| holes | 900 | 1.08 | 11.2 | over 30 | 2.94 | 2.65 |
| electrons | 300 | 0.470 | 0.567 | over 30 | 0.771 | 1.35 |
| electrons | 600 | 0.489 | 0.600 | over 30 | 0.808 | 1.13 |
| electrons | 900 | 0.511 | 0.642 | over 30 | 0.854 | 1.07 |

#### The undoped crystal

A band holds carriers as N = 2(m kT/2πħ²)^(3/2) levels at its edge would, with m the density-of-states mass above. Heat then excites nᵢ = √(N_c N_v) exp(−E_g/2kT) of each kind. The gap is 2.565 + 1.471 = 4.036 eV, with the correction from the dielectric-dependent hybrid of r²SCAN, and is kept at its value for atoms at rest. Hybrids differ in how much exact exchange they mix in, and so in the gap. In the calculation of this polymorph's optics, HSE06 widens it by 3.245 − 2.547 = 0.698 eV. That would multiply nᵢ at 300 K by exp((1.471 − 0.698) eV/2kT), which is about 3.1×10⁶, and shows how uncertain nᵢ is.

| T (K) | N_c (per cm³) | N_v (per cm³) | E_g/2kT | nᵢ (per cm³) | Fermi level above the valence top (eV) |
| --- | --- | --- | --- | --- | --- |
| 300 | 3.95×10¹⁹ | 1.57×10²⁰ | 78.06 | 9.87×10⁻¹⁵ | 2.036 |
| 600 | 8.55×10¹⁹ | 3.49×10²⁰ | 39.03 | 1930 | 2.054 |
| 900 | 1.45×10²⁰ | 5.63×10²⁰ | 26.02 | 1.43×10⁹ | 2.071 |

#### The Hall effect

With one kind of carrier alone, a Hall measurement gives n/r in place of the carriers' density n. With one time between collisions, the factor r is 1 for a single parabolic band, and departs from it where bands are warped or where light and heavy carriers conduct together. The sums were taken on a mesh of 75×63×35. For each carrier, S is the sum of v²(−∂f/∂E) along an axis, in 1/mₑ, and A is that of the slopes times the band's curvature in the plane of two axes, in 1/mₑ². For a field along axis 3, r₃ = A₁₂/(S₁S₂), and likewise for the others. None is given where the carriers would have to move along an axis with a mass over 3, since they would hop. A time that changes with energy would raise r. The fit and these sums took 9 s on 16 CPUs (Intel Xeon @ 2.80GHz).

For electrons, axes 1, 2 and 3 lie along [−1 0 0], [−1 2 0] and [0 −1 2].

| T (K) | Per cm³ | S₁ | S₂ | S₃ | A₂₃ | A₁₃ | A₁₂ | r₃ |
| --- | --- | --- | --- | --- | --- | --- | --- | --- |
| 300 | 10¹⁷ | 2.127 | 1.762 | 6.929×10⁻⁵ | 1.296×10⁻⁴ | 1.460×10⁻⁴ | 3.750 | 1.00 |
| 300 | 10¹⁹ | 2.123 | 1.758 | 6.137×10⁻⁵ | 1.161×10⁻⁴ | 1.291×10⁻⁴ | 3.735 | 1.00 |
| 300 | 10²⁰ | 2.072 | 1.709 | 2.506×10⁻⁵ | 5.004×10⁻⁵ | 4.705×10⁻⁵ | 3.546 | 1.00 |
| 600 | 10¹⁷ | 2.046 | 1.667 | 4.174×10⁻⁵ | 6.560×10⁻⁵ | 7.293×10⁻⁵ | 3.423 | 1.00 |
| 600 | 10¹⁹ | 2.041 | 1.662 | 4.036×10⁻⁵ | 6.231×10⁻⁵ | 6.920×10⁻⁵ | 3.405 | 1.00 |
| 600 | 10²⁰ | 1.999 | 1.610 | 3.498×10⁻⁵ | 4.239×10⁻⁵ | 4.885×10⁻⁵ | 3.231 | 1.00 |
| 900 | 10¹⁷ | 1.957 | 1.557 | 5.211×10⁻⁵ | 4.246×10⁻⁵ | 6.383×10⁻⁵ | 3.074 | 1.01 |
| 900 | 10¹⁹ | 1.953 | 1.552 | 5.227×10⁻⁵ | 4.121×10⁻⁵ | 6.299×10⁻⁵ | 3.059 | 1.01 |
| 900 | 10²⁰ | 1.919 | 1.510 | 5.580×10⁻⁵ | 3.255×10⁻⁵ | 5.928×10⁻⁵ | 2.923 | 1.01 |

### The polymorph's means

Each ordering counts by the share that it stands for at 300 K, among those that have the value.

| Ordering | Share | Holes' mass | Electrons' mass |
| --- | --- | --- | --- |
| F1-1 | 0.076 | 1.00 | 0.814 |
| F1-7 | 0.513 | 2.57 | 0.758 |
| F1-2 | 0.358 | 2.58 | 0.771 |
| Mean | 0.947 | 2.45 | 0.767 |

#### Limits

A mass's error bar is its largest change when a tenth of the k-points is left out of the fit. That covers the sampling alone, and not the functional or the model. Along [0 0 −1] the holes' mass is over 3, so their motion that way would be by hopping, and band transport's values along it aren't to be believed. Along [0 0 −1] the electrons' mass is over 3, so their motion that way would be by hopping, and band transport's values along it aren't to be believed. Spin–orbit coupling is left out of F1-1, F1-7 and F1-2, though heavy elements make up much of a band edge in the run that relaxed the cell, so that side's mass is uncertain. No Boltzmann mobility of F1-1 is given. It would need the static permittivity and the elastic constants of this cell from DFT. Whether the crystal can be doped is a question for its defects.

## Thermoelectric transport

The bands are VASP's, in r²SCAN, with a Hubbard U where the polymorph has one.

### Thermoelectric transport in KRbNb3TlO9 (F1)

The values are means over the orderings F1-1 (8%), F1-7 (51%) and F1-2 (36%), by the shares that they stand for at 300 K. The other 5% of the polymorph is left out, and may differ. Each is treated as a perfect crystal, so the scattering by disorder among them is left out. The bands, and any rates of scattering, are those of the calculation of the carriers.

### Ordering F1-1

#### From the bands alone

The Seebeck coefficient S is the mean entropy that a carrier takes with it, over its charge. It depends on how the time between collisions changes with energy, and not on its size, so with few carriers, all of one kind, the bands nearly settle it. Rigid bands are filled to each doping. Two simple models show how much it hangs on the scattering: one time for all carriers, and a rate in proportion to the density of states, as sound waves give. σ/τ is the conductivity for each second of that one time. A mean S is tr(σS)/tr σ, in which each direction counts by its conductivity, so off-diagonal terms can put it outside the three entries shown. The second model's rate can turn the sign of S, which is that model's doing and no prediction. Where heat excites about as many carriers as the doping gives, electrons and holes cancel in S, which then hangs on the gap and on the ratio of their times.

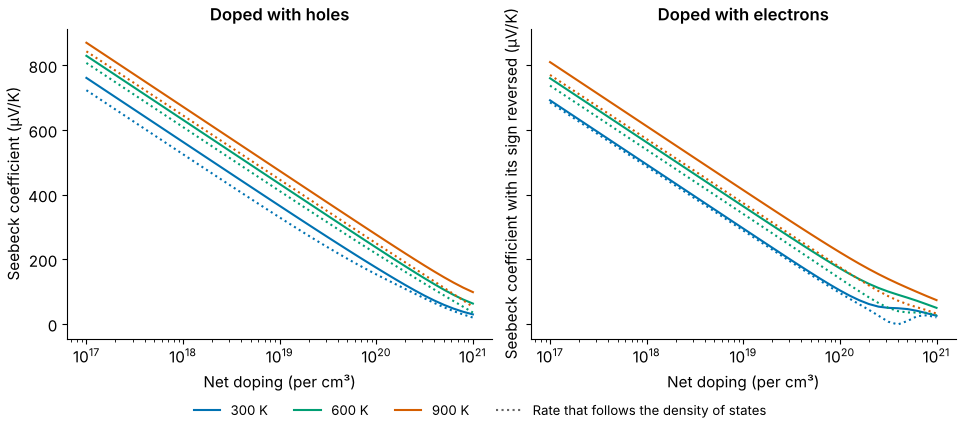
The Seebeck coefficient of ordering F1-1 of KRbNb3TlO9 (F1) from its bands alone, for grains side by side. Solid lines give every carrier the same time between collisions, and dotted ones a rate of scattering in proportion to the density of states.

With holes, BoltzTraP2's sums give the following, with S in μV/K:

| T (K) | Net doping per cm³ | Fermi level into the band (eV) | S xx | S yy | S zz | Mean S | Mean S in the second model | σ/τ (S/(m s)) |
| --- | --- | --- | --- | --- | --- | --- | --- | --- |
| 300 | 10¹⁷ | −0.166 | +775 | +751 | +683 | +761 | +723 | 2.80×10¹⁵ |
| 300 | 3×10¹⁷ | −0.137 | +681 | +657 | +588 | +667 | +629 | 8.41×10¹⁵ |
| 300 | 10¹⁸ | −0.106 | +577 | +553 | +484 | +563 | +525 | 2.80×10¹⁶ |
| 300 | 3×10¹⁸ | −0.078 | +482 | +458 | +390 | +469 | +431 | 8.41×10¹⁶ |
| 300 | 10¹⁹ | −0.045 | +379 | +356 | +288 | +366 | +330 | 2.80×10¹⁷ |
| 300 | 3×10¹⁹ | −0.014 | +285 | +263 | +198 | +273 | +241 | 8.37×10¹⁷ |
| 300 | 10²⁰ | +0.027 | +184 | +166 | +109 | +174 | +154 | 2.75×10¹⁸ |
| 300 | 3×10²⁰ | +0.086 | +97 | +87 | +52 | +91 | +83 | 7.97×10¹⁸ |
| 300 | 10²¹ | +0.233 | +31 | +28 | +51 | +30 | +20 | 2.29×10¹⁹ |
| 600 | 10¹⁷ | −0.382 | +838 | +822 | +778 | +830 | +808 | 2.64×10¹⁵ |
| 600 | 3×10¹⁷ | −0.326 | +744 | +727 | +684 | +735 | +713 | 7.91×10¹⁵ |
| 600 | 10¹⁸ | −0.263 | +640 | +624 | +581 | +631 | +609 | 2.64×10¹⁶ |
| 600 | 3×10¹⁸ | −0.206 | +546 | +529 | +487 | +537 | +515 | 7.91×10¹⁶ |
| 600 | 10¹⁹ | −0.143 | +442 | +425 | +384 | +433 | +411 | 2.63×10¹⁷ |
| 600 | 3×10¹⁹ | −0.084 | +347 | +331 | +292 | +339 | +318 | 7.88×10¹⁷ |
| 600 | 10²⁰ | −0.013 | +244 | +229 | +198 | +236 | +218 | 2.60×10¹⁸ |
| 600 | 3×10²⁰ | +0.069 | +151 | +140 | +132 | +146 | +129 | 7.55×10¹⁸ |
| 600 | 10²¹ | +0.224 | +68 | +57 | +130 | +63 | +36 | 2.19×10¹⁹ |
| 900 | 10¹⁷ | −0.617 | +879 | +862 | +883 | +870 | +844 | 2.43×10¹⁵ |
| 900 | 3×10¹⁷ | −0.532 | +784 | +767 | +789 | +776 | +749 | 7.30×10¹⁵ |
| 900 | 10¹⁸ | −0.439 | +681 | +663 | +686 | +672 | +645 | 2.43×10¹⁶ |
| 900 | 3×10¹⁸ | −0.353 | +586 | +569 | +592 | +577 | +551 | 7.30×10¹⁶ |
| 900 | 10¹⁹ | −0.259 | +482 | +465 | +490 | +474 | +447 | 2.43×10¹⁷ |
| 900 | 3×10¹⁹ | −0.172 | +388 | +371 | +398 | +379 | +352 | 7.27×10¹⁷ |
| 900 | 10²⁰ | −0.071 | +285 | +268 | +305 | +277 | +249 | 2.39×10¹⁸ |
| 900 | 3×10²⁰ | +0.035 | +193 | +176 | +242 | +185 | +156 | 6.94×10¹⁸ |
| 900 | 10²¹ | +0.199 | +108 | +88 | +219 | +99 | +53 | 2.00×10¹⁹ |

With four different tenths of the k-points left out of the fit, the mean S at 300 K and 10¹⁹ holes per cm³ is +365.7, +365.5, +365.6 and +365.5.

With electrons, BoltzTraP2's sums give the following, with S in μV/K:

| T (K) | Net doping per cm³ | Fermi level into the band (eV) | S xx | S yy | S zz | Mean S | Mean S in the second model | σ/τ (S/(m s)) |
| --- | --- | --- | --- | --- | --- | --- | --- | --- |
| 300 | 10¹⁷ | −0.156 | −692 | −692 | −605 | −692 | −686 | 3.46×10¹⁵ |
| 300 | 3×10¹⁷ | −0.128 | −598 | −597 | −511 | −597 | −591 | 1.04×10¹⁶ |
| 300 | 10¹⁸ | −0.096 | −494 | −493 | −408 | −494 | −487 | 3.46×10¹⁶ |
| 300 | 3×10¹⁸ | −0.067 | −399 | −399 | −314 | −399 | −393 | 1.04×10¹⁷ |
| 300 | 10¹⁹ | −0.034 | −296 | −295 | −215 | −295 | −289 | 3.45×10¹⁷ |
| 300 | 3×10¹⁹ | +0.001 | −202 | −201 | −136 | −201 | −195 | 1.03×10¹⁸ |
| 300 | 10²⁰ | +0.058 | −105 | −103 | −143 | −104 | −96 | 3.37×10¹⁸ |
| 300 | 3×10²⁰ | +0.168 | −52 | −49 | −212 | −51 | −11 | 9.35×10¹⁸ |
| 300 | 10²¹ | +0.359 | −24 | −28 | −43 | −26 | −21 | 2.71×10¹⁹ |
| 600 | 10¹⁷ | −0.351 | −761 | −759 | −890 | −760 | −738 | 3.31×10¹⁵ |
| 600 | 3×10¹⁷ | −0.294 | −667 | −664 | −798 | −666 | −643 | 9.94×10¹⁵ |
| 600 | 10¹⁸ | −0.231 | −563 | −561 | −696 | −562 | −539 | 3.31×10¹⁶ |
| 600 | 3×10¹⁸ | −0.174 | −469 | −466 | −604 | −467 | −444 | 9.93×10¹⁶ |
| 600 | 10¹⁹ | −0.110 | −365 | −363 | −508 | −364 | −340 | 3.30×10¹⁷ |
| 600 | 3×10¹⁹ | −0.047 | −272 | −269 | −432 | −270 | −245 | 9.86×10¹⁷ |
| 600 | 10²⁰ | +0.036 | −174 | −171 | −360 | −172 | −141 | 3.22×10¹⁸ |
| 600 | 3×10²⁰ | +0.151 | −103 | −102 | −246 | −103 | −53 | 9.11×10¹⁸ |
| 600 | 10²¹ | +0.354 | −48 | −53 | −175 | −50 | −28 | 2.63×10¹⁹ |
| 900 | 10¹⁷ | −0.564 | −811 | −809 | −1032 | −810 | −771 | 3.14×10¹⁵ |
| 900 | 3×10¹⁷ | −0.479 | −716 | −715 | −1013 | −716 | −676 | 9.42×10¹⁵ |
| 900 | 10¹⁸ | −0.385 | −613 | −611 | −930 | −612 | −572 | 3.14×10¹⁶ |
| 900 | 3×10¹⁸ | −0.300 | −518 | −517 | −843 | −518 | −477 | 9.42×10¹⁶ |
| 900 | 10¹⁹ | −0.205 | −415 | −413 | −746 | −414 | −374 | 3.13×10¹⁷ |
| 900 | 3×10¹⁹ | −0.115 | −321 | −320 | −652 | −321 | −279 | 9.35×10¹⁷ |
| 900 | 10²⁰ | −0.005 | −222 | −221 | −550 | −222 | −176 | 3.06×10¹⁸ |
| 900 | 3×10²⁰ | +0.126 | −142 | −143 | −451 | −143 | −90 | 8.73×10¹⁸ |
| 900 | 10²¹ | +0.340 | −72 | −76 | −399 | −74 | −32 | 2.51×10¹⁹ |

With four different tenths of the k-points left out of the fit, the mean S at 300 K and 10¹⁹ electrons per cm³ is −295.5, −295.4, −295.4 and −295.4.

### Ordering F1-7

#### From the bands alone

The Seebeck coefficient S is the mean entropy that a carrier takes with it, over its charge. It depends on how the time between collisions changes with energy, and not on its size, so with few carriers, all of one kind, the bands nearly settle it. Rigid bands are filled to each doping. Two simple models show how much it hangs on the scattering: one time for all carriers, and a rate in proportion to the density of states, as sound waves give. σ/τ is the conductivity for each second of that one time. A mean S is tr(σS)/tr σ, in which each direction counts by its conductivity, so off-diagonal terms can put it outside the three entries shown. The second model's rate can turn the sign of S, which is that model's doing and no prediction. Where heat excites about as many carriers as the doping gives, electrons and holes cancel in S, which then hangs on the gap and on the ratio of their times.

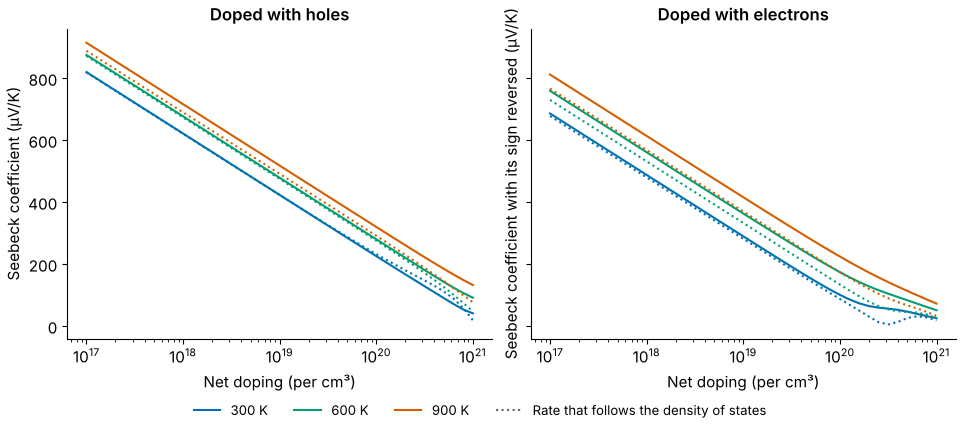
The Seebeck coefficient of ordering F1-7 of KRbNb3TlO9 (F1) from its bands alone, for grains side by side. Solid lines give every carrier the same time between collisions, and dotted ones a rate of scattering in proportion to the density of states.

With holes, BoltzTraP2's sums give the following, with S in μV/K:

| T (K) | Net doping per cm³ | Fermi level into the band (eV) | S xx | S yy | S zz | Mean S | Mean S in the second model | σ/τ (S/(m s)) |
| --- | --- | --- | --- | --- | --- | --- | --- | --- |
| 300 | 10¹⁷ | −0.189 | +827 | +780 | +722 | +820 | +819 | 1.10×10¹⁵ |
| 300 | 3×10¹⁷ | −0.161 | +733 | +685 | +628 | +726 | +725 | 3.29×10¹⁵ |
| 300 | 10¹⁸ | −0.130 | +629 | +582 | +524 | +622 | +621 | 1.10×10¹⁶ |
| 300 | 3×10¹⁸ | −0.101 | +534 | +487 | +429 | +527 | +526 | 3.29×10¹⁶ |
| 300 | 10¹⁹ | −0.069 | +431 | +383 | +326 | +423 | +423 | 1.10×10¹⁷ |
| 300 | 3×10¹⁹ | −0.040 | +336 | +288 | +232 | +329 | +330 | 3.28×10¹⁷ |
| 300 | 10²⁰ | −0.003 | +232 | +183 | +131 | +226 | +233 | 1.09×10¹⁸ |
| 300 | 3×10²⁰ | +0.040 | +138 | +89 | +54 | +133 | +151 | 3.22×10¹⁸ |
| 300 | 10²¹ | +0.150 | +39 | +67 | +95 | +41 | +19 | 1.02×10¹⁹ |
| 600 | 10¹⁷ | −0.421 | +878 | +852 | +829 | +875 | +872 | 1.04×10¹⁵ |
| 600 | 3×10¹⁷ | −0.364 | +784 | +758 | +734 | +781 | +777 | 3.13×10¹⁵ |
| 600 | 10¹⁸ | −0.301 | +680 | +654 | +631 | +677 | +674 | 1.04×10¹⁶ |
| 600 | 3×10¹⁸ | −0.245 | +585 | +559 | +536 | +583 | +579 | 3.13×10¹⁶ |
| 600 | 10¹⁹ | −0.182 | +482 | +456 | +433 | +479 | +475 | 1.04×10¹⁷ |
| 600 | 3×10¹⁹ | −0.124 | +387 | +362 | +341 | +384 | +380 | 3.12×10¹⁷ |
| 600 | 10²⁰ | −0.057 | +283 | +260 | +245 | +280 | +276 | 1.04×10¹⁸ |
| 600 | 3×10²⁰ | +0.015 | +187 | +175 | +177 | +186 | +177 | 3.06×10¹⁸ |
| 600 | 10²¹ | +0.134 | +89 | +116 | +164 | +92 | +47 | 9.39×10¹⁸ |
| 900 | 10¹⁷ | −0.670 | +914 | +918 | +927 | +915 | +889 | 9.46×10¹⁴ |
| 900 | 3×10¹⁷ | −0.585 | +820 | +823 | +833 | +820 | +794 | 2.84×10¹⁵ |
| 900 | 10¹⁸ | −0.491 | +716 | +720 | +730 | +716 | +690 | 9.46×10¹⁵ |
| 900 | 3×10¹⁸ | −0.406 | +621 | +625 | +636 | +622 | +596 | 2.84×10¹⁶ |
| 900 | 10¹⁹ | −0.312 | +518 | +522 | +533 | +518 | +492 | 9.45×10¹⁶ |
| 900 | 3×10¹⁹ | −0.226 | +423 | +428 | +440 | +424 | +397 | 2.83×10¹⁷ |
| 900 | 10²⁰ | −0.128 | +319 | +327 | +342 | +320 | +292 | 9.36×10¹⁷ |
| 900 | 3×10²⁰ | −0.031 | +225 | +240 | +264 | +227 | +193 | 2.74×10¹⁸ |
| 900 | 10²¹ | +0.104 | +129 | +162 | +195 | +132 | +77 | 8.27×10¹⁸ |

With four different tenths of the k-points left out of the fit, the mean S at 300 K and 10¹⁹ holes per cm³ is +423.8, +423.6, +423.8 and +423.5.

With electrons, BoltzTraP2's sums give the following, with S in μV/K:

| T (K) | Net doping per cm³ | Fermi level into the band (eV) | S xx | S yy | S zz | Mean S | Mean S in the second model | σ/τ (S/(m s)) |
| --- | --- | --- | --- | --- | --- | --- | --- | --- |
| 300 | 10¹⁷ | −0.154 | −687 | −686 | −610 | −686 | −678 | 3.72×10¹⁵ |
| 300 | 3×10¹⁷ | −0.126 | −592 | −592 | −515 | −592 | −584 | 1.12×10¹⁶ |
| 300 | 10¹⁸ | −0.094 | −488 | −488 | −411 | −488 | −480 | 3.72×10¹⁶ |
| 300 | 3×10¹⁸ | −0.065 | −394 | −393 | −317 | −393 | −385 | 1.11×10¹⁷ |
| 300 | 10¹⁹ | −0.032 | −290 | −290 | −214 | −290 | −282 | 3.71×10¹⁷ |
| 300 | 3×10¹⁹ | +0.004 | −196 | −196 | −124 | −196 | −188 | 1.11×10¹⁸ |
| 300 | 10²⁰ | +0.063 | −101 | −100 | −70 | −101 | −88 | 3.62×10¹⁸ |
| 300 | 3×10²⁰ | +0.169 | −59 | −55 | −140 | −57 | −5 | 1.00×10¹⁹ |
| 300 | 10²¹ | +0.361 | −25 | −26 | −80 | −26 | −19 | 2.95×10¹⁹ |
| 600 | 10¹⁷ | −0.348 | −761 | −758 | −772 | −759 | −730 | 3.56×10¹⁵ |
| 600 | 3×10¹⁷ | −0.291 | −666 | −663 | −679 | −665 | −635 | 1.07×10¹⁶ |
| 600 | 10¹⁸ | −0.228 | −563 | −560 | −576 | −561 | −532 | 3.56×10¹⁶ |
| 600 | 3×10¹⁸ | −0.171 | −468 | −465 | −483 | −467 | −437 | 1.07×10¹⁷ |
| 600 | 10¹⁹ | −0.107 | −365 | −362 | −385 | −363 | −333 | 3.55×10¹⁷ |
| 600 | 3×10¹⁹ | −0.044 | −272 | −269 | −307 | −270 | −238 | 1.06×10¹⁸ |
| 600 | 10²⁰ | +0.040 | −176 | −172 | −255 | −174 | −134 | 3.46×10¹⁸ |
| 600 | 3×10²⁰ | +0.152 | −109 | −105 | −210 | −107 | −56 | 9.80×10¹⁸ |
| 600 | 10²¹ | +0.355 | −53 | −49 | −159 | −51 | −25 | 2.88×10¹⁹ |
| 900 | 10¹⁷ | −0.561 | −814 | −809 | −933 | −812 | −767 | 3.38×10¹⁵ |
| 900 | 3×10¹⁷ | −0.476 | −720 | −715 | −862 | −717 | −672 | 1.01×10¹⁶ |
| 900 | 10¹⁸ | −0.383 | −616 | −611 | −770 | −614 | −568 | 3.38×10¹⁶ |
| 900 | 3×10¹⁸ | −0.297 | −522 | −516 | −681 | −519 | −474 | 1.01×10¹⁷ |
| 900 | 10¹⁹ | −0.202 | −418 | −413 | −583 | −416 | −370 | 3.37×10¹⁷ |
| 900 | 3×10¹⁹ | −0.112 | −325 | −320 | −496 | −323 | −276 | 1.01×10¹⁸ |
| 900 | 10²⁰ | −0.002 | −227 | −221 | −412 | −225 | −174 | 3.29×10¹⁸ |
| 900 | 3×10²⁰ | +0.127 | −148 | −142 | −341 | −145 | −93 | 9.42×10¹⁸ |
| 900 | 10²¹ | +0.341 | −77 | −66 | −282 | −73 | −32 | 2.75×10¹⁹ |

With four different tenths of the k-points left out of the fit, the mean S at 300 K and 10¹⁹ electrons per cm³ is −289.8, −289.8, −289.6 and −289.8.

### Ordering F1-2

#### From the bands alone

The Seebeck coefficient S is the mean entropy that a carrier takes with it, over its charge. It depends on how the time between collisions changes with energy, and not on its size, so with few carriers, all of one kind, the bands nearly settle it. Rigid bands are filled to each doping. Two simple models show how much it hangs on the scattering: one time for all carriers, and a rate in proportion to the density of states, as sound waves give. σ/τ is the conductivity for each second of that one time. A mean S is tr(σS)/tr σ, in which each direction counts by its conductivity, so off-diagonal terms can put it outside the three entries shown. The second model's rate can turn the sign of S, which is that model's doing and no prediction. Where heat excites about as many carriers as the doping gives, electrons and holes cancel in S, which then hangs on the gap and on the ratio of their times.

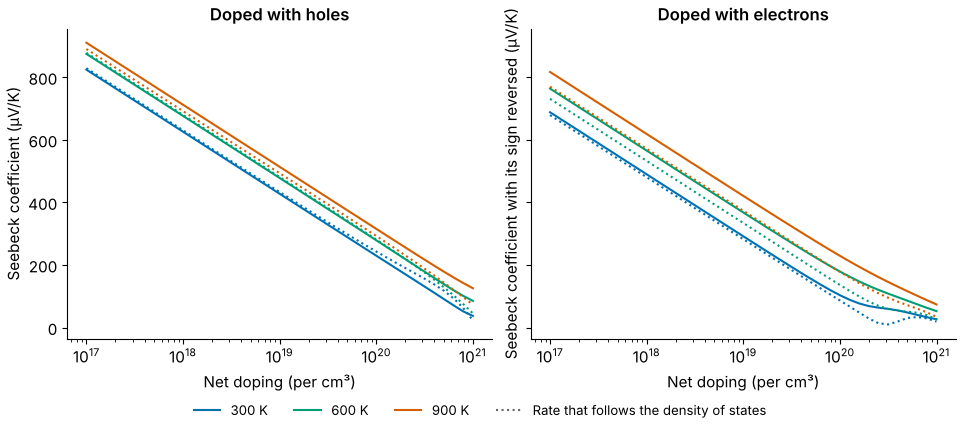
The Seebeck coefficient of ordering F1-2 of KRbNb3TlO9 (F1) from its bands alone, for grains side by side. Solid lines give every carrier the same time between collisions, and dotted ones a rate of scattering in proportion to the density of states.

With holes, BoltzTraP2's sums give the following, with S in μV/K:

| T (K) | Net doping per cm³ | Fermi level into the band (eV) | S xx | S yy | S zz | Mean S | Mean S in the second model | σ/τ (S/(m s)) |
| --- | --- | --- | --- | --- | --- | --- | --- | --- |
| 300 | 10¹⁷ | −0.190 | +831 | +781 | +750 | +824 | +829 | 1.09×10¹⁵ |
| 300 | 3×10¹⁷ | −0.162 | +736 | +686 | +655 | +730 | +734 | 3.27×10¹⁵ |
| 300 | 10¹⁸ | −0.131 | +633 | +583 | +552 | +626 | +631 | 1.09×10¹⁶ |
| 300 | 3×10¹⁸ | −0.102 | +538 | +488 | +457 | +531 | +536 | 3.27×10¹⁶ |
| 300 | 10¹⁹ | −0.071 | +434 | +384 | +354 | +428 | +433 | 1.09×10¹⁷ |
| 300 | 3×10¹⁹ | −0.041 | +340 | +289 | +260 | +333 | +340 | 3.27×10¹⁷ |
| 300 | 10²⁰ | −0.005 | +236 | +185 | +160 | +230 | +243 | 1.09×10¹⁸ |
| 300 | 3×10²⁰ | +0.038 | +140 | +94 | +72 | +135 | +160 | 3.23×10¹⁸ |
| 300 | 10²¹ | +0.151 | +35 | +67 | +27 | +37 | +22 | 1.03×10¹⁹ |
| 600 | 10¹⁷ | −0.422 | +877 | +856 | +819 | +875 | +878 | 1.05×10¹⁵ |
| 600 | 3×10¹⁷ | −0.365 | +782 | +762 | +725 | +780 | +784 | 3.15×10¹⁵ |
| 600 | 10¹⁸ | −0.303 | +679 | +658 | +621 | +676 | +680 | 1.05×10¹⁶ |
| 600 | 3×10¹⁸ | −0.246 | +584 | +563 | +527 | +582 | +585 | 3.15×10¹⁶ |
| 600 | 10¹⁹ | −0.183 | +480 | +460 | +423 | +478 | +481 | 1.05×10¹⁷ |
| 600 | 3×10¹⁹ | −0.125 | +385 | +366 | +329 | +383 | +386 | 3.14×10¹⁷ |
| 600 | 10²⁰ | −0.058 | +281 | +265 | +227 | +279 | +281 | 1.04×10¹⁸ |
| 600 | 3×10²⁰ | +0.014 | +184 | +180 | +140 | +183 | +181 | 3.09×10¹⁸ |
| 600 | 10²¹ | +0.137 | +82 | +119 | +107 | +85 | +45 | 9.49×10¹⁸ |
| 900 | 10¹⁷ | −0.670 | +909 | +921 | +887 | +910 | +890 | 9.58×10¹⁴ |
| 900 | 3×10¹⁷ | −0.585 | +815 | +827 | +793 | +816 | +796 | 2.87×10¹⁵ |
| 900 | 10¹⁸ | −0.491 | +711 | +723 | +690 | +712 | +692 | 9.58×10¹⁵ |
| 900 | 3×10¹⁸ | −0.406 | +616 | +629 | +595 | +617 | +597 | 2.87×10¹⁶ |
| 900 | 10¹⁹ | −0.312 | +513 | +525 | +492 | +514 | +493 | 9.57×10¹⁶ |
| 900 | 3×10¹⁹ | −0.226 | +418 | +431 | +398 | +419 | +398 | 2.86×10¹⁷ |
| 900 | 10²⁰ | −0.128 | +314 | +330 | +298 | +315 | +293 | 9.48×10¹⁷ |
| 900 | 3×10²⁰ | −0.030 | +219 | +243 | +215 | +221 | +193 | 2.78×10¹⁸ |
| 900 | 10²¹ | +0.108 | +121 | +164 | +157 | +126 | +73 | 8.34×10¹⁸ |

With four different tenths of the k-points left out of the fit, the mean S at 300 K and 10¹⁹ holes per cm³ is +427.7, +427.7, +427.8 and +427.6.

With electrons, BoltzTraP2's sums give the following, with S in μV/K:

| T (K) | Net doping per cm³ | Fermi level into the band (eV) | S xx | S yy | S zz | Mean S | Mean S in the second model | σ/τ (S/(m s)) |
| --- | --- | --- | --- | --- | --- | --- | --- | --- |
| 300 | 10¹⁷ | −0.155 | −688 | −688 | −604 | −688 | −679 | 3.65×10¹⁵ |
| 300 | 3×10¹⁷ | −0.126 | −594 | −593 | −510 | −594 | −584 | 1.10×10¹⁶ |
| 300 | 10¹⁸ | −0.095 | −490 | −490 | −406 | −490 | −480 | 3.65×10¹⁶ |
| 300 | 3×10¹⁸ | −0.066 | −395 | −395 | −312 | −395 | −386 | 1.10×10¹⁷ |
| 300 | 10¹⁹ | −0.032 | −292 | −291 | −208 | −292 | −282 | 3.65×10¹⁷ |
| 300 | 3×10¹⁹ | +0.003 | −198 | −198 | −117 | −198 | −188 | 1.09×10¹⁸ |
| 300 | 10²⁰ | +0.061 | −104 | −102 | −63 | −103 | −87 | 3.55×10¹⁸ |
| 300 | 3×10²⁰ | +0.163 | −63 | −57 | −128 | −60 | −9 | 9.85×10¹⁸ |
| 300 | 10²¹ | +0.350 | −26 | −27 | −88 | −26 | −19 | 2.91×10¹⁹ |
| 600 | 10¹⁷ | −0.349 | −765 | −762 | −757 | −764 | −731 | 3.49×10¹⁵ |
| 600 | 3×10¹⁷ | −0.292 | −671 | −667 | −664 | −669 | −636 | 1.05×10¹⁶ |
| 600 | 10¹⁸ | −0.230 | −567 | −563 | −562 | −566 | −533 | 3.49×10¹⁶ |
| 600 | 3×10¹⁸ | −0.172 | −473 | −469 | −469 | −471 | −438 | 1.05×10¹⁷ |
| 600 | 10¹⁹ | −0.108 | −370 | −366 | −371 | −368 | −334 | 3.48×10¹⁷ |
| 600 | 3×10¹⁹ | −0.046 | −277 | −273 | −292 | −275 | −239 | 1.04×10¹⁸ |
| 600 | 10²⁰ | +0.037 | −181 | −176 | −242 | −179 | −136 | 3.39×10¹⁸ |
| 600 | 3×10²⁰ | +0.145 | −113 | −108 | −209 | −111 | −61 | 9.60×10¹⁸ |
| 600 | 10²¹ | +0.344 | −54 | −50 | −175 | −52 | −26 | 2.84×10¹⁹ |
| 900 | 10¹⁷ | −0.564 | −820 | −813 | −939 | −817 | −770 | 3.30×10¹⁵ |
| 900 | 3×10¹⁷ | −0.479 | −725 | −719 | −856 | −722 | −675 | 9.90×10¹⁵ |
| 900 | 10¹⁸ | −0.386 | −622 | −615 | −763 | −619 | −571 | 3.30×10¹⁶ |
| 900 | 3×10¹⁸ | −0.300 | −527 | −521 | −681 | −524 | −477 | 9.89×10¹⁶ |
| 900 | 10¹⁹ | −0.205 | −424 | −417 | −586 | −421 | −373 | 3.29×10¹⁷ |
| 900 | 3×10¹⁹ | −0.115 | −331 | −324 | −500 | −328 | −279 | 9.83×10¹⁷ |
| 900 | 10²⁰ | −0.006 | −232 | −225 | −421 | −229 | −178 | 3.22×10¹⁸ |
| 900 | 3×10²⁰ | +0.120 | −152 | −145 | −359 | −149 | −98 | 9.23×10¹⁸ |
| 900 | 10²¹ | +0.329 | −78 | −67 | −299 | −74 | −34 | 2.70×10¹⁹ |

With four different tenths of the k-points left out of the fit, the mean S at 300 K and 10¹⁹ electrons per cm³ is −291.7, −291.7, −291.4 and −291.6.

#### Limits

The error bar on a Seebeck coefficient from the bands alone is its largest change when a tenth of the k-points is left out of the fit. That covers the sampling alone, and not the functional or the model. Along [0 0 −1] the holes' mass is over 3, so their motion that way would be by hopping, and band transport's values along it aren't to be believed. Along [0 0 −1] the electrons' mass is over 3, so their motion that way would be by hopping, and band transport's values along it aren't to be believed. Spin–orbit coupling is left out of F1-1, F1-7 and F1-2, though heavy elements make up much of a band edge in the run that relaxed the cell, so that side's mass is uncertain. No power factor of F1-1 is given. It would need the static permittivity and the elastic constants of this cell from DFT. The bands are taken as rigid, and as they are at 0 K. Whether the crystal can be doped so far, or survives these temperatures, isn't decided here.
